# Simulated properties of Rb3Er2Cl3O12, polymorph S9 (part 1 of 2)

The nominal charges in Rb3Er2Cl3O12 are Rb +1, Er +3, Cl +5 and O -2. A structure search gave the polymorphs and their orderings their names. “The learned potential” is the interatomic potential of that search. PET-MAD and PET-OMat are open learned potentials, and are named wherever they're used. Our DFT code, like VASP, is a plane-wave DFT code. These logs supplement a report on the compound, whose other calculations supply the inputs that aren't derived here.

S9, an ordered state, as relaxed in r²SCAN+rVV10 with no U, in fractional coordinates:
P1; a 6.331, b 6.600, c 19.667, α 92.4, β 95.7, γ 99.2
Rb 0.570 0.091 0.288
Rb 0.051 0.118 0.934
Rb 0.422 0.968 0.787
Rb 0.502 0.542 0.952
Rb 0.115 0.652 0.270
Rb 0.906 0.494 0.769
Er 0.101 0.184 0.129
Er 0.516 0.016 0.093
Er 0.067 0.664 0.077
Er 0.550 0.537 0.145
Cl 0.916 0.993 0.767
Cl 0.619 0.599 0.289
Cl 0.000 0.608 0.933
Cl 0.408 0.466 0.787
Cl 0.555 0.055 0.952
Cl 0.064 0.140 0.269
O 0.721 0.758 0.071
O 0.824 0.871 0.138
O 0.436 0.225 0.168
O 0.591 0.076 0.592
O 0.118 0.322 0.582
O 0.183 0.976 0.054
O 0.909 0.947 0.418
O 0.389 0.322 0.412
O 0.549 0.160 0.643
O 0.840 0.001 0.470
O 0.352 0.261 0.467
O 0.058 0.296 0.638
O 0.793 0.329 0.084
O 0.895 0.442 0.151
O 0.353 0.771 0.154
O 0.581 0.588 0.582
O 0.081 0.839 0.592
O 0.263 0.430 0.069
O 0.852 0.510 0.466
O 0.370 0.829 0.412
O 0.643 0.644 0.641
O 0.931 0.441 0.418
O 0.343 0.765 0.468
O 0.174 0.771 0.641
Rb has 1 to 4 O at 2.66–3.60 Å (uncounted ones from 3.22); Er has 6 O at 2.12–2.57 Å (uncounted ones from 2.60); O–O contacts of 1.21–1.51 Å.
By those neighbours, the Rb polyhedra share corners with one another and form isolated groups and chains; the Er polyhedra share edges with one another and form sheets; no two Cl share an anion. All the bonds between cations and anions together form isolated groups, chains and sheets.

A calculation below may use another cell or other axes, or relax the structure again.

## Magnetism of Rb3Er2Cl3O12, polymorph S9

The report has this polymorph's magnetic study, which fixed its Hubbard U as follows.

Our DFT code, linear response in r²SCAN+U, polymorph S9, in a first state, with U in = Er 4.0 eV, cell repeated 2×1×1
Crystal: 80 atoms, lattice volume = 1611.674 Å³
The response gave no U.

Our DFT code, linear response in r²SCAN+U, polymorph S9, in the lowest state of that study, with U in = Er 4.0 eV, cell repeated 2×1×1
Crystal: 80 atoms, lattice volume = 1611.674 Å³
Er (atom 36 and its equivalents): n₀ = 11.0005, χ₀ = -0.0149 eV⁻¹, χ = -0.0147 eV⁻¹, U = 0.596 eV
Er (atom 37 and its equivalents): n₀ = 11.0008, χ₀ = -0.0150 eV⁻¹, χ = -0.0148 eV⁻¹, U = 0.588 eV
Er (atom 38 and its equivalents): n₀ = 10.9994, χ₀ = -0.0138 eV⁻¹, χ = -0.0137 eV⁻¹, U = 0.658 eV
Er (atom 39 and its equivalents): n₀ = 10.9993, χ₀ = -0.0137 eV⁻¹, χ = -0.0136 eV⁻¹, U = 0.663 eV

U by element, polymorph S9. The U used comes from the state before the last search, as the mean over that element's sites, and the last column is how far it moves when recalculated in that search's lowest state
element  U used (eV)  from                           change (eV)
Er       4.0          not calculated: a trial value  no usable value

## Elastic constants of Rb3Er2Cl3O12, polymorph S9

The elastic tensor says how hard the crystal is to deform in each way, and so whether it is mechanically stable, how stiff a polycrystal or a film of it would be, and how fast sound travels in it. It is found here by straining the cell a little, relaxing the atoms and reading the stress.

### The set-up

The calculations are in VASP, with the projector augmented-wave method, plane waves up to 600 eV and r²SCAN+rVV10. The cell has 40 atoms, and its k-mesh is 3×3×1, centred on Γ. There is no spin–orbit coupling. The 4f electrons of Er are frozen in the core, as in the trivalent ion, so any moment of theirs, its coupling to strain and any change of valence are left out. Every distorted cell keeps that mesh and the same Fourier grids, of which the finer is 96×96×288, so that the errors of the grids cancel between cells. VASP calculates one fixed geometry at a time, which is called a point, and a quasi-Newton optimiser outside it moves the atoms between points, with a first guess at the curvatures that it corrects as it goes. The spins are in the lowest collinear order that was found for this structure. The cell's moment is 12.00 μB, and the moments within the atoms' spheres are 0.00, 0.00, 0.00, 0.58, 0.58, 0.00, 0.59, 0.58, 0.57, 0.57, 0.58, 0.58, 0.00, 0.00, 0.00, 0.58, -0.58, 0.00, 0.58, 0.57, 0.58, 0.58, 0.59, -0.57 μB on O.

These settings move the minimum a little, so the cell was relaxed again, from where an earlier relaxation had ended, and then the atoms alone. The points' volumes were 805.84, 789.82, 804.54, 805.28, 806.14, 805.21, 804.62, 801.91, 803.37, 803.19, 803.99, 803.99, 804.43, 805.32, 804.95, 802.42, 803.26, 802.30, 801.98, 801.59, 801.65, 801.52, 801.96, 802.06, 802.52, 805.34, 803.09, 802.54, 801.76, 798.81, 801.08, 801.71, 801.67, 801.06, 801.58, 801.58, 802.14, 802.14, 802.14, 802.14, 802.14, 802.14, 802.14, 802.14, 802.14, 802.14, 802.14, 802.14, 802.14, 802.14, 802.14, 802.14, 802.14, 802.14, 802.14, 802.14, 802.14, 802.14 and 802.14 Å³. The second is a deliberate change, which tests the stress against the energy. A soft crystal's stress depends strongly on where its atoms sit, so the limit on forces is 3 meV/Å, or 6 after eight points. A relaxation that never meets its limits ends by calculating its best geometry again. VASP's input for the last of these points was:

```
ENCUT = 600
PREC = Normal
LASPH = True
GGA_COMPAT = False
LMAXMIX = 6
LREAL = False
ISIF = 2
ALGO = Normal
EDIFF = 2e-06
NELM = 55
NELMIN = 14
NBANDS = 180
ISMEAR = 0
SIGMA = 0.03
NGXF = 96
NGYF = 96
NGZF = 288
NGX = 40
NGY = 48
NGZ = 128
AMIX = 0.2
AMIX_MAG = 0.6
BMIX_MAG = 0.3
AMIN = 0.03
ISPIN = 2
MAGMOM = 0.0 0.0 0.0 0.878 0.868 0.0 0.876 0.872 0.861 0.862 0.867 0.871 0.0 0.0 0.0 0.871 -0.881 0.0 0.872 0.854 0.868 0.865 0.883 -0.857 0.0 0.0 0.0 0.0 0.0 0.0 0.0 0.0 0.0 0.0 0.0 0.0 0.0 0.0 0.0 0.0
METAGGA = R2SCAN
LUSE_VDW = True
IVDW_NL = 2
BPARAM = 11.95
CPARAM = 0.0093
```

The run was last resumed at point 54, which starts the electrons afresh. There they settled in these cycles, whose columns are the step, the energy in eV, its change, the change of the band energy, the number of evaluations, and the residuals of the orbitals and of the density:

```
DAV:   1     0.514890707154E+04    0.51489E+04   -0.11046E+05  3848   0.170E+03
DAV:   2     0.865044538742E+03   -0.42839E+04   -0.41014E+04  5256   0.821E+02
DAV:   3    -0.272642641003E+03   -0.11377E+04   -0.10673E+04  6492   0.361E+02
DAV:   4    -0.514413923539E+03   -0.24177E+03   -0.22805E+03  7184   0.221E+02
DAV:   5    -0.556545629257E+03   -0.42132E+02   -0.38680E+02  7080   0.693E+01
DAV:   6    -0.567858531229E+03   -0.11313E+02   -0.10559E+02  7192   0.388E+01    0.517E+02
DAV:   7    -0.468899201830E+03    0.98959E+02   -0.95623E+01  6952   0.342E+01    0.692E+01
DAV:   8    -0.468809924111E+03    0.89278E-01   -0.36211E+01  7024   0.240E+01    0.545E+01
DAV:   9    -0.468809517394E+03    0.40672E-03   -0.10570E+01  7120   0.103E+01    0.827E+01
DAV:  10    -0.467510083723E+03    0.12994E+01   -0.67995E+00  6232   0.117E+01    0.168E+01
DAV:  11    -0.467491307447E+03    0.18776E-01   -0.26621E+00  7112   0.659E+00    0.793E+00
DAV:  12    -0.467445685999E+03    0.45621E-01   -0.42453E-01  7112   0.274E+00    0.104E+01
DAV:  13    -0.467288277366E+03    0.15741E+00   -0.27700E-01  6968   0.265E+00    0.110E+01
DAV:  14    -0.467240459649E+03    0.47818E-01   -0.86744E-02  7056   0.133E+00    0.942E+00
DAV:  15    -0.467150472055E+03    0.89988E-01   -0.37088E-02  6648   0.113E+00    0.537E+00
DAV:  16    -0.467030761659E+03    0.11971E+00   -0.81839E-02  6632   0.181E+00    0.308E+00
DAV:  17    -0.467019767996E+03    0.10994E-01   -0.54056E-02  6864   0.730E-01    0.338E+00
DAV:  18    -0.467016964103E+03    0.28039E-02   -0.67880E-03  7144   0.328E-01    0.279E+00
DAV:  19    -0.466998169952E+03    0.18794E-01   -0.33653E-03  6704   0.366E-01    0.280E+00
DAV:  20    -0.466955659219E+03    0.42511E-01   -0.22740E-02  6048   0.100E+00    0.140E+00
DAV:  21    -0.466939146788E+03    0.16512E-01   -0.31367E-02  6752   0.853E-01    0.124E+00
DAV:  22    -0.466939982557E+03   -0.83577E-03   -0.11085E-02  6736   0.332E-01    0.117E+00
DAV:  23    -0.466939978316E+03    0.42410E-05   -0.96861E-04  7160   0.125E-01    0.115E+00
DAV:  24    -0.466938577474E+03    0.14008E-02   -0.41195E-04  6624   0.125E-01    0.100E+00
DAV:  25    -0.466934965886E+03    0.36116E-02   -0.36879E-03  6264   0.395E-01    0.128E+00
DAV:  26    -0.466934338074E+03    0.62781E-03   -0.34877E-03  7016   0.245E-01    0.125E+00
DAV:  27    -0.466934148222E+03    0.18985E-03   -0.95680E-04  6824   0.125E-01    0.416E-01
DAV:  28    -0.466934105612E+03    0.42611E-04   -0.45655E-04  7160   0.726E-02    0.479E-01
DAV:  29    -0.466934108530E+03   -0.29185E-05   -0.11002E-04  6624   0.368E-02    0.456E-01
DAV:  30    -0.466934047351E+03    0.61179E-04   -0.45651E-05  5768   0.399E-02    0.364E-01
DAV:  31    -0.466933967633E+03    0.79719E-04   -0.14548E-04  6528   0.747E-02    0.121E-01
DAV:  32    -0.466933971131E+03   -0.34980E-05   -0.11683E-04  5760   0.322E-02    0.120E-01
DAV:  33    -0.466933962163E+03    0.89678E-05   -0.10434E-05  3920   0.211E-02    0.709E-02
DAV:  34    -0.466933946341E+03    0.15822E-04   -0.18195E-05  4648   0.267E-02    0.729E-02
DAV:  35    -0.466933941188E+03    0.51525E-05   -0.16502E-05  4512   0.226E-02    0.872E-02
DAV:  36    -0.466933938035E+03    0.31538E-05   -0.51256E-06  3224   0.193E-02    0.412E-02
DAV:  37    -0.466933935545E+03    0.24900E-05   -0.77276E-06  3456   0.181E-02    0.311E-02
DAV:  38    -0.466933934775E+03    0.76916E-06   -0.26729E-06  2968   0.155E-02
```

For each point the next listing has VASP's last cycle, its energy in eV and its stress, and then the largest force. The stress is in kbar, in the order xx, yy, zz, xy, yz, zx, and is positive in compression. Below, stresses are multiplied by −0.1, to be in GPa and positive in tension, and are put in the order xx, yy, zz, yz, xz, xy.

```
point 1
DAV:  35    -0.466899809637E+03    0.42783E-06   -0.65539E-06  3360   0.170E-02
   1 F= -.46689981E+03 E0= -.46689981E+03  d E =-.882678E-12  mag=    12.0000
  in kB      -1.76159    -1.89855    -1.37826     0.06795     0.02270    -0.05966
  largest force 33.7 meV/Å
point 2
DAV:  33    -0.466885545016E+03    0.32378E-09   -0.15495E-05  3304   0.188E-02
   1 F= -.46688555E+03 E0= -.46688555E+03  d E =-.496806E-10  mag=    12.0000
  in kB       2.40975     2.42789     2.23692     0.01203     0.04733    -0.12964
  largest force 56.7 meV/Å
point 3
DAV:  29    -0.466902781188E+03   -0.46667E-06   -0.86225E-06  3520   0.165E-02
   1 F= -.46690278E+03 E0= -.46690278E+03  d E =-.944112E-13  mag=    12.0000
  in kB      -1.16653    -1.23586    -1.20266    -0.01196     0.01651    -0.04257
  largest force 31.3 meV/Å
point 4
DAV:  17    -0.466904484517E+03   -0.14000E-06   -0.22312E-06  2904   0.176E-02
   1 F= -.46690448E+03 E0= -.46690448E+03  d E =-.330220E-10  mag=    12.0000
  in kB      -1.51190    -1.47644    -1.83287    -0.04461     0.06733    -0.12187
  largest force 80.7 meV/Å
point 5
DAV:   5    -0.466907225020E+03   -0.23776E-06   -0.20077E-06  2760   0.139E-02
   1 F= -.46690723E+03 E0= -.46690723E+03  d E =-.868057E-11  mag=    12.0000
  in kB      -1.66215    -1.47678    -3.00263     0.05463     0.18284    -0.17502
  largest force 300.0 meV/Å
point 6
DAV:  13    -0.466906572338E+03    0.15580E-05   -0.86761E-06  4112   0.167E-02
   1 F= -.46690657E+03 E0= -.46690657E+03  d E =-.578435E-11  mag=    12.0000
  in kB      -1.97544    -1.54370    -5.81992     0.25313     0.32720     0.03661
  largest force 755.1 meV/Å
point 7
DAV:  13    -0.466913236089E+03   -0.11384E-05   -0.15702E-05  4696   0.203E-02
   1 F= -.46691324E+03 E0= -.46691324E+03  d E =-.304625E-11  mag=    12.0000
  in kB      -1.48412    -1.37255    -2.26094     0.09357     0.05329     0.04822
  largest force 140.2 meV/Å
point 8
DAV:  20    -0.466914808952E+03   -0.24904E-06   -0.25812E-06  3000   0.136E-02
   1 F= -.46691481E+03 E0= -.46691481E+03  d E =-.289025E-11  mag=    12.0000
  in kB      -1.82979    -1.56256    -4.88001     0.31180     0.19669     0.29608
  largest force 587.9 meV/Å
point 9
DAV:  17    -0.466918323845E+03    0.33845E-06   -0.15920E-06  2728   0.129E-02
   1 F= -.46691832E+03 E0= -.46691832E+03  d E =-.686596E-11  mag=    12.0000
  in kB      -1.34427    -1.41836    -1.45343     0.06612     0.11008    -0.15492
  largest force 84.0 meV/Å
point 10
DAV:  42    -0.466872536185E+03    0.58115E-06   -0.25255E-06  2912   0.121E-02
   1 F= -.46687254E+03 E0= -.46687254E+03  d E =-.122544E-06  mag=    12.0000
  in kB      -3.67316    -2.27275   -12.18236     0.57542    -0.18316     2.22543
  largest force 1601.0 meV/Å
point 11
DAV:   5    -0.466920154378E+03   -0.28138E-06   -0.19808E-06  2856   0.139E-02
   1 F= -.46692015E+03 E0= -.46692015E+03  d E =-.382820E-11  mag=    12.0000
  in kB      -1.34155    -1.44447    -1.20122    -0.00431     0.06473    -0.17919
  largest force 41.1 meV/Å
point 12
DAV:  27    -0.466920254297E+03   -0.61724E-06   -0.18351E-05  5264   0.184E-02
   1 F= -.46692025E+03 E0= -.46692025E+03  d E =-.240182E-12  mag=    12.0006
  in kB      -1.44762    -1.54000    -1.19220    -0.00350     0.06945    -0.17198
  largest force 44.4 meV/Å
point 13
DAV:  19    -0.466921071763E+03    0.25516E-06   -0.38510E-06  3032   0.155E-02
   1 F= -.46692107E+03 E0= -.46692107E+03  d E =-.208011E-11  mag=    12.0000
  in kB      -1.28016    -1.31376    -1.31739    -0.02113     0.03047    -0.04688
  largest force 26.0 meV/Å
point 14
DAV:  14    -0.466922612037E+03   -0.12275E-05   -0.85584E-06  3760   0.152E-02
   1 F= -.46692261E+03 E0= -.46692261E+03  d E =-.675849E-13  mag=    12.0000
  in kB      -1.36508    -1.21016    -2.53436     0.01059    -0.01495     0.20915
  largest force 190.7 meV/Å
point 15
DAV:  14    -0.466924377295E+03   -0.76285E-06   -0.94338E-06  3672   0.169E-02
   1 F= -.46692438E+03 E0= -.46692438E+03  d E =-.263711E-12  mag=    12.0000
  in kB      -1.47089    -1.37776    -2.15589     0.00086    -0.00765     0.06923
  largest force 108.9 meV/Å
point 16
DAV:  18    -0.466922630972E+03   -0.67652E-06   -0.89834E-06  3888   0.182E-02
   1 F= -.46692263E+03 E0= -.46692263E+03  d E =-.132140E-08  mag=    12.0000
  in kB      -1.40043    -1.43858    -2.72920     0.08512     0.02580    -0.16849
  largest force 188.2 meV/Å
point 17
DAV:  20    -0.466927938088E+03   -0.43868E-06   -0.12096E-05  3872   0.176E-02
   1 F= -.46692794E+03 E0= -.46692794E+03  d E =-.936735E-11  mag=    12.0000
  in kB      -1.41940    -1.46011    -1.72228    -0.00332     0.02346    -0.04617
  largest force 32.9 meV/Å
point 18
DAV:  16    -0.466928152439E+03   -0.20017E-06   -0.60539E-06  3152   0.148E-02
   1 F= -.46692815E+03 E0= -.46692815E+03  d E =-.271008E-10  mag=    12.0000
  in kB      -1.68419    -1.58912    -3.55127     0.12160     0.00068     0.17622
  largest force 322.8 meV/Å
point 19
DAV:  11    -0.466930103463E+03   -0.54659E-06   -0.56205E-06  3824   0.148E-02
   1 F= -.46693010E+03 E0= -.46693010E+03  d E =-.875256E-11  mag=    12.0000
  in kB      -1.44005    -1.43399    -1.89951     0.03895     0.00185     0.02190
  largest force 62.1 meV/Å
point 20
DAV:  12    -0.466931524297E+03   -0.17595E-05   -0.12504E-05  4320   0.172E-02
   1 F= -.46693152E+03 E0= -.46693152E+03  d E =-.473315E-12  mag=    12.0000
  in kB      -1.38361    -1.41081    -1.66883     0.00647     0.01914     0.05377
  largest force 39.6 meV/Å
point 21
DAV:  11    -0.466931913286E+03   -0.71682E-06   -0.84501E-06  3656   0.146E-02
   1 F= -.46693191E+03 E0= -.46693191E+03  d E =-.100224E-10  mag=    12.0000
  in kB      -1.42645    -1.39190    -1.64864     0.00718    -0.05018     0.08610
  largest force 58.7 meV/Å
point 22
DAV:  16    -0.466904879860E+03   -0.14132E-05   -0.13528E-05  4560   0.187E-02
   1 F= -.46690488E+03 E0= -.46690488E+03  d E =-.278041E-14  mag=    12.0000
  in kB      -3.12498    -1.65132    -6.75540     0.28440    -0.39275     1.98734
  largest force 941.6 meV/Å
point 23
DAV:  17    -0.466931477747E+03    0.56530E-06   -0.16584E-05  4976   0.210E-02
   1 F= -.46693148E+03 E0= -.46693148E+03  d E =-.132935E-11  mag=    12.0000
  in kB      -1.24644    -1.30263    -0.75507    -0.04047    -0.03158    -0.15103
  largest force 85.0 meV/Å
point 24
DAV:  11    -0.466932362315E+03   -0.14186E-05   -0.10022E-05  4336   0.206E-02
   1 F= -.46693236E+03 E0= -.46693236E+03  d E =-.968297E-11  mag=    12.0000
  in kB      -1.39020    -1.36256    -1.32020    -0.00705    -0.01951     0.04443
  largest force 29.5 meV/Å
point 25
DAV:  12    -0.466932621108E+03   -0.19760E-05   -0.10649E-05  4168   0.160E-02
   1 F= -.46693262E+03 E0= -.46693262E+03  d E =-.187233E-11  mag=    12.0000
  in kB      -1.36269    -1.39610    -1.33070    -0.00780     0.00971    -0.03855
  largest force 37.7 meV/Å
point 26
DAV:  19    -0.466923152299E+03   -0.71957E-06   -0.13950E-05  4424   0.168E-02
   1 F= -.46692315E+03 E0= -.46692315E+03  d E =-.224236E-11  mag=    12.0000
  in kB      -1.94651    -1.67659    -4.34961     0.05274     0.15393     0.68652
  largest force 609.3 meV/Å
point 27
DAV:  16    -0.466932494631E+03   -0.39755E-06   -0.95170E-06  3936   0.136E-02
   1 F= -.46693249E+03 E0= -.46693249E+03  d E =-.493869E-12  mag=    12.0000
  in kB      -1.25800    -1.41301    -1.25081    -0.01268    -0.09325    -0.14189
  largest force 95.2 meV/Å
point 28
DAV:  11    -0.466932539933E+03   -0.14103E-05   -0.17091E-05  4264   0.179E-02
   1 F= -.46693254E+03 E0= -.46693254E+03  d E =-.388391E-12  mag=    12.0000
  in kB      -1.43394    -1.40385    -1.62151    -0.02308     0.00013     0.01920
  largest force 73.4 meV/Å
point 29
DAV:  12    -0.466933013377E+03   -0.27470E-06   -0.13079E-05  4072   0.160E-02
   1 F= -.46693301E+03 E0= -.46693301E+03  d E =-.250998E-11  mag=    12.0000
  in kB      -1.13018    -1.15588    -1.74710     0.00383     0.08546    -0.00268
  largest force 145.2 meV/Å
point 30
DAV:  22    -0.466929364706E+03    0.11745E-05   -0.14778E-05  4168   0.197E-02
   1 F= -.46692936E+03 E0= -.46692936E+03  d E =-.683361E-11  mag=    12.0000
  in kB      -1.42122    -1.54835    -2.62417     0.10008     0.01359     0.25507
  largest force 349.1 meV/Å
point 31
DAV:  18    -0.466933369736E+03    0.13157E-05   -0.11435E-05  4440   0.167E-02
   1 F= -.46693337E+03 E0= -.46693337E+03  d E =-.482492E-13  mag=    12.0000
  in kB      -1.54579    -1.43391    -1.33252    -0.00141    -0.03187     0.14996
  largest force 73.6 meV/Å
point 32
DAV:  13    -0.466933547756E+03    0.46341E-06   -0.82470E-06  3784   0.174E-02
   1 F= -.46693355E+03 E0= -.46693355E+03  d E =-.773516E-13  mag=    12.0000
  in kB      -1.50755    -1.51958    -1.45970    -0.00666    -0.01618     0.02308
  largest force 35.0 meV/Å
point 33
DAV:  10    -0.466933647635E+03   -0.71822E-06   -0.87501E-06  3880   0.141E-02
   1 F= -.46693365E+03 E0= -.46693365E+03  d E =-.196686E-12  mag=    12.0000
  in kB      -1.40374    -1.39678    -1.45370    -0.01027     0.00466     0.02539
  largest force 22.3 meV/Å
point 34
DAV:  18    -0.466915766911E+03    0.80998E-06   -0.10857E-05  4080   0.187E-02
   1 F= -.46691577E+03 E0= -.46691577E+03  d E =-.226987E-11  mag=    12.0000
  in kB      -1.15740    -0.47043    -2.93729    -0.09506     0.52489     0.40677
  largest force 741.4 meV/Å
point 35
DAV:  18    -0.466933472951E+03    0.11327E-05   -0.92404E-06  3776   0.157E-02
   1 F= -.46693347E+03 E0= -.46693347E+03  d E =-.208613E-12  mag=    12.0000
  in kB      -1.22484    -1.24528    -1.32200     0.00475    -0.04575    -0.07175
  largest force 30.0 meV/Å
point 36
DAV:  31    -0.466933487197E+03    0.16633E-05   -0.42117E-06  3288   0.160E-02
   1 F= -.46693349E+03 E0= -.46693349E+03  d E =-.120202E-12  mag=    11.9999
  in kB      -1.19495    -1.21846    -1.23012     0.00338    -0.04856    -0.07055
  largest force 31.0 meV/Å
point 37
DAV:  12    -0.466933786940E+03    0.92702E-06   -0.14107E-05  4760   0.191E-02
   1 F= -.46693379E+03 E0= -.46693379E+03  d E =-.140762E-11  mag=    12.0000
  in kB      -1.37769    -1.38107    -1.38946     0.01169    -0.01332    -0.02054
  largest force 7.4 meV/Å
point 38
DAV:   5    -0.466933782376E+03    0.16881E-06   -0.11832E-06  2648   0.108E-02
   1 F= -.46693378E+03 E0= -.46693378E+03  d E =-.356144E-13  mag=    12.0000
  in kB      -1.37806    -1.38799    -1.39905     0.00877    -0.00871    -0.01746
  largest force 4.7 meV/Å
point 39
DAV:   7    -0.466933761491E+03   -0.16400E-05   -0.17202E-05  4048   0.189E-02
   1 F= -.46693376E+03 E0= -.46693376E+03  d E =-.130687E-13  mag=    12.0000
  in kB      -1.39948    -1.42986    -1.48485     0.00712    -0.00543    -0.01231
  largest force 13.2 meV/Å
point 40
DAV:  10    -0.466933838064E+03   -0.33508E-06   -0.22086E-06  2872   0.143E-02
   1 F= -.46693384E+03 E0= -.46693384E+03  d E =-.396415E-11  mag=    12.0000
  in kB      -1.39927    -1.43493    -1.51204     0.00341     0.00256    -0.01519
  largest force 4.5 meV/Å
point 41
DAV:  11    -0.466933831555E+03   -0.90128E-06   -0.91932E-06  4128   0.189E-02
   1 F= -.46693383E+03 E0= -.46693383E+03  d E =-.229404E-11  mag=    12.0000
  in kB      -1.44289    -1.49425    -1.64231     0.00614     0.03056    -0.02963
  largest force 8.2 meV/Å
point 42
DAV:  14    -0.466933932581E+03    0.62481E-06   -0.82382E-06  3376   0.133E-02
   1 F= -.46693393E+03 E0= -.46693393E+03  d E =-.659167E-13  mag=    12.0000
  in kB      -1.44251    -1.45551    -1.53666     0.01160     0.01161    -0.01553
  largest force 4.9 meV/Å
point 43
DAV:  14    -0.466933963300E+03   -0.15476E-07   -0.53916E-07  2232   0.815E-03
   1 F= -.46693396E+03 E0= -.46693396E+03  d E =-.609842E-13  mag=    12.0000
  in kB      -1.40579    -1.43733    -1.49842     0.00991     0.02389    -0.03247
  largest force 11.0 meV/Å
point 44
DAV:  14    -0.466901603681E+03   -0.11577E-06   -0.11249E-06  2472   0.118E-02
   1 F= -.46690160E+03 E0= -.46690160E+03  d E =-.574288E-11  mag=    12.0000
  in kB      -0.27931    -0.81137    -0.25894     0.11498     0.50539    -0.74612
  largest force 146.5 meV/Å
point 45
DAV:  19    -0.466933069067E+03   -0.15529E-05   -0.69623E-06  3776   0.157E-02
   1 F= -.46693307E+03 E0= -.46693307E+03  d E =-.654405E-13  mag=    12.0000
  in kB      -1.22456    -1.41263    -1.38064     0.04086     0.09996    -0.19195
  largest force 14.5 meV/Å
point 46
DAV:  15    -0.466933873389E+03   -0.48820E-06   -0.36091E-06  3176   0.148E-02
   1 F= -.46693387E+03 E0= -.46693387E+03  d E =-.688503E-12  mag=    12.0000
  in kB      -1.36706    -1.45038    -1.51194     0.02134     0.04338    -0.07815
  largest force 5.2 meV/Å
point 47
DAV:  14    -0.466933860484E+03    0.24032E-07   -0.60653E-07  2352   0.835E-03
   1 F= -.46693386E+03 E0= -.46693386E+03  d E =-.159368E-13  mag=    12.0000
  in kB      -1.33370    -1.45617    -1.48505     0.02203     0.02480    -0.10462
  largest force 7.6 meV/Å
point 48
DAV:  14    -0.466933958088E+03    0.15300E-05   -0.13291E-05  3824   0.165E-02
   1 F= -.46693396E+03 E0= -.46693396E+03  d E =-.571817E-12  mag=    12.0000
  in kB      -1.37313    -1.44247    -1.50279     0.02331     0.02391    -0.07069
  largest force 5.9 meV/Å
point 49
DAV:  18    -0.466933237719E+03   -0.10129E-05   -0.20830E-06  2952   0.114E-02
   1 F= -.46693324E+03 E0= -.46693324E+03  d E =-.546825E-12  mag=    12.0000
  in kB      -1.62793    -1.45916    -1.63480     0.03641    -0.01503     0.07959
  largest force 21.1 meV/Å
point 50
DAV:  17    -0.466933969314E+03   -0.61128E-06   -0.40250E-06  3464   0.124E-02
   1 F= -.46693397E+03 E0= -.46693397E+03  d E =-.137013E-12  mag=    12.0000
  in kB      -1.43219    -1.43973    -1.53297     0.02572     0.00900    -0.03461
  largest force 12.9 meV/Å
point 51
DAV:  15    -0.466933918870E+03   -0.10390E-05   -0.13865E-06  2440   0.106E-02
   1 F= -.46693392E+03 E0= -.46693392E+03  d E =-.102207E-12  mag=    12.0000
  in kB      -1.52033    -1.40958    -1.55489     0.01444    -0.02763     0.03124
  largest force 22.4 meV/Å
point 52
DAV:  17    -0.466933408147E+03   -0.15681E-05   -0.35210E-06  2864   0.117E-02
   1 F= -.46693341E+03 E0= -.46693341E+03  d E =-.784611E-13  mag=    12.0000
  in kB      -1.65788    -1.39046    -1.60352    -0.00674    -0.11096     0.15020
  largest force 24.5 meV/Å
point 53
DAV:  14    -0.466933856564E+03   -0.31467E-06   -0.26586E-06  2848   0.113E-02
   1 F= -.46693386E+03 E0= -.46693386E+03  d E =-.674735E-13  mag=    12.0000
  in kB      -1.53907    -1.40256    -1.55318     0.00813    -0.05709     0.06175
  largest force 9.1 meV/Å
point 54
DAV:  38    -0.466933934775E+03    0.76916E-06   -0.26729E-06  2968   0.155E-02
   1 F= -.46693393E+03 E0= -.46693393E+03  d E =-.129284E-10  mag=    11.9999
  in kB      -1.44669    -1.46179    -1.51823     0.01276     0.01162    -0.01470
  largest force 5.2 meV/Å
point 55
DAV:  15    -0.466933847581E+03    0.13906E-05   -0.29056E-06  2992   0.141E-02
   1 F= -.46693385E+03 E0= -.46693385E+03  d E =-.184405E-12  mag=    12.0000
  in kB      -1.38932    -1.39237    -1.40530     0.01104    -0.01409    -0.02158
  largest force 8.9 meV/Å
point 56
DAV:  14    -0.466933946384E+03    0.92241E-07   -0.13049E-06  2400   0.124E-02
   1 F= -.46693395E+03 E0= -.46693395E+03  d E =-.302633E-13  mag=    12.0000
  in kB      -1.40867    -1.40006    -1.45258     0.01262    -0.00153    -0.02128
  largest force 8.1 meV/Å
point 57
DAV:  14    -0.466933966707E+03    0.89908E-06   -0.88823E-06  2952   0.121E-02
   1 F= -.46693397E+03 E0= -.46693397E+03  d E =-.238060E-12  mag=    12.0000
  in kB      -1.41585    -1.45418    -1.54175     0.00725    -0.01625    -0.03062
  largest force 7.8 meV/Å
point 58
DAV:  14    -0.466933932396E+03    0.22410E-07   -0.14121E-06  2376   0.108E-02
   1 F= -.46693393E+03 E0= -.46693393E+03  d E =-.920795E-12  mag=    12.0000
  in kB      -1.44043    -1.45420    -1.54080     0.01303     0.00958    -0.01604
  largest force 6.3 meV/Å
point 59
DAV:  14    -0.466933932984E+03    0.80618E-07   -0.27606E-07  2160   0.532E-03
   1 F= -.46693393E+03 E0= -.46693393E+03  d E =-.316900E-11  mag=    12.0000
  in kB      -1.44532    -1.45991    -1.54557     0.01187     0.01100    -0.01564
  largest force 4.4 meV/Å
```

The last point's cell, and its atoms' positions in Å and forces in eV/Å, follow. The atoms are in the order 24 O, 6 Cl, 6 Rb and 4 Er.

```
  volume of cell :      802.14
      direct lattice vectors                 reciprocal lattice vectors
     6.330481700 -0.003083900 -0.038602400     0.158089214  0.025648302  0.018179620
    -1.057019300  6.503318900  0.016736600     0.000129298  0.153765700  0.008919651
    -2.058795500 -1.129212800 19.496323200     0.000312903 -0.000081217  0.051320061

 POSITION                                       TOTAL-FORCE (eV/Angst)
 -----------------------------------------------------------------------------------
      3.59468      4.82695      1.37037        -0.000910     -0.000492     -0.000330
      4.00610      5.47810      2.66939        -0.000250      0.000114      0.000035
      2.17766      1.24152      3.27004        -0.000574      0.000018     -0.000124
      2.31638     -0.18937     11.50207        -0.000424     -0.000184      0.000713
     -0.64005      1.48281     11.37902         0.001882      0.001784      0.001325
     -0.01206      6.26233      1.06947        -0.000896      0.000146      0.002015
      4.06317      5.74932      8.32112        -0.000282      0.000536     -0.001155
      1.34396      1.58875      8.01292        -0.000800      0.000150     -0.001370
      1.96116      0.26671     12.56329        -0.001547      0.000345      0.000347
      4.28568     -0.43198      9.11908         0.001773      0.001396     -0.001161
      1.16667      1.18893      9.14083        -0.001420      0.001618     -0.001719
     -1.44552      1.40239     12.27594        -0.000467      0.000181     -0.003772
      4.48332      2.01348      1.62534        -0.000892     -0.000520     -0.000814
      4.88846      2.66813      2.92358        -0.000897      0.000393      0.001179
      1.09896      4.81423      2.99858        -0.000458     -0.000135      0.000031
      2.13260      3.20089     11.36518        -0.000419      0.000084      0.003179
     -1.41799      4.69157     11.33502        -0.001898      0.002592     -0.000291
      1.04995      2.69011      1.34819        -0.000319      0.000158      0.000906
      3.97195      2.79282      9.06612         0.001418      0.000804     -0.001453
      0.61911      4.90100      8.03039        -0.002492     -0.000047      0.001332
      1.82973      3.49654     12.49905        -0.002794      0.000613      0.000367
      4.69533      2.45008      8.16044         0.000123      0.001302     -0.001359
      0.63616      4.38065      9.12023        -0.000062      0.000819      0.000398
     -1.25126      4.44188     12.50600         0.001011     -0.000522     -0.001141
      3.08229      5.60994     14.92425         0.000174     -0.002164      0.000545
      2.72751      3.54140      5.63956         0.000563      0.000021     -0.001214
      3.70899      2.87986     18.14705         0.000749     -0.000887      0.000856
      0.38030      2.16217     15.31452         0.000034     -0.002862      0.000713
      1.43249     -0.72080     18.52874        -0.000111     -0.000708      0.001345
     -0.27335      0.55725      5.26285         0.003397      0.000651      0.000352
      2.94652      0.23049      5.61273         0.004205      0.001265      0.000107
     -1.78676     -0.30382     18.20678         0.000594     -0.002192     -0.001810
     -0.05899      5.42656     15.33213         0.000392     -0.000309     -0.000390
      0.59156      2.44722     18.53599         0.000287     -0.001823      0.000731
     -0.48866      3.88750      5.29398         0.001597     -0.000254      0.000957
      3.53819      2.35517     14.94670        -0.000820     -0.002269      0.000839
      0.17318      1.01755      2.52834        -0.000468      0.000105      0.000163
      3.04192     -0.02319      1.79791         0.000891      0.000329     -0.000235
     -0.45677      4.20214      1.51007        -0.000937     -0.000090     -0.000138
      2.61161      3.30539      2.83019         0.001049      0.000033      0.000042
 -----------------------------------------------------------------------------------
    total drift:                                0.008742     -0.009011      0.005291
```

This is the unstrained structure of polymorph S9. Reduced by its symmetry, with the conventional cell in Å and degrees and one atom of each site, it is:

```
P1; a 6.331, b 6.589, c 19.637, α 92.1, β 96.4, γ 99.3
Rb 0.574 0.086 0.289
Rb 0.041 0.115 0.934
Rb 0.409 0.971 0.786
Rb 0.493 0.542 0.951
Rb 0.119 0.645 0.271
Rb 0.891 0.496 0.768
Er 0.099 0.179 0.130
Er 0.513 0.013 0.093
Er 0.063 0.660 0.077
Er 0.549 0.534 0.146
Cl 0.902 0.996 0.766
Cl 0.625 0.595 0.290
Cl 0.990 0.605 0.932
Cl 0.394 0.469 0.786
Cl 0.545 0.055 0.951
Cl 0.067 0.133 0.270
O 0.717 0.755 0.071
O 0.822 0.867 0.138
O 0.436 0.220 0.168
O 0.570 0.074 0.591
O 0.144 0.329 0.584
O 0.178 0.972 0.054
O 0.941 0.959 0.428
O 0.399 0.316 0.412
O 0.545 0.153 0.645
O 0.832 0.015 0.469
O 0.381 0.265 0.469
O 0.031 0.325 0.629
O 0.790 0.325 0.085
O 0.894 0.437 0.151
O 0.352 0.767 0.154
O 0.626 0.594 0.584
O 0.102 0.822 0.581
O 0.259 0.426 0.069
O 0.864 0.511 0.466
O 0.370 0.825 0.412
O 0.606 0.649 0.642
O 0.953 0.450 0.420
O 0.379 0.755 0.468
O 0.143 0.794 0.641
Rb has 1 to 4 O at 2.66–3.59 Å; Er has 5 or 6 O at 2.12–2.56 Å; O–O contacts of 1.21–1.51 Å.
```

Tensors and directions refer to the Cartesian frame of the conventional cell's vectors. In it the conventional cell's vectors, in Å, are:

```
a = 6.3305 -0.0031 -0.0386
b = -1.0570 6.5033 0.0167
c = -2.0588 -1.1292 19.4963
```

### The strained cells

Hooke's law in Voigt's notation is σ = C ε, where the indices 1 to 6 stand for xx, yy, zz, yz, xz and xy, and a shear is the engineering strain, twice the tensor's entry. The symmetry of this cell leaves 21 independent constants. Each strain gives six stresses, and 6 strains fix them all. Each is taken with both signs, and half the difference of the two stresses is used, which cancels the stress at rest and the term of second order. In each run the first point has the atoms carried along by the strain, and the later ones relax them at a fixed cell. The last geometry is calculated again, from its own orbitals, since the stress settles later than the energy. The forces' change between such repeats is their noise, and can take them a little over the limit.

Strain 1 is ε₁ = 1%.

```
point 1
DAV:  34    -0.466906836330E+03    0.11207E-05   -0.40517E-06  3040   0.173E-02
   1 F= -.46690684E+03 E0= -.46690684E+03  d E =-.133695E-11  mag=    12.0000
  in kB     -12.18936    -4.06441    -5.27307     0.47290    -0.27425     1.63664
  largest force 432.8 meV/Å
point 2
DAV:   5    -0.466915964876E+03   -0.69216E-07   -0.17291E-06  2616   0.135E-02
   1 F= -.46691596E+03 E0= -.46691596E+03  d E =-.377670E-14  mag=    12.0000
  in kB      -8.42121    -2.34812    -2.15986    -0.20215    -0.25919     0.25721
  largest force 38.5 meV/Å
point 3
DAV:  11    -0.466916333542E+03    0.14930E-05   -0.12551E-05  4240   0.189E-02
   1 F= -.46691633E+03 E0= -.46691633E+03  d E =-.156808E-11  mag=    12.0000
  in kB      -8.38395    -2.42473    -2.04177    -0.19664    -0.07937     0.04119
  largest force 15.5 meV/Å
point 4
DAV:  16    -0.466915883399E+03    0.80672E-07   -0.43573E-06  2984   0.153E-02
   1 F= -.46691588E+03 E0= -.46691588E+03  d E =-.536452E-11  mag=    12.0000
  in kB      -8.44596    -2.50761    -1.87360    -0.20419    -0.06501    -0.06003
  largest force 44.8 meV/Å
point 5
DAV:  16    -0.466916343218E+03    0.81718E-06   -0.47390E-06  3144   0.183E-02
   1 F= -.46691634E+03 E0= -.46691634E+03  d E =-.396490E-13  mag=    12.0000
  in kB      -8.47282    -2.46676    -2.07797    -0.19128    -0.13336     0.09124
  largest force 6.7 meV/Å
point 6
DAV:  14    -0.466916347963E+03    0.10469E-05   -0.32973E-06  2576   0.138E-02
   1 F= -.46691635E+03 E0= -.46691635E+03  d E =-.270478E-11  mag=    12.0000
  in kB      -8.46249    -2.47315    -2.09255    -0.18532    -0.17137     0.10072
  largest force 9.6 meV/Å
point 7
DAV:  14    -0.466916416514E+03   -0.12140E-06   -0.13920E-06  2440   0.103E-02
   1 F= -.46691642E+03 E0= -.46691642E+03  d E =-.104923E-10  mag=    12.0000
  in kB      -8.45477    -2.46359    -2.11137    -0.19096    -0.14266     0.09856
  largest force 5.2 meV/Å
point 8
DAV:  14    -0.466916414754E+03    0.20894E-06   -0.54565E-06  3008   0.122E-02
   1 F= -.46691641E+03 E0= -.46691641E+03  d E =-.493666E-13  mag=    12.0000
  in kB      -8.40157    -2.44768    -2.06864    -0.18615    -0.14668     0.07142
  largest force 7.3 meV/Å
point 9
DAV:  14    -0.466916481817E+03    0.17299E-06   -0.11780E-06  2192   0.909E-03
   1 F= -.46691648E+03 E0= -.46691648E+03  d E =-.254380E-13  mag=    12.0000
  in kB      -8.39939    -2.42700    -2.04967    -0.18299    -0.13645     0.08265
  largest force 3.8 meV/Å
point 10
DAV:  14    -0.466916482200E+03    0.18550E-07   -0.22012E-07  1968   0.494E-03
   1 F= -.46691648E+03 E0= -.46691648E+03  d E =-.181719E-13  mag=    12.0000
  in kB      -8.40520    -2.43206    -2.05289    -0.18311    -0.13553     0.08305
  largest force 3.5 meV/Å
```

The last point's cell, positions and forces are:

```
  volume of cell :      810.16
      direct lattice vectors                 reciprocal lattice vectors
     6.393786500 -0.003083900 -0.038602400     0.156523974  0.025648302  0.018179621
    -1.067589500  6.503318900  0.016736600     0.000128018  0.153765700  0.008919651
    -2.079383500 -1.129212800 19.496323200     0.000309805 -0.000081217  0.051320061

 POSITION                                       TOTAL-FORCE (eV/Angst)
 -----------------------------------------------------------------------------------
      3.63223      4.81923      1.36968        -0.000454     -0.000382      0.001045
      4.03923      5.47394      2.66847        -0.000528     -0.001231      0.000557
      2.19377      1.23479      3.26182         0.001114      0.000473      0.000463
      2.34767     -0.18071     11.49627        -0.001067     -0.000811     -0.001166
     -0.64194      1.49141     11.38839         0.002948     -0.001303     -0.000875
     -0.01205      6.24797      1.08415        -0.000238      0.000147     -0.000543
      4.11527      5.74489      8.31552         0.002286     -0.001196     -0.000463
      1.35974      1.59797      8.00312         0.001128     -0.000939      0.001159
      1.99229      0.27657     12.55687         0.000373     -0.000087      0.000586
      4.33518     -0.44156      9.10176        -0.002269      0.001132      0.000782
      1.17493      1.20020      9.13061        -0.000133      0.000796      0.001296
     -1.46358      1.41001     12.27042        -0.002310     -0.000499      0.000247
      4.52952      1.99716      1.63063        -0.000998      0.000121      0.000292
      4.92943      2.65577      2.92864        -0.000988     -0.000541      0.002513
      1.11973      4.79866      3.00033        -0.000160      0.000729      0.000740
      2.16288      3.20841     11.36737         0.000277     -0.001155     -0.001910
     -1.43494      4.71154     11.33363        -0.000556      0.000545      0.000069
      1.04479      2.68513      1.35272         0.001516     -0.000399     -0.000549
      4.02060      2.78526      9.05866        -0.001829      0.000536      0.002468
      0.62398      4.90911      8.02754         0.000191     -0.001145     -0.000202
      1.85468      3.50636     12.49924         0.000556      0.000657      0.000331
      4.75261      2.45124      8.15671         0.001078      0.000293     -0.001811
      0.64346      4.38997      9.11793         0.000390      0.000497      0.000980
     -1.26361      4.46016     12.50359         0.000661      0.000358     -0.000907
      3.11312      5.62227     14.94580        -0.000575     -0.001379     -0.001348
      2.76724      3.53857      5.62754         0.001679      0.001781      0.000055
      3.72657      2.85972     18.16547        -0.001204      0.000879      0.000691
      0.38370      2.19402     15.30388        -0.001095     -0.001253      0.000232
      1.41992     -0.72427     18.53235        -0.001606      0.000951     -0.001030
     -0.25837      0.54597      5.26169         0.001705      0.001047      0.001750
      2.99565      0.22871      5.59943         0.001473      0.002451      0.002089
     -1.83292     -0.32441     18.22835        -0.000641      0.000752     -0.000616
     -0.06005      5.45883     15.32476         0.000100     -0.002379     -0.001459
      0.58115      2.44587     18.53470        -0.000585      0.001514     -0.000999
     -0.48611      3.87487      5.29395         0.001736      0.000079     -0.000343
      3.57415      2.36815     14.96380        -0.002532     -0.000753     -0.000818
      0.17796      1.01444      2.52752        -0.001343     -0.000359     -0.000569
      3.06324     -0.04034      1.80437         0.001340      0.000197     -0.001270
     -0.46767      4.19159      1.52223        -0.000331      0.000058     -0.000761
      2.63794      3.29521      2.82356         0.000894     -0.000178     -0.000708
 -----------------------------------------------------------------------------------
    total drift:                                0.004644      0.006074     -0.002539
```

Strain 1 reversed is ε₁ = −1%.

```
point 1
DAV:  36    -0.466904962901E+03    0.96294E-07   -0.40559E-06  3072   0.166E-02
   1 F= -.46690496E+03 E0= -.46690496E+03  d E =-.167687E-14  mag=    11.9998
  in kB      10.18536     1.34509     2.42948    -0.52286     0.32071    -1.66868
  largest force 441.5 meV/Å
point 2
DAV:   5    -0.466913550633E+03   -0.18188E-06   -0.24207E-06  2664   0.160E-02
   1 F= -.46691355E+03 E0= -.46691355E+03  d E =-.812711E-12  mag=    12.0000
  in kB       5.79701    -0.24681    -0.84210     0.34523     0.39448    -0.31002
  largest force 63.7 meV/Å
point 3
DAV:  18    -0.466911634019E+03    0.54378E-06   -0.44095E-06  3360   0.120E-02
   1 F= -.46691163E+03 E0= -.46691163E+03  d E =-.912539E-14  mag=    12.0000
  in kB       4.96584    -1.21139    -1.85915     0.28758    -0.08894     0.21620
  largest force 123.5 meV/Å
point 4
DAV:  18    -0.466915256207E+03   -0.63471E-06   -0.93946E-06  3232   0.122E-02
   1 F= -.46691526E+03 E0= -.46691526E+03  d E =-.136178E-13  mag=    12.0000
  in kB       5.87636    -0.27464    -0.96106     0.26399     0.25098    -0.08362
  largest force 8.4 meV/Å
point 5
DAV:  16    -0.466915367170E+03   -0.92798E-06   -0.33803E-06  2912   0.142E-02
   1 F= -.46691537E+03 E0= -.46691537E+03  d E =-.324346E-14  mag=    12.0000
  in kB       5.85337    -0.26276    -0.88196     0.23723     0.24197     0.06139
  largest force 18.3 meV/Å
point 6
DAV:  25    -0.466911111599E+03   -0.70090E-06   -0.52388E-06  3344   0.172E-02
   1 F= -.46691111E+03 E0= -.46691111E+03  d E =-.213666E-13  mag=    12.0000
  in kB       5.77719    -0.23157    -0.47136     0.19847     0.23100     0.37341
  largest force 67.6 meV/Å
point 7
DAV:  14    -0.466915361229E+03    0.37799E-07   -0.28491E-06  2496   0.136E-02
   1 F= -.46691536E+03 E0= -.46691536E+03  d E =-.751391E-14  mag=    12.0000
  in kB       5.78632    -0.29147    -0.77010     0.23393     0.25605     0.06967
  largest force 16.2 meV/Å
point 8
DAV:  14    -0.466915647641E+03   -0.11872E-05   -0.18024E-06  2544   0.137E-02
   1 F= -.46691565E+03 E0= -.46691565E+03  d E =-.397855E-12  mag=    12.0000
  in kB       5.78652    -0.31969    -0.82873     0.23493     0.22581     0.01371
  largest force 10.7 meV/Å
point 9
DAV:  14    -0.466915766580E+03    0.42779E-06   -0.54168E-07  2544   0.841E-03
   1 F= -.46691577E+03 E0= -.46691577E+03  d E =-.610425E-14  mag=    12.0000
  in kB       5.90361    -0.24128    -0.93219     0.24079     0.24919    -0.05475
  largest force 8.0 meV/Å
point 10
DAV:  16    -0.466912695348E+03   -0.10784E-05   -0.47610E-06  3424   0.174E-02
   1 F= -.46691270E+03 E0= -.46691270E+03  d E =-.896549E-15  mag=    12.0000
  in kB       6.08914    -0.18989    -1.40274     0.26308     0.29924    -0.22465
  largest force 40.6 meV/Å
point 11
DAV:  16    -0.466915653424E+03    0.11864E-06   -0.21809E-06  2984   0.157E-02
   1 F= -.46691565E+03 E0= -.46691565E+03  d E =-.105841E-13  mag=    12.0000
  in kB       5.88847    -0.27711    -1.03720     0.24694     0.26336    -0.08022
  largest force 9.6 meV/Å
point 12
DAV:  14    -0.466915836345E+03    0.10337E-05   -0.12912E-06  2616   0.113E-02
   1 F= -.46691584E+03 E0= -.46691584E+03  d E =-.483947E-14  mag=    12.0000
  in kB       5.85851    -0.27706    -0.99707     0.23329     0.26841    -0.05026
  largest force 8.8 meV/Å
point 13
DAV:  14    -0.466915928750E+03    0.75306E-09   -0.87185E-07  2424   0.102E-02
   1 F= -.46691593E+03 E0= -.46691593E+03  d E =-.864273E-14  mag=    12.0000
  in kB       5.85221    -0.30986    -0.96552     0.24792     0.23933    -0.08056
  largest force 7.2 meV/Å
point 14
DAV:  14    -0.466915989665E+03   -0.14731E-06   -0.13063E-06  2256   0.114E-02
   1 F= -.46691599E+03 E0= -.46691599E+03  d E =-.695050E-14  mag=    12.0000
  in kB       5.82777    -0.30659    -1.01629     0.23213     0.25597    -0.05136
  largest force 6.1 meV/Å
point 15
DAV:  14    -0.466916027133E+03   -0.17706E-06   -0.24861E-06  2256   0.138E-02
   1 F= -.46691603E+03 E0= -.46691603E+03  d E =-.735191E-14  mag=    12.0000
  in kB       5.84375    -0.31298    -1.00155     0.23421     0.21860    -0.07063
  largest force 7.3 meV/Å
point 16
DAV:  14    -0.466916078290E+03   -0.75670E-09   -0.11157E-06  2160   0.105E-02
   1 F= -.46691608E+03 E0= -.46691608E+03  d E =-.103311E-13  mag=    12.0000
  in kB       5.81203    -0.30795    -1.00776     0.23133     0.24496    -0.06542
  largest force 6.1 meV/Å
point 17
DAV:  14    -0.466916076185E+03   -0.13323E-06   -0.79383E-07  2112   0.978E-03
   1 F= -.46691608E+03 E0= -.46691608E+03  d E =-.212628E-13  mag=    12.0000
  in kB       5.82573    -0.31835    -1.02675     0.23132     0.23153    -0.06518
  largest force 16.2 meV/Å
point 18
DAV:  14    -0.466916107543E+03   -0.10555E-06   -0.95143E-07  2160   0.105E-02
   1 F= -.46691611E+03 E0= -.46691611E+03  d E =-.208777E-13  mag=    12.0000
  in kB       5.82089    -0.31121    -1.01261     0.23493     0.22079    -0.07487
  largest force 6.5 meV/Å
point 19
DAV:  14    -0.466915989244E+03   -0.28849E-07   -0.16428E-06  2280   0.107E-02
   1 F= -.46691599E+03 E0= -.46691599E+03  d E =-.240927E-13  mag=    12.0000
  in kB       5.83003    -0.30484    -1.01252     0.23250     0.25678    -0.05104
  largest force 10.2 meV/Å
point 20
DAV:  14    -0.466915990037E+03   -0.21049E-07   -0.21588E-07  1920   0.463E-03
   1 F= -.46691599E+03 E0= -.46691599E+03  d E =-.335544E-13  mag=    12.0000
  in kB       5.82625    -0.30821    -1.01573     0.23241     0.25650    -0.05152
  largest force 7.2 meV/Å
```

The last point's cell, positions and forces are:

```
  volume of cell :      794.12
      direct lattice vectors                 reciprocal lattice vectors
     6.267176900 -0.003083900 -0.038602400     0.159686074  0.025648301  0.018179620
    -1.046449100  6.503318900  0.016736600     0.000130604  0.153765700  0.008919651
    -2.038207500 -1.129212800 19.496323200     0.000316064 -0.000081217  0.051320061

 POSITION                                       TOTAL-FORCE (eV/Angst)
 -----------------------------------------------------------------------------------
      3.55873      4.83555      1.37342         0.000416     -0.000004     -0.000234
      3.97494      5.48416      2.67184         0.000834      0.000387      0.000883
      2.16457      1.25008      3.27896         0.000018     -0.000466      0.002845
      2.28495     -0.20399     11.50717        -0.000547      0.000301      0.002099
     -0.63622      1.48180     11.36720        -0.000070      0.000752     -0.000647
     -0.00980      6.27940      1.05565        -0.000058     -0.000536      0.002660
      4.00818      5.75659      8.31197        -0.000641      0.001347      0.000374
      1.32449      1.57205      8.01785         0.000926      0.000777     -0.000041
      1.92599      0.24782     12.56900        -0.000453      0.000063      0.000675
      4.23518     -0.41323      9.12059        -0.001246      0.001154      0.000579
      1.15956      1.17469      9.14845        -0.000163      0.000222     -0.001610
     -1.43772      1.39537     12.26701         0.000737     -0.000834      0.000253
      4.44021      2.03292      1.62072         0.000600     -0.000079     -0.000051
      4.85072      2.68372      2.91901         0.000702      0.000347      0.000753
      1.08066      4.83233      2.99840        -0.000663     -0.000198      0.001984
      2.09627      3.18431     11.37984         0.000006      0.000308      0.004628
     -1.41897      4.69341     11.33321        -0.001183      0.000169      0.003500
      1.05754      2.69751      1.34509         0.000093     -0.000147      0.001329
      3.92088      2.80683      9.06742        -0.000024      0.000748      0.000065
      0.60603      4.88439      8.04013         0.001098      0.002180      0.000258
      1.77126      3.47918     12.50783        -0.003469     -0.001001     -0.002899
      4.64148      2.45467      8.16315        -0.000328      0.001219      0.000850
      0.63525      4.36405      9.12968        -0.000039      0.000798     -0.000572
     -1.24124      4.42657     12.49881         0.000735     -0.000323     -0.001783
      3.05426      5.59389     14.90027        -0.002361     -0.002879     -0.000875
      2.68648      3.53906      5.65338         0.002549      0.002438     -0.001272
      3.70057      2.90814     18.12695         0.000036     -0.001696      0.000330
      0.38058      2.11615     15.33776        -0.002025     -0.003064     -0.000311
      1.45340     -0.71644     18.52949        -0.000147     -0.002416     -0.001152
     -0.28647      0.56889      5.26228         0.002720      0.002309     -0.000714
      2.89920      0.22592      5.62380         0.001963      0.005688     -0.002268
     -1.73224     -0.27632     18.18427        -0.000861     -0.001594     -0.003624
     -0.05471      5.38345     15.34622        -0.002166     -0.003247      0.000327
      0.61155      2.44879     18.54350         0.001834     -0.003751     -0.001427
     -0.49286      3.89985      5.29478         0.003003      0.004246     -0.004967
      3.50534      2.33912     14.92847        -0.001857     -0.003094     -0.000092
      0.17114      1.02276      2.53010        -0.000598     -0.000301      0.000755
      3.02322     -0.00365      1.79215         0.000999      0.000082     -0.000558
     -0.44293      4.21519      1.49795        -0.001212     -0.000157     -0.000563
      2.58745      3.31771      2.83968         0.000843      0.000252      0.000512
 -----------------------------------------------------------------------------------
    total drift:                               -0.001418     -0.005140     -0.002955
```

Strain 2 is ε₂ = 1%.

```
point 1
DAV:  31    -0.466912467619E+03    0.12784E-05   -0.11556E-05  3904   0.191E-02
   1 F= -.46691247E+03 E0= -.46691247E+03  d E =-.363542E-12  mag=    11.9999
  in kB      -4.04960    -9.95531    -4.98410     0.59289     0.01916     0.17939
  largest force 171.6 meV/Å
point 2
DAV:  18    -0.466919631676E+03   -0.92441E-06   -0.16884E-06  2640   0.122E-02
   1 F= -.46691963E+03 E0= -.46691963E+03  d E =-.297264E-15  mag=    12.0000
  in kB      -2.43829    -6.67631    -2.07242     0.61084     0.00586    -0.10254
  largest force 26.9 meV/Å
point 3
DAV:  19    -0.466918610744E+03   -0.10174E-05   -0.78756E-06  3856   0.187E-02
   1 F= -.46691861E+03 E0= -.46691861E+03  d E =-.401908E-14  mag=    12.0000
  in kB      -2.12144    -6.39150    -1.20769     0.44480    -0.10673    -0.08143
  largest force 54.4 meV/Å
point 4
DAV:  13    -0.466919797411E+03   -0.17297E-05   -0.14915E-05  4080   0.173E-02
   1 F= -.46691980E+03 E0= -.46691980E+03  d E =-.188440E-14  mag=    12.0000
  in kB      -2.48653    -6.74828    -1.81351     0.56298     0.00915    -0.06930
  largest force 10.1 meV/Å
point 5
DAV:  14    -0.466920034226E+03    0.19794E-07   -0.36427E-06  3152   0.141E-02
   1 F= -.46692003E+03 E0= -.46692003E+03  d E =-.249987E-13  mag=    12.0000
  in kB      -2.49732    -6.93927    -1.88849     0.49525    -0.02254    -0.05057
  largest force 22.8 meV/Å
point 6
DAV:  14    -0.466920175741E+03   -0.13866E-06   -0.12584E-06  2408   0.121E-02
   1 F= -.46692018E+03 E0= -.46692018E+03  d E =-.418699E-11  mag=    12.0000
  in kB      -2.51991    -6.88819    -2.01445     0.54032    -0.02725    -0.06327
  largest force 22.2 meV/Å
point 7
DAV:  17    -0.466919774446E+03   -0.10477E-06   -0.37848E-06  2768   0.149E-02
   1 F= -.46691977E+03 E0= -.46691977E+03  d E =-.119306E-12  mag=    12.0000
  in kB      -2.36186    -6.70757    -2.13407     0.62853     0.03697    -0.15690
  largest force 38.6 meV/Å
point 8
DAV:  14    -0.466920167419E+03   -0.81069E-07   -0.15715E-06  2624   0.103E-02
   1 F= -.46692017E+03 E0= -.46692017E+03  d E =-.161886E-15  mag=    12.0000
  in kB      -2.49174    -6.88373    -1.95533     0.53964    -0.01934    -0.06979
  largest force 38.8 meV/Å
point 9
DAV:  14    -0.466920049424E+03    0.17681E-07   -0.58038E-07  2256   0.789E-03
   1 F= -.46692005E+03 E0= -.46692005E+03  d E =-.326232E-14  mag=    12.0000
  in kB      -2.44216    -6.85477    -1.91158     0.54353    -0.01085    -0.07818
  largest force 15.9 meV/Å
point 10
DAV:  14    -0.466920142830E+03    0.43249E-06   -0.95022E-07  2176   0.853E-03
   1 F= -.46692014E+03 E0= -.46692014E+03  d E =-.101405E-13  mag=    12.0000
  in kB      -2.46165    -6.85871    -1.95592     0.54550    -0.01287    -0.07659
  largest force 8.0 meV/Å
point 11
DAV:  14    -0.466920157824E+03   -0.29755E-07   -0.10820E-06  2160   0.111E-02
   1 F= -.46692016E+03 E0= -.46692016E+03  d E =-.946549E-14  mag=    12.0000
  in kB      -2.43377    -6.87128    -1.96716     0.54300    -0.01191    -0.08804
  largest force 5.1 meV/Å
point 12
DAV:  14    -0.466919967731E+03   -0.27218E-06   -0.12501E-06  2440   0.133E-02
   1 F= -.46691997E+03 E0= -.46691997E+03  d E =-.439322E-14  mag=    12.0000
  in kB      -2.37788    -6.89440    -2.01330     0.54640    -0.00785    -0.10972
  largest force 19.4 meV/Å
point 13
DAV:  14    -0.466920197585E+03   -0.69402E-07   -0.92286E-07  2320   0.101E-02
   1 F= -.46692020E+03 E0= -.46692020E+03  d E =-.128746E-13  mag=    12.0000
  in kB      -2.44076    -6.87497    -2.00821     0.55355    -0.01608    -0.09541
  largest force 4.0 meV/Å
point 14
DAV:  14    -0.466920198196E+03   -0.15621E-07   -0.17649E-07  1920   0.487E-03
   1 F= -.46692020E+03 E0= -.46692020E+03  d E =-.168232E-13  mag=    12.0000
  in kB      -2.44272    -6.87607    -2.01126     0.55369    -0.01709    -0.09475
  largest force 4.8 meV/Å
```

The last point's cell, positions and forces are:

```
  volume of cell :      810.16
      direct lattice vectors                 reciprocal lattice vectors
     6.330481700 -0.003114700 -0.038602400     0.158089213  0.025394358  0.018179620
    -1.057019300  6.568352100  0.016736600     0.000129297  0.152243267  0.008919650
    -2.058795500 -1.140504900 19.496323200     0.000312903 -0.000080413  0.051320061

 POSITION                                       TOTAL-FORCE (eV/Angst)
 -----------------------------------------------------------------------------------
      3.59465      4.86350      1.37583         0.000290     -0.000145     -0.000170
      4.00979      5.52798      2.66763        -0.000207      0.000960     -0.000219
      2.17558      1.25151      3.25974         0.000571      0.000470     -0.004484
      2.31079     -0.19569     11.50890         0.000285     -0.000875     -0.000318
     -0.64228      1.50616     11.38242        -0.000257     -0.000492      0.002607
     -0.01283      6.32331      1.07985        -0.000250      0.000376      0.001693
      4.06277      5.81410      8.30999        -0.000261      0.000039      0.000007
      1.34706      1.59784      8.00520         0.000402     -0.001318      0.002244
      1.95487      0.26602     12.56748        -0.000010      0.000282      0.000092
      4.28930     -0.41992      9.10710        -0.000093      0.001236      0.001147
      1.16857      1.20374      9.13499        -0.000085      0.001249     -0.001406
     -1.45818      1.42626     12.26987         0.000509      0.000149     -0.003252
      4.47674      2.03360      1.62815        -0.000340      0.000035     -0.000784
      4.88529      2.70204      2.91907        -0.001210     -0.000694     -0.000589
      1.10934      4.85486      2.99495         0.000086      0.000125     -0.002344
      2.12732      3.23016     11.37034        -0.000763     -0.000162      0.000660
     -1.42375      4.73609     11.34236        -0.000626      0.000995      0.002191
      1.03632      2.72102      1.35302         0.001056      0.000082      0.001533
      3.97772      2.83237      9.05296         0.000528      0.000118     -0.000253
      0.61876      4.95580      8.02486        -0.000954     -0.000236      0.001684
      1.82783      3.53035     12.50391         0.001198     -0.000305      0.000300
      4.70105      2.48170      8.15028         0.000219      0.000757      0.000822
      0.64660      4.42701      9.11047         0.000795     -0.000561     -0.000872
     -1.24543      4.47356     12.50885        -0.000244      0.000519     -0.001984
      3.08746      5.66977     14.93466         0.002228     -0.000948     -0.000248
      2.71438      3.56431      5.63007         0.000272     -0.001439     -0.000668
      3.72106      2.91688     18.15602        -0.000318      0.000239      0.002518
      0.38714      2.18319     15.32505         0.001592     -0.001104     -0.001201
      1.43659     -0.73289     18.54445         0.000323      0.001325      0.000807
     -0.27812      0.56189      5.24673        -0.000017      0.000784     -0.002210
      2.94179      0.22321      5.59928        -0.001297     -0.000283      0.004657
     -1.78243     -0.30158     18.21618        -0.000544     -0.000548     -0.000539
     -0.05238      5.47952     15.34521        -0.002151      0.000980     -0.000621
      0.60264      2.46566     18.54513        -0.000699     -0.002332      0.000634
     -0.50136      3.92694      5.28622         0.002027      0.000698     -0.001190
      3.54540      2.38350     14.95863        -0.002047      0.000212     -0.001359
      0.16956      1.03921      2.51497        -0.000077     -0.000450      0.001323
      3.04270     -0.03927      1.81153        -0.000175      0.001639     -0.001080
     -0.45713      4.25474      1.51828        -0.000422     -0.001308     -0.000724
      2.60898      3.32407      2.82284         0.000666     -0.000069      0.001595
 -----------------------------------------------------------------------------------
    total drift:                               -0.000179      0.003814      0.000530
```

Strain 2 reversed is ε₂ = −1%.

```
point 1
DAV:  34    -0.466910774172E+03    0.13336E-05   -0.93528E-06  3672   0.181E-02
   1 F= -.46691077E+03 E0= -.46691077E+03  d E =-.170891E-13  mag=    11.9998
  in kB       1.32097     7.77945     2.09886    -0.59497    -0.04600    -0.26005
  largest force 171.1 meV/Å
point 2
DAV:  13    -0.466918878177E+03   -0.16166E-05   -0.10747E-05  3912   0.168E-02
   1 F= -.46691888E+03 E0= -.46691888E+03  d E =-.598697E-11  mag=    12.0000
  in kB      -0.32243     4.51111    -0.64743    -0.41553    -0.02120    -0.01025
  largest force 24.3 meV/Å
point 3
DAV:  11    -0.466918923268E+03   -0.18169E-05   -0.14498E-05  3976   0.151E-02
   1 F= -.46691892E+03 E0= -.46691892E+03  d E =-.229236E-11  mag=    12.0000
  in kB      -0.49524     4.27732    -1.26188    -0.39700     0.03097     0.13902
  largest force 20.6 meV/Å
point 4
DAV:  24    -0.466878969147E+03   -0.34944E-06   -0.83063E-06  3528   0.171E-02
   1 F= -.46687897E+03 E0= -.46687897E+03  d E =-.122810E-16  mag=    11.9999
  in kB      -1.62834     2.61290    -5.39305    -0.30584     0.41859     1.10890
  largest force 215.0 meV/Å
point 5
DAV:  19    -0.466917488992E+03   -0.19143E-05   -0.16599E-05  4912   0.178E-02
   1 F= -.46691749E+03 E0= -.46691749E+03  d E =-.181325E-13  mag=    12.0000
  in kB      -0.59559     4.10109    -1.79823    -0.40425     0.10138     0.24809
  largest force 36.6 meV/Å
point 6
DAV:  15    -0.466918727568E+03    0.80930E-06   -0.37867E-06  2984   0.139E-02
   1 F= -.46691873E+03 E0= -.46691873E+03  d E =-.987677E-11  mag=    12.0000
  in kB      -0.48099     4.32444    -1.35038    -0.41077     0.06887     0.15532
  largest force 12.3 meV/Å
point 7
DAV:  14    -0.466918911677E+03    0.13991E-06   -0.16399E-06  2536   0.131E-02
   1 F= -.46691891E+03 E0= -.46691891E+03  d E =-.112696E-11  mag=    12.0000
  in kB      -0.48170     4.34630    -1.21874    -0.40731     0.05341     0.13991
  largest force 9.0 meV/Å
point 8
DAV:  14    -0.466919006187E+03   -0.21966E-07   -0.78159E-07  2400   0.885E-03
   1 F= -.46691901E+03 E0= -.46691901E+03  d E =-.536946E-12  mag=    12.0000
  in kB      -0.39735     4.45297    -1.17311    -0.41732     0.05674     0.10956
  largest force 11.8 meV/Å
point 9
DAV:  14    -0.466919098774E+03   -0.74087E-07   -0.79489E-07  2376   0.973E-03
   1 F= -.46691910E+03 E0= -.46691910E+03  d E =-.369157E-12  mag=    12.0000
  in kB      -0.39020     4.47457    -1.13330    -0.42499     0.06470     0.12105
  largest force 9.7 meV/Å
point 10
DAV:  14    -0.466919119203E+03    0.16987E-05   -0.32129E-06  2784   0.131E-02
   1 F= -.46691912E+03 E0= -.46691912E+03  d E =-.420779E-12  mag=    12.0000
  in kB      -0.37366     4.48862    -1.06519    -0.43981     0.06436     0.12311
  largest force 8.4 meV/Å
point 11
DAV:  14    -0.466919122135E+03    0.13257E-05   -0.86330E-06  3832   0.152E-02
   1 F= -.46691912E+03 E0= -.46691912E+03  d E =-.268009E-11  mag=    12.0000
  in kB      -0.36600     4.37697    -1.05916    -0.43129    -0.02235     0.06796
  largest force 14.2 meV/Å
point 12
DAV:  14    -0.466919249998E+03   -0.42273E-08   -0.13579E-06  2424   0.111E-02
   1 F= -.46691925E+03 E0= -.46691925E+03  d E =-.524953E-11  mag=    12.0000
  in kB      -0.41958     4.44127    -1.07564    -0.42696     0.05385     0.10555
  largest force 21.9 meV/Å
point 13
DAV:  14    -0.466919274856E+03   -0.81713E-07   -0.15148E-06  2512   0.121E-02
   1 F= -.46691927E+03 E0= -.46691927E+03  d E =-.338995E-11  mag=    12.0000
  in kB      -0.31007     4.44330    -1.04927    -0.42363     0.04184     0.03974
  largest force 23.6 meV/Å
point 14
DAV:  14    -0.466919297146E+03   -0.90786E-07   -0.17975E-06  2424   0.126E-02
   1 F= -.46691930E+03 E0= -.46691930E+03  d E =-.112781E-10  mag=    12.0000
  in kB      -0.37217     4.42178    -1.02354    -0.42989    -0.01628     0.09928
  largest force 26.1 meV/Å
point 15
DAV:  16    -0.466919339396E+03    0.70877E-06   -0.36377E-06  2736   0.139E-02
   1 F= -.46691934E+03 E0= -.46691934E+03  d E =-.125309E-10  mag=    12.0000
  in kB      -0.36490     4.41401    -1.10120    -0.43668     0.05571     0.02504
  largest force 10.3 meV/Å
point 16
DAV:  17    -0.466917795857E+03   -0.34008E-07   -0.79204E-06  3832   0.151E-02
   1 F= -.46691780E+03 E0= -.46691780E+03  d E =-.854869E-11  mag=    12.0000
  in kB      -0.36726     4.36109    -1.29616    -0.48830     0.17079    -0.13318
  largest force 24.1 meV/Å
point 17
DAV:  21    -0.466919263882E+03    0.52849E-06   -0.57357E-06  2976   0.118E-02
   1 F= -.46691926E+03 E0= -.46691926E+03  d E =-.432901E-11  mag=    12.0000
  in kB      -0.35951     4.39167    -1.14655    -0.44980     0.08953    -0.00940
  largest force 9.9 meV/Å
point 18
DAV:  14    -0.466919343935E+03    0.39301E-07   -0.10205E-06  2280   0.106E-02
   1 F= -.46691934E+03 E0= -.46691934E+03  d E =-.303539E-11  mag=    12.0000
  in kB      -0.34256     4.40977    -1.14051    -0.43570     0.07578    -0.00017
  largest force 10.4 meV/Å
point 19
DAV:  14    -0.466919264844E+03    0.73869E-07   -0.59889E-06  3376   0.152E-02
   1 F= -.46691926E+03 E0= -.46691926E+03  d E =-.225566E-11  mag=    12.0000
  in kB      -0.35362     4.39933    -1.14431    -0.45042     0.08716    -0.00560
  largest force 11.3 meV/Å
point 20
DAV:  14    -0.466919265082E+03   -0.21206E-07   -0.18669E-07  1920   0.421E-03
   1 F= -.46691927E+03 E0= -.46691927E+03  d E =-.173439E-11  mag=    12.0000
  in kB      -0.35268     4.39959    -1.14539    -0.45039     0.08725    -0.00572
  largest force 10.2 meV/Å
```

The last point's cell, positions and forces are:

```
  volume of cell :      794.12
      direct lattice vectors                 reciprocal lattice vectors
     6.330481700 -0.003053100 -0.038602400     0.158089214  0.025907375  0.018179620
    -1.057019300  6.438285700  0.016736600     0.000129299  0.155318890  0.008919651
    -2.058795500 -1.117920700 19.496323200     0.000312903 -0.000082037  0.051320061

 POSITION                                       TOTAL-FORCE (eV/Angst)
 -----------------------------------------------------------------------------------
      3.59808      4.78510      1.36616         0.000216      0.002080      0.000377
      4.00580      5.42271      2.67230        -0.001134     -0.000518     -0.000704
      2.18501      1.22662      3.28176        -0.001383     -0.000949      0.001740
      2.33075     -0.17127     11.49502         0.000740     -0.000147     -0.002116
     -0.62653      1.48589     11.37836        -0.001096     -0.000078     -0.000280
     -0.00772      6.19611      1.06131        -0.000720      0.000959     -0.001259
      4.07158      5.68898      8.31259         0.000355     -0.000380      0.000803
      1.33967      1.57710      8.01551         0.001210      0.000728     -0.004554
      1.97349      0.27029     12.56163        -0.002678     -0.000191      0.003265
      4.28622     -0.43117      9.10394        -0.001496      0.002130      0.001428
      1.16392      1.17415      9.14246        -0.000728     -0.000742      0.003510
     -1.43527      1.39783     12.27158         0.000016      0.000077      0.001154
      4.49498      1.98879      1.62554         0.001508     -0.000257      0.001064
      4.89645      2.62906      2.93145         0.000752     -0.001396     -0.000574
      1.09215      4.76841      3.00492        -0.001821     -0.000094      0.002052
      2.14095      3.17078     11.38144        -0.000019      0.002113      0.007452
     -1.43043      4.69050     11.31424         0.000056      0.001030      0.000221
      1.06841      2.65475      1.34527        -0.000644     -0.000060     -0.001262
      3.96588      2.76344      9.07696        -0.001353      0.000815      0.001654
      0.62108      4.83937      8.04386         0.000282      0.001916     -0.004937
      1.79341      3.47189     12.50121        -0.003718     -0.003181     -0.008340
      4.69313      2.43023      8.17091         0.002119     -0.000399     -0.001594
      0.63526      4.33287      9.14012         0.000667     -0.000330      0.004704
     -1.25403      4.44041     12.48362        -0.001660     -0.000997      0.001328
      3.05644      5.53346     14.91813        -0.000554     -0.000936      0.000457
      2.74762      3.51047      5.64922         0.003020      0.000906      0.000506
      3.69908      2.84083     18.13899        -0.001835      0.002335     -0.001518
      0.34931      2.12464     15.31020        -0.000329     -0.000363     -0.000088
      1.43137     -0.71022     18.51535        -0.001474      0.002646     -0.000718
     -0.26016      0.54113      5.27890         0.002069     -0.001706      0.001261
      2.96038      0.22932      5.62316        -0.003727     -0.000335     -0.001698
     -1.78842     -0.30629     18.19986         0.002460     -0.006214     -0.001225
     -0.08759      5.35743     15.32336         0.008406      0.001850     -0.002188
      0.58208      2.43006     18.52791         0.000360     -0.006695      0.001994
     -0.46659      3.83476      5.30733        -0.005968      0.004894     -0.002713
      3.50512      2.30922     14.93567         0.009200      0.001992      0.003831
      0.18205      0.99066      2.54413         0.000904      0.000035     -0.000987
      3.04487     -0.01197      1.78521        -0.001523      0.000511      0.000084
     -0.45257      4.14443      1.50439         0.002389     -0.000966      0.000601
      2.61895      3.28210      2.83948        -0.002869     -0.000083     -0.002733
 -----------------------------------------------------------------------------------
    total drift:                                0.003961     -0.002307      0.003013
```

Strain 3 is ε₃ = 1%.

```
point 1
DAV:  37    -0.466892613409E+03    0.15178E-05   -0.46434E-06  3152   0.168E-02
   1 F= -.46689261E+03 E0= -.46689261E+03  d E =-.759964E-11  mag=    12.0000
  in kB      -5.15044    -4.87243   -17.67498     0.82864     0.06110     2.01709
  largest force 831.5 meV/Å
point 2
DAV:  23    -0.466928437098E+03    0.50782E-06   -0.15042E-05  3992   0.183E-02
   1 F= -.46692844E+03 E0= -.46692844E+03  d E =-.602956E-14  mag=    12.0000
  in kB      -1.89313    -1.88021    -3.72025     0.12265    -0.13394     0.16342
  largest force 64.0 meV/Å
point 3
DAV:  16    -0.466928643315E+03   -0.12418E-06   -0.32839E-06  3184   0.121E-02
   1 F= -.46692864E+03 E0= -.46692864E+03  d E =-.395517E-11  mag=    12.0000
  in kB      -2.02537    -1.76254    -2.82822     0.14587     0.06697    -0.07179
  largest force 32.2 meV/Å
point 4
DAV:  11    -0.466929184922E+03    0.84767E-06   -0.17247E-05  4576   0.221E-02
   1 F= -.46692918E+03 E0= -.46692918E+03  d E =-.808421E-13  mag=    12.0000
  in kB      -1.93813    -1.83418    -2.78615     0.07725     0.03158    -0.10141
  largest force 27.7 meV/Å
point 5
DAV:  14    -0.466928212864E+03    0.10647E-05   -0.30160E-06  3168   0.150E-02
   1 F= -.46692821E+03 E0= -.46692821E+03  d E =-.167675E-13  mag=    12.0000
  in kB      -2.10339    -1.92987    -3.07036     0.03260     0.01242     0.08486
  largest force 45.1 meV/Å
point 6
DAV:  14    -0.466929335535E+03    0.30634E-06   -0.13512E-06  2784   0.123E-02
   1 F= -.46692934E+03 E0= -.46692934E+03  d E =-.152737E-12  mag=    12.0000
  in kB      -2.06153    -1.88953    -3.15199     0.10452     0.01875     0.03290
  largest force 11.9 meV/Å
point 7
DAV:  15    -0.466929437428E+03    0.20940E-06   -0.12055E-05  4440   0.200E-02
   1 F= -.46692944E+03 E0= -.46692944E+03  d E =-.362074E-12  mag=    12.0000
  in kB      -2.11099    -1.93576    -3.45416     0.12224    -0.06608     0.10710
  largest force 28.6 meV/Å
point 8
DAV:  16    -0.466929246699E+03    0.13437E-05   -0.25153E-06  3096   0.140E-02
   1 F= -.46692925E+03 E0= -.46692925E+03  d E =-.172147E-11  mag=    12.0000
  in kB      -2.08632    -1.94109    -3.42400     0.11801    -0.15310     0.05828
  largest force 32.1 meV/Å
point 9
DAV:  15    -0.466929548313E+03    0.50946E-06   -0.13487E-05  3816   0.176E-02
   1 F= -.46692955E+03 E0= -.46692955E+03  d E =-.816362E-12  mag=    12.0000
  in kB      -2.04058    -1.90174    -3.14697     0.10743    -0.09899    -0.00125
  largest force 10.4 meV/Å
point 10
DAV:  14    -0.466929423647E+03   -0.64982E-07   -0.14111E-06  2440   0.118E-02
   1 F= -.46692942E+03 E0= -.46692942E+03  d E =-.161566E-11  mag=    12.0000
  in kB      -1.87989    -1.79510    -2.36248     0.07136    -0.09861    -0.23679
  largest force 68.5 meV/Å
point 11
DAV:  15    -0.466929601516E+03    0.15247E-05   -0.77532E-07  2328   0.112E-02
   1 F= -.46692960E+03 E0= -.46692960E+03  d E =-.149145E-11  mag=    12.0000
  in kB      -2.00131    -1.87677    -3.02784     0.10095    -0.09296    -0.03163
  largest force 25.8 meV/Å
point 12
DAV:  14    -0.466929568508E+03   -0.12396E-06   -0.81055E-07  2232   0.106E-02
   1 F= -.46692957E+03 E0= -.46692957E+03  d E =-.129682E-11  mag=    12.0000
  in kB      -1.96060    -1.87281    -2.79341     0.08827    -0.07430    -0.10012
  largest force 38.7 meV/Å
point 13
DAV:  14    -0.466929556609E+03   -0.17248E-06   -0.19165E-06  2632   0.128E-02
   1 F= -.46692956E+03 E0= -.46692956E+03  d E =-.518373E-11  mag=    12.0000
  in kB      -1.99811    -1.90157    -3.03219     0.10594    -0.12354    -0.07365
  largest force 34.2 meV/Å
point 14
DAV:  14    -0.466929602174E+03   -0.12958E-05   -0.17588E-05  4712   0.175E-02
   1 F= -.46692960E+03 E0= -.46692960E+03  d E =-.843906E-12  mag=    12.0000
  in kB      -2.03059    -1.89440    -3.13574     0.09795    -0.07176     0.02290
  largest force 11.0 meV/Å
point 15
DAV:  14    -0.466929568772E+03   -0.11606E-06   -0.15540E-06  2496   0.125E-02
   1 F= -.46692957E+03 E0= -.46692957E+03  d E =-.114290E-11  mag=    12.0000
  in kB      -2.04293    -1.90698    -3.22696     0.11154    -0.05916     0.01807
  largest force 32.3 meV/Å
point 16
DAV:  14    -0.466929579518E+03   -0.19732E-07   -0.44729E-06  2584   0.137E-02
   1 F= -.46692958E+03 E0= -.46692958E+03  d E =-.149765E-11  mag=    12.0000
  in kB      -2.02929    -1.89053    -3.06972     0.10294    -0.11574    -0.00032
  largest force 8.9 meV/Å
point 17
DAV:  14    -0.466929597724E+03    0.14415E-06   -0.35887E-06  2824   0.123E-02
   1 F= -.46692960E+03 E0= -.46692960E+03  d E =-.796472E-12  mag=    12.0000
  in kB      -2.00686    -1.85968    -2.98591     0.08492    -0.05487    -0.01751
  largest force 14.1 meV/Å
point 18
DAV:  14    -0.466929698628E+03   -0.84281E-07   -0.13593E-06  2208   0.112E-02
   1 F= -.46692970E+03 E0= -.46692970E+03  d E =-.139319E-11  mag=    12.0000
  in kB      -2.01315    -1.89479    -3.01473     0.09226    -0.07022    -0.02801
  largest force 6.7 meV/Å
point 19
DAV:  14    -0.466929699575E+03   -0.24364E-07   -0.22422E-07  1920   0.508E-03
   1 F= -.46692970E+03 E0= -.46692970E+03  d E =-.140752E-11  mag=    12.0000
  in kB      -2.01537    -1.89726    -3.01915     0.09249    -0.07270    -0.02789
  largest force 6.0 meV/Å
```

The last point's cell, positions and forces are:

```
  volume of cell :      810.16
      direct lattice vectors                 reciprocal lattice vectors
     6.330481700 -0.003083900 -0.038988400     0.158089214  0.025648302  0.017999624
    -1.057019300  6.503318900  0.016904000     0.000129298  0.153765700  0.008831337
    -2.058795500 -1.129212800 19.691286400     0.000312903 -0.000081217  0.050811941

 POSITION                                       TOTAL-FORCE (eV/Angst)
 -----------------------------------------------------------------------------------
      3.58653      4.81642      1.38593         0.000064     -0.000544      0.000490
      3.99787      5.46805      2.68486         0.000175     -0.000621     -0.000926
      2.17003      1.23073      3.28672         0.000648     -0.000861      0.002083
      2.30829     -0.16797     11.63435         0.001264     -0.002140     -0.005276
     -0.64238      1.50797     11.51288         0.002959      0.001083     -0.004798
     -0.02058      6.25205      1.08483         0.000890     -0.000621      0.002047
      4.04872      5.76831      8.36621        -0.003141      0.000335      0.000938
      1.34322      1.56434      8.08369         0.001582      0.002255     -0.002563
      1.96342      0.26205     12.70975        -0.000976      0.000712      0.003995
      4.30401     -0.41734      9.19801         0.003389     -0.001219      0.001198
      1.15399      1.18763      9.21746        -0.001115     -0.001188      0.004812
     -1.43092      1.42508     12.42454        -0.002619     -0.000678      0.002058
      4.47532      2.00317      1.64084         0.000729      0.000535      0.001963
      4.88083      2.65856      2.93884        -0.000363     -0.001172      0.002384
      1.09038      4.80371      3.01389         0.000455      0.000394      0.002162
      2.13613      3.22055     11.48846         0.000727     -0.001833     -0.005719
     -1.38348      4.68929     11.46560         0.001229     -0.001746     -0.000329
      1.04293      2.67941      1.36455        -0.000235      0.000147      0.000723
      3.97172      2.81739      9.13078        -0.001584      0.000504      0.003668
      0.62963      4.88400      8.09049        -0.000630      0.002456     -0.002753
      1.88002      3.50421     12.63660        -0.000464      0.001239      0.005195
      4.68362      2.47064      8.21755         0.001970     -0.001027     -0.001081
      0.65096      4.38045      9.18818        -0.000578     -0.001919      0.003042
     -1.25438      4.47732     12.64878        -0.001199      0.000342      0.000204
      3.09628      5.61819     15.11463        -0.001974      0.000560     -0.000524
      2.71724      3.53319      5.65973         0.000741     -0.001848     -0.000096
      3.70398      2.86320     18.35242         0.001933      0.002813     -0.000393
      0.39806      2.17776     15.50217        -0.001349     -0.000129     -0.000694
      1.42401     -0.73461     18.73390         0.002716      0.002000      0.000301
     -0.28151      0.55368      5.28361        -0.000211     -0.001947     -0.002554
      2.93600      0.22694      5.63562         0.000900     -0.002981     -0.002555
     -1.79290     -0.32217     18.41095        -0.002249     -0.000559      0.000564
     -0.04530      5.43988     15.51934        -0.001144      0.003118     -0.000347
      0.58672      2.43471     18.73962        -0.002143      0.001106     -0.001736
     -0.49746      3.88334      5.31505         0.001417     -0.001483      0.000154
      3.55497      2.36260     15.13396        -0.001862      0.002673      0.001569
      0.16528      1.00736      2.54463        -0.000024      0.000482     -0.001289
      3.03365     -0.03365      1.81341         0.000053      0.000359     -0.001944
     -0.46430      4.19111      1.52491         0.000298      0.000876     -0.002168
      2.60357      3.29510      2.84654        -0.000276      0.000528     -0.001807
 -----------------------------------------------------------------------------------
    total drift:                               -0.001871     -0.004683      0.001444
```

Strain 3 reversed is ε₃ = −1%.

```
point 1
DAV:  31    -0.466890930163E+03    0.12134E-05   -0.18746E-05  5064   0.208E-02
   1 F= -.46689093E+03 E0= -.46689093E+03  d E =-.952713E-13  mag=    12.0001
  in kB       2.46766     2.16311    15.78942    -0.84432    -0.05185    -2.17959
  largest force 905.9 meV/Å
point 2
DAV:  19    -0.466928202082E+03    0.16410E-05   -0.11378E-05  4104   0.177E-02
   1 F= -.46692820E+03 E0= -.46692820E+03  d E =-.255020E-13  mag=    12.0000
  in kB      -0.63852    -0.69469     2.02997    -0.17161     0.09760    -0.30113
  largest force 123.9 meV/Å
point 3
DAV:  11    -0.466928916616E+03   -0.15574E-05   -0.10881E-05  4008   0.153E-02
   1 F= -.46692892E+03 E0= -.46692892E+03  d E =-.112204E-12  mag=    12.0000
  in kB      -0.76496    -0.87712     0.40469    -0.09052     0.00269     0.02234
  largest force 41.7 meV/Å
point 4
DAV:  19    -0.466926825337E+03   -0.47366E-06   -0.43655E-06  3264   0.170E-02
   1 F= -.46692683E+03 E0= -.46692683E+03  d E =-.447406E-14  mag=    12.0000
  in kB      -1.36052    -1.05768    -2.04124     0.07799     0.19219     0.70718
  largest force 190.2 meV/Å
point 5
DAV:  14    -0.466929043213E+03    0.60147E-06   -0.72472E-06  3688   0.158E-02
   1 F= -.46692904E+03 E0= -.46692904E+03  d E =-.102095E-14  mag=    12.0000
  in kB      -0.91120    -0.98193     0.31439    -0.07679     0.05832     0.07355
  largest force 46.2 meV/Å
point 6
DAV:  14    -0.466928723750E+03    0.27292E-07   -0.16121E-06  2584   0.121E-02
   1 F= -.46692872E+03 E0= -.46692872E+03  d E =-.197538E-13  mag=    12.0000
  in kB      -0.82830    -0.83693     0.24839    -0.05731     0.08903     0.08886
  largest force 30.6 meV/Å
point 7
DAV:  14    -0.466929095180E+03   -0.47559E-07   -0.14256E-06  2464   0.108E-02
   1 F= -.46692910E+03 E0= -.46692910E+03  d E =-.751819E-12  mag=    12.0000
  in kB      -0.79487    -0.84747     0.50421    -0.08182     0.05120     0.02657
  largest force 10.0 meV/Å
point 8
DAV:  14    -0.466929260235E+03    0.31912E-07   -0.80078E-07  2496   0.100E-02
   1 F= -.46692926E+03 E0= -.46692926E+03  d E =-.213611E-11  mag=    12.0000
  in kB      -0.81428    -0.84080     0.45425    -0.07133     0.05692     0.05203
  largest force 13.7 meV/Å
point 9
DAV:  14    -0.466929538375E+03    0.65687E-07   -0.62075E-07  2400   0.837E-03
   1 F= -.46692954E+03 E0= -.46692954E+03  d E =-.272045E-11  mag=    12.0000
  in kB      -0.81595    -0.80830     0.32145    -0.06214     0.06212     0.10207
  largest force 26.9 meV/Å
point 10
DAV:  14    -0.466929866690E+03    0.75236E-06   -0.10836E-06  2536   0.900E-03
   1 F= -.46692987E+03 E0= -.46692987E+03  d E =-.399590E-11  mag=    12.0000
  in kB      -0.81948    -0.79754     0.25398    -0.06666     0.04741     0.09113
  largest force 29.1 meV/Å
point 11
DAV:  14    -0.466930227445E+03    0.82389E-07   -0.68550E-07  2448   0.851E-03
   1 F= -.46693023E+03 E0= -.46693023E+03  d E =-.544121E-11  mag=    12.0000
  in kB      -0.79758    -0.82281     0.17444    -0.06147     0.04695     0.03100
  largest force 30.9 meV/Å
point 12
DAV:  14    -0.466930645389E+03    0.17383E-05   -0.74783E-06  3808   0.145E-02
   1 F= -.46693065E+03 E0= -.46693065E+03  d E =-.602886E-11  mag=    12.0000
  in kB      -0.90618    -0.91838    -0.42924    -0.04878     0.00906     0.07971
  largest force 60.4 meV/Å
point 13
DAV:  16    -0.466930578408E+03    0.27812E-06   -0.19224E-06  2752   0.138E-02
   1 F= -.46693058E+03 E0= -.46693058E+03  d E =-.877140E-12  mag=    12.0000
  in kB      -1.11043    -1.05934    -1.31431     0.00389    -0.04307     0.17288
  largest force 139.5 meV/Å
point 14
DAV:  14    -0.466930962041E+03    0.66066E-06   -0.68446E-06  3160   0.165E-02
   1 F= -.46693096E+03 E0= -.46693096E+03  d E =-.376914E-12  mag=    12.0000
  in kB      -0.74825    -0.85644     0.34161    -0.10105    -0.04978    -0.10728
  largest force 93.5 meV/Å
point 15
DAV:  14    -0.466931222614E+03    0.24029E-07   -0.23068E-06  2752   0.135E-02
   1 F= -.46693122E+03 E0= -.46693122E+03  d E =-.119829E-11  mag=    12.0000
  in kB      -0.87707    -0.88116    -0.18055    -0.08952    -0.01102     0.07287
  largest force 16.6 meV/Å
point 16
DAV:  14    -0.466931394324E+03   -0.20684E-06   -0.32853E-06  2608   0.109E-02
   1 F= -.46693139E+03 E0= -.46693139E+03  d E =-.196784E-11  mag=    12.0000
  in kB      -0.87523    -0.90874    -0.30027    -0.07443    -0.03764     0.06319
  largest force 24.7 meV/Å
point 17
DAV:  14    -0.466931494027E+03    0.93052E-07   -0.12611E-06  2304   0.975E-03
   1 F= -.46693149E+03 E0= -.46693149E+03  d E =-.917310E-12  mag=    12.0000
  in kB      -0.85493    -0.87521    -0.16488    -0.09120    -0.01996     0.03935
  largest force 14.0 meV/Å
point 18
DAV:  14    -0.466931661051E+03   -0.28336E-07   -0.55198E-07  2424   0.762E-03
   1 F= -.46693166E+03 E0= -.46693166E+03  d E =-.444535E-12  mag=    12.0000
  in kB      -0.89508    -0.83319    -0.12128    -0.08551    -0.04391     0.08393
  largest force 12.9 meV/Å
point 19
DAV:  14    -0.466931661531E+03   -0.11147E-07   -0.13974E-07  2112   0.417E-03
   1 F= -.46693166E+03 E0= -.46693166E+03  d E =-.394731E-12  mag=    12.0000
  in kB      -0.89855    -0.83592    -0.12237    -0.08541    -0.04410     0.08363
  largest force 12.6 meV/Å
```

The last point's cell, positions and forces are:

```
  volume of cell :      794.12
      direct lattice vectors                 reciprocal lattice vectors
     6.330481700 -0.003083900 -0.038216400     0.158089214  0.025648302  0.018363253
    -1.057019300  6.503318900  0.016569200     0.000129298  0.153765700  0.009009748
    -2.058795500 -1.129212800 19.301360000     0.000312903 -0.000081216  0.051838445

 POSITION                                       TOTAL-FORCE (eV/Angst)
 -----------------------------------------------------------------------------------
      3.60421      4.83221      1.35477        -0.000587     -0.000213     -0.002463
      4.01609      5.48456      2.65276         0.000045      0.000095      0.001087
      2.18566      1.24794      3.25228         0.000473     -0.000072      0.000239
      2.31803     -0.20296     11.38107         0.001685     -0.000708     -0.004819
     -0.61962      1.47755     11.25758         0.008285     -0.000533     -0.008802
     -0.00177      6.26877      1.05122         0.000084     -0.000016     -0.000262
      4.08193      5.74895      8.27042        -0.005130      0.004485      0.007593
      1.34849      1.60881      7.94382         0.000507      0.003753     -0.005199
      1.96110      0.27437     12.43218        -0.000815      0.000425      0.001815
      4.26051     -0.40274      9.00802         0.007052     -0.003504     -0.009880
      1.18577      1.19247      9.06792         0.000186     -0.002487      0.003911
     -1.48030      1.38332     12.09957        -0.006989      0.000211      0.008175
      4.49146      2.01987      1.60755         0.000290     -0.000051      0.000055
      4.89688      2.67464      2.90550        -0.000329     -0.000323      0.001170
      1.10784      4.82052      2.98121         0.000136     -0.000137     -0.000353
      2.14419      3.17647     11.28340         0.002224      0.000270      0.002197
     -1.49515      4.76229     11.20470        -0.001634      0.002587     -0.000256
      1.05873      2.69675      1.33068         0.000222      0.000449     -0.000003
      3.98199      2.79141      9.00299        -0.002119      0.000721      0.001189
      0.60632      4.90147      7.98926        -0.000316      0.000823     -0.001457
      1.71844      3.49416     12.37125        -0.002972     -0.000141     -0.001724
      4.71644      2.46168      8.10153         0.001534      0.000179     -0.000828
      0.63505      4.37523      9.07586        -0.001054      0.001294      0.003301
     -1.24304      4.41947     12.33596         0.001906     -0.001432      0.000073
      3.07437      5.57236     14.72528        -0.001407     -0.001483      0.000971
      2.73512      3.54847      5.61808         0.003106      0.002227     -0.001785
      3.72225      2.88846     17.93735        -0.001525     -0.002781     -0.000892
      0.36015      2.11453     15.13201        -0.001110     -0.002900      0.004719
      1.45104     -0.71660     18.32423         0.000486     -0.001145     -0.002206
     -0.26667      0.56057      5.23964         0.002854      0.000628     -0.000240
      2.95524      0.23640      5.59169        -0.000208     -0.005964      0.001152
     -1.76785     -0.29698     17.99189        -0.003787      0.003673     -0.000883
     -0.06769      5.38288     15.14640        -0.000494     -0.002712      0.000403
      0.60499      2.44718     18.33439         0.000535      0.002643      0.002527
     -0.48083      3.89215      5.26962        -0.001015     -0.000518      0.000501
      3.51848      2.31904     14.75397        -0.001864      0.001464     -0.002309
      0.18179      1.02409      2.50864         0.000386     -0.000216      0.002099
      3.05171     -0.01750      1.78205         0.000797      0.000049     -0.000532
     -0.44755      4.20910      1.49237        -0.000608      0.000292      0.000450
      2.62041      3.31130      2.81354         0.001169      0.001067      0.001266
 -----------------------------------------------------------------------------------
    total drift:                                0.001232     -0.006647     -0.000211
```

Strain 4 is ε₄ = 1.5%.

```
point 1
DAV:  35    -0.466914250087E+03    0.69199E-06   -0.63267E-06  3224   0.176E-02
   1 F= -.46691425E+03 E0= -.46691425E+03  d E =-.366135E-11  mag=    12.0001
  in kB      -1.83836    -1.35026    -1.26833     0.33948    -5.17171     1.01475
  largest force 556.2 meV/Å
point 2
DAV:  26    -0.466930958088E+03    0.11565E-05   -0.30077E-06  2720   0.128E-02
   1 F= -.46693096E+03 E0= -.46693096E+03  d E =-.287465E-13  mag=    12.0000
  in kB      -1.83431    -1.22629    -1.34622    -0.07064    -0.42830     0.27620
  largest force 56.5 meV/Å
point 3
DAV:  28    -0.466930069760E+03   -0.63784E-06   -0.16115E-06  2920   0.125E-02
   1 F= -.46693007E+03 E0= -.46693007E+03  d E =-.155583E-10  mag=    12.0000
  in kB      -1.30374    -1.59627    -1.20794    -0.13396    -0.25400    -0.11382
  largest force 49.5 meV/Å
point 4
DAV:  16    -0.466931997971E+03    0.12008E-05   -0.86869E-06  3888   0.129E-02
   1 F= -.46693200E+03 E0= -.46693200E+03  d E =-.177774E-11  mag=    12.0000
  in kB      -1.70000    -1.44113    -1.50385    -0.14037    -0.53009     0.17735
  largest force 27.2 meV/Å
point 5
DAV:  14    -0.466931703431E+03   -0.13017E-05   -0.11092E-05  4024   0.157E-02
   1 F= -.46693170E+03 E0= -.46693170E+03  d E =-.259960E-11  mag=    12.0000
  in kB      -1.75743    -1.51784    -1.64936    -0.20947    -0.40676     0.26363
  largest force 34.1 meV/Å
point 6
DAV:  14    -0.466931942968E+03   -0.26541E-06   -0.38693E-06  2928   0.142E-02
   1 F= -.46693194E+03 E0= -.46693194E+03  d E =-.351749E-12  mag=    12.0000
  in kB      -1.70689    -1.42854    -1.51290    -0.13820    -0.49145     0.20423
  largest force 7.2 meV/Å
point 7
DAV:  14    -0.466932094262E+03    0.49781E-06   -0.16937E-06  2392   0.122E-02
   1 F= -.46693209E+03 E0= -.46693209E+03  d E =-.453251E-12  mag=    12.0000
  in kB      -1.71329    -1.45574    -1.61403    -0.14035    -0.39767     0.20210
  largest force 6.5 meV/Å
point 8
DAV:  14    -0.466932152064E+03   -0.11620E-07   -0.81886E-07  2256   0.104E-02
   1 F= -.46693215E+03 E0= -.46693215E+03  d E =-.313041E-12  mag=    12.0000
  in kB      -1.73566    -1.47682    -1.58254    -0.14197    -0.39719     0.20370
  largest force 6.0 meV/Å
point 9
DAV:  14    -0.466932185840E+03    0.15120E-06   -0.11453E-06  2280   0.110E-02
   1 F= -.46693219E+03 E0= -.46693219E+03  d E =-.283987E-12  mag=    12.0000
  in kB      -1.70567    -1.47721    -1.52445    -0.14219    -0.39613     0.19023
  largest force 5.2 meV/Å
point 10
DAV:  14    -0.466932186345E+03   -0.15974E-07   -0.17810E-07  2112   0.466E-03
   1 F= -.46693219E+03 E0= -.46693219E+03  d E =-.280680E-12  mag=    12.0000
  in kB      -1.70674    -1.47736    -1.52677    -0.14211    -0.39590     0.18960
  largest force 4.4 meV/Å
```

The last point's cell, positions and forces are:

```
  volume of cell :      802.10
      direct lattice vectors                 reciprocal lattice vectors
     6.330481700 -0.003373400 -0.038625500     0.158089213  0.025513390  0.017988270
    -1.057019300  6.503444400  0.065511500     0.000129297  0.153707450  0.007766845
    -2.058795500 -0.982990400 19.487854100     0.000312903 -0.000466144  0.051323557

 POSITION                                       TOTAL-FORCE (eV/Angst)
 -----------------------------------------------------------------------------------
      3.60577      4.84951      1.40326         0.000443      0.000712      0.000058
      4.01738      5.49205      2.70629         0.000534      0.001122      0.000666
      2.18791      1.25175      3.27565        -0.000751     -0.000721      0.000889
      2.31656     -0.09874     11.50732        -0.000235      0.000351      0.000705
     -0.64383      1.58053     11.39732        -0.000813      0.000782      0.000125
     -0.00123      6.28999      1.11069        -0.001750     -0.000549      0.001181
      4.04964      5.80711      8.36654        -0.001537     -0.000035      0.000453
      1.32784      1.63357      8.01454        -0.000752     -0.001301      0.001729
      1.94911      0.35586     12.56499        -0.001574      0.000487      0.000825
      4.27544     -0.37229      9.11836        -0.000864      0.000428      0.001979
      1.15156      1.23994      9.14488        -0.000094      0.000375     -0.000884
     -1.45147      1.50679     12.29301        -0.000067      0.000586      0.000065
      4.49293      2.03499      1.63459         0.000705      0.001071      0.000562
      4.89840      2.68109      2.93707         0.000798     -0.000075      0.000350
      1.10841      4.82639      3.02879        -0.000270     -0.000880      0.000102
      2.13289      3.28826     11.39007         0.000707     -0.000657      0.000901
     -1.42540      4.78190     11.38265         0.000616      0.000576     -0.002300
      1.06120      2.71445      1.36414        -0.000727      0.000487      0.001432
      3.96029      2.85118      9.08942        -0.000519     -0.001079     -0.000393
      0.60321      4.94816      8.06187        -0.000725     -0.002503      0.001590
      1.82511      3.58613     12.52194        -0.001864     -0.000879      0.000805
      4.69112      2.50973      8.18934         0.000398     -0.000430      0.001283
      0.62440      4.43250      9.15385        -0.001062      0.000924     -0.001340
     -1.26217      4.53720     12.55515        -0.001402      0.000097     -0.000756
      3.05597      5.73434     14.96703         0.001782     -0.001602     -0.001418
      2.73585      3.54516      5.65950        -0.000060     -0.000012     -0.000255
      3.72941      3.06764     18.16110        -0.000538      0.000661      0.001512
      0.36147      2.27270     15.35042         0.000032      0.000995     -0.001878
      1.44941     -0.54719     18.52196         0.003840      0.002118      0.000537
     -0.26613      0.55794      5.26284         0.000344     -0.000241     -0.002046
      2.95173      0.23646      5.61750         0.003254      0.002152     -0.002068
     -1.76966     -0.11870     18.19194        -0.000182     -0.001787     -0.000585
     -0.08474      5.54024     15.39154         0.001428     -0.000470     -0.002632
      0.61267      2.61757     18.55992        -0.000549     -0.000865     -0.000702
     -0.47952      3.88807      5.31715         0.002338      0.001582     -0.001825
      3.51930      2.48035     14.96935         0.001208     -0.001176     -0.000782
      0.18366      1.03391      2.53003         0.000009     -0.001128      0.000485
      3.05298     -0.00327      1.79451        -0.000707      0.000178      0.000512
     -0.44527      4.22599      1.53529        -0.001393      0.001170      0.000221
      2.62196      3.31905      2.85151         0.000001     -0.000464      0.000893
 -----------------------------------------------------------------------------------
    total drift:                                0.003668      0.003457     -0.001023
```

Strain 4 reversed is ε₄ = −1.5%.

```
point 1
DAV:  34    -0.466914319120E+03    0.94429E-06   -0.15001E-05  4184   0.203E-02
   1 F= -.46691432E+03 E0= -.46691432E+03  d E =-.841697E-11  mag=    12.0001
  in kB      -0.93169    -1.42721    -1.42359    -0.30812     5.19083    -1.06881
  largest force 530.8 meV/Å
point 2
DAV:  17    -0.466931181052E+03   -0.23800E-06   -0.11322E-05  3848   0.164E-02
   1 F= -.46693118E+03 E0= -.46693118E+03  d E =-.292596E-15  mag=    12.0000
  in kB      -0.93109    -1.32211    -1.04635    -0.00723     0.43846    -0.25498
  largest force 54.6 meV/Å
point 3
DAV:  24    -0.466912306051E+03    0.58884E-06   -0.95633E-06  2968   0.163E-02
   1 F= -.46691231E+03 E0= -.46691231E+03  d E =-.577642E-13  mag=    12.0000
  in kB      -0.81156    -1.44774    -0.62450     0.17712    -3.27008     0.18884
  largest force 281.4 meV/Å
point 4
DAV:  20    -0.466930783722E+03   -0.13292E-05   -0.54727E-06  3352   0.135E-02
   1 F= -.46693078E+03 E0= -.46693078E+03  d E =-.119916E-13  mag=    12.0000
  in kB      -1.05896    -1.39985    -1.20665     0.11772    -0.23379    -0.15681
  largest force 32.9 meV/Å
point 5
DAV:  16    -0.466931519071E+03    0.43009E-06   -0.98464E-06  3952   0.184E-02
   1 F= -.46693152E+03 E0= -.46693152E+03  d E =-.182818E-13  mag=    12.0000
  in kB      -1.05523    -1.35742    -1.17817     0.09163     0.24866    -0.16341
  largest force 21.0 meV/Å
point 6
DAV:  14    -0.466931670940E+03   -0.16121E-06   -0.37085E-06  3040   0.138E-02
   1 F= -.46693167E+03 E0= -.46693167E+03  d E =-.251598E-11  mag=    12.0000
  in kB      -1.22021    -1.39963    -1.39415     0.17647     0.23134    -0.13993
  largest force 26.9 meV/Å
point 7
DAV:  14    -0.466931905805E+03    0.11852E-05   -0.23904E-06  2696   0.125E-02
   1 F= -.46693191E+03 E0= -.46693191E+03  d E =-.221444E-11  mag=    12.0000
  in kB      -1.20708    -1.39381    -1.44776     0.14333     0.30539    -0.17070
  largest force 9.4 meV/Å
point 8
DAV:  14    -0.466931972129E+03   -0.17191E-06   -0.34817E-06  2976   0.151E-02
   1 F= -.46693197E+03 E0= -.46693197E+03  d E =-.323030E-12  mag=    12.0000
  in kB      -1.15429    -1.39303    -1.41363     0.12004     0.38815    -0.20549
  largest force 11.7 meV/Å
point 9
DAV:  20    -0.466926117995E+03    0.16330E-05   -0.14523E-05  4296   0.179E-02
   1 F= -.46692612E+03 E0= -.46692612E+03  d E =-.274769E-11  mag=    12.0000
  in kB      -0.70531    -1.24142    -1.25288    -0.01168     1.08713    -0.44104
  largest force 117.4 meV/Å
point 10
DAV:  18    -0.466931812335E+03   -0.13290E-05   -0.17014E-05  4896   0.197E-02
   1 F= -.46693181E+03 E0= -.46693181E+03  d E =-.196001E-13  mag=    12.0000
  in kB      -1.09460    -1.33366    -1.40171     0.13870     0.50158    -0.22468
  largest force 15.4 meV/Å
point 11
DAV:  14    -0.466932042569E+03    0.14798E-05   -0.86723E-06  3568   0.157E-02
   1 F= -.46693204E+03 E0= -.46693204E+03  d E =-.107625E-13  mag=    12.0000
  in kB      -1.16905    -1.38688    -1.44743     0.13786     0.41689    -0.20555
  largest force 5.9 meV/Å
point 12
DAV:  14    -0.466932089578E+03    0.85493E-08   -0.18807E-06  2408   0.984E-03
   1 F= -.46693209E+03 E0= -.46693209E+03  d E =-.115331E-13  mag=    12.0000
  in kB      -1.18351    -1.38203    -1.51115     0.15785     0.44760    -0.19082
  largest force 9.9 meV/Å
point 13
DAV:  14    -0.466932158568E+03    0.43948E-06   -0.43244E-06  2824   0.116E-02
   1 F= -.46693216E+03 E0= -.46693216E+03  d E =-.910223E-14  mag=    12.0000
  in kB      -1.19360    -1.39389    -1.54300     0.14648     0.45329    -0.19201
  largest force 8.4 meV/Å
point 14
DAV:  14    -0.466932257245E+03   -0.59172E-07   -0.57568E-07  2352   0.800E-03
   1 F= -.46693226E+03 E0= -.46693226E+03  d E =-.124486E-13  mag=    12.0000
  in kB      -1.19490    -1.37638    -1.55973     0.14125     0.45000    -0.18175
  largest force 16.7 meV/Å
point 15
DAV:  14    -0.466932343208E+03    0.78522E-07   -0.55270E-07  2304   0.854E-03
   1 F= -.46693234E+03 E0= -.46693234E+03  d E =-.846811E-14  mag=    12.0000
  in kB      -1.19186    -1.36466    -1.57390     0.14001     0.44469    -0.18590
  largest force 17.0 meV/Å
point 16
DAV:  14    -0.466932277683E+03   -0.79053E-08   -0.59981E-06  3384   0.150E-02
   1 F= -.46693228E+03 E0= -.46693228E+03  d E =-.254961E-14  mag=    12.0000
  in kB      -1.26384    -1.31987    -1.87125     0.15601     0.43160    -0.11974
  largest force 75.6 meV/Å
point 17
DAV:  14    -0.466932486256E+03   -0.12404E-06   -0.18392E-06  2624   0.993E-03
   1 F= -.46693249E+03 E0= -.46693249E+03  d E =-.236889E-14  mag=    12.0000
  in kB      -1.19067    -1.33607    -1.55164     0.14160     0.38951    -0.17405
  largest force 10.5 meV/Å
point 18
DAV:  15    -0.466932506384E+03   -0.29419E-06   -0.26528E-06  2544   0.141E-02
   1 F= -.46693251E+03 E0= -.46693251E+03  d E =-.149083E-14  mag=    12.0000
  in kB      -1.18140    -1.34790    -1.55535     0.14114     0.35952    -0.17296
  largest force 27.0 meV/Å
point 19
DAV:  14    -0.466932486390E+03   -0.22443E-06   -0.27516E-06  2736   0.133E-02
   1 F= -.46693249E+03 E0= -.46693249E+03  d E =-.228027E-14  mag=    12.0000
  in kB      -1.19193    -1.33639    -1.55369     0.14124     0.38985    -0.17231
  largest force 30.3 meV/Å
point 20
DAV:  14    -0.466932486753E+03   -0.11456E-07   -0.17352E-07  1920   0.435E-03
   1 F= -.46693249E+03 E0= -.46693249E+03  d E =-.224942E-14  mag=    12.0000
  in kB      -1.19153    -1.33690    -1.55247     0.14163     0.39046    -0.17305
  largest force 9.1 meV/Å
```

The last point's cell, positions and forces are:

```
  volume of cell :      802.10
      direct lattice vectors                 reciprocal lattice vectors
     6.330481700 -0.002794400 -0.038579300     0.158089214  0.025786099  0.018373016
    -1.057019300  6.503193400 -0.032038300     0.000129298  0.153841251  0.010073460
    -2.058795500 -1.275435200 19.504792300     0.000312903  0.000303701  0.051322339

 POSITION                                       TOTAL-FORCE (eV/Angst)
 -----------------------------------------------------------------------------------
      3.58182      4.79688      1.33598         0.000563      0.001525      0.001081
      3.99307      5.45712      2.63060         0.000225     -0.000393     -0.000512
      2.16584      1.22498      3.26270         0.000603     -0.000079     -0.000311
      2.31213     -0.27185     11.50026         0.000263      0.001272     -0.001909
     -0.60802      1.40274     11.37395         0.002004      0.000490      0.000460
     -0.02425      6.22880      1.02725         0.000552      0.000831     -0.002259
      4.08100      5.70569      8.27241         0.000247      0.000420      0.001098
      1.37005      1.54888      8.00635         0.000276      0.001221     -0.001318
      1.98769      0.18096     12.57272         0.000113     -0.001385      0.001170
      4.29680     -0.46388      9.10740        -0.001361      0.002123     -0.001864
      1.18119      1.14928      9.13231         0.000063      0.000437      0.001424
     -1.44799      1.29830     12.23572        -0.000946      0.000589     -0.000487
      4.47159      1.98499      1.61395         0.000966      0.001366      0.000832
      4.87651      2.64860      2.90782        -0.000573     -0.000199     -0.000288
      1.08767      4.79542      2.96677         0.000913      0.001273     -0.000555
      2.13894      3.11277     11.35806         0.001637      0.001770      0.000901
     -1.44147      4.65759     11.29693        -0.000802      0.002736     -0.008666
      1.03676      2.65940      1.33079         0.000757      0.000340     -0.001864
      4.00188      2.75203      9.04591        -0.001357     -0.000200      0.002418
      0.62697      4.85745      8.00918         0.001893      0.000503     -0.003461
      1.80903      3.41405     12.48305        -0.001850     -0.000896     -0.001717
      4.70464      2.40823      8.12444         0.001946      0.001960     -0.001050
      0.65512      4.33133      9.09600         0.000084      0.000541      0.003756
     -1.22595      4.35801     12.44790         0.000995     -0.002505      0.005528
      3.10425      5.46658     14.88181        -0.000104      0.002445      0.002698
      2.71824      3.53245      5.61503         0.000902      0.000988      0.002020
      3.69247      2.69030     18.12989         0.000884     -0.000068     -0.000203
      0.39300      2.02645     15.28538        -0.000137      0.002328      0.001708
      1.41667     -0.90214     18.53662         0.000444      0.000269      0.000302
     -0.28101      0.54896      5.26052         0.000391      0.001490      0.002221
      2.93988      0.21932      5.60581        -0.001715     -0.002502      0.000890
     -1.80112     -0.48928     18.21985        -0.001577     -0.003739      0.000870
     -0.03814      5.29150     15.27971         0.000120     -0.003484     -0.000707
      0.57527      2.26903     18.51361        -0.003032     -0.002509     -0.000917
     -0.49793      3.87994      5.26871        -0.002023     -0.003138      0.002354
      3.55025      2.21304     14.92290        -0.000179     -0.004564     -0.002084
      0.16118      0.99507      2.52491         0.000014      0.000655     -0.000525
      3.02978     -0.04963      1.80013        -0.001404     -0.000893      0.000238
     -0.46953      4.17245      1.48309         0.001581     -0.001163     -0.000490
      2.59985      3.28523      2.80717        -0.001374      0.000145     -0.000782
 -----------------------------------------------------------------------------------
    total drift:                               -0.005254     -0.012092      0.002804
```

Strain 5 is ε₅ = 1.5%.

```
point 1
DAV:  32    -0.466912213815E+03    0.41873E-08   -0.25924E-06  3024   0.174E-02
   1 F= -.46691221E+03 E0= -.46691221E+03  d E =-.113848E-13  mag=    11.9996
  in kB       1.11957    -1.12329     1.74600    -0.61252     1.07878    -5.77549
  largest force 704.6 meV/Å
point 2
DAV:   5    -0.466930666964E+03   -0.26791E-06   -0.17845E-06  2792   0.148E-02
   1 F= -.46693067E+03 E0= -.46693067E+03  d E =-.117030E-14  mag=    12.0000
  in kB      -0.90886    -1.33928    -0.89157    -0.17804     0.29498    -1.04461
  largest force 92.0 meV/Å
point 3
DAV:  13    -0.466931159368E+03   -0.19948E-05   -0.10173E-05  3944   0.178E-02
   1 F= -.46693116E+03 E0= -.46693116E+03  d E =-.204003E-13  mag=    12.0000
  in kB      -1.26398    -1.58983    -1.56493    -0.05718     0.11598    -0.67886
  largest force 69.0 meV/Å
point 4
DAV:  15    -0.466930798760E+03   -0.84843E-06   -0.49411E-06  3264   0.167E-02
   1 F= -.46693080E+03 E0= -.46693080E+03  d E =-.138360E-12  mag=    12.0000
  in kB      -1.69864    -1.72045    -2.22172     0.03638     0.20265    -0.36482
  largest force 99.1 meV/Å
point 5
DAV:  17    -0.466931203346E+03    0.43750E-06   -0.62470E-06  3704   0.148E-02
   1 F= -.46693120E+03 E0= -.46693120E+03  d E =-.103888E-12  mag=    12.0000
  in kB      -1.19334    -1.53930    -1.42885    -0.08725     0.14478    -0.77256
  largest force 17.3 meV/Å
point 6
DAV:  14    -0.466931025212E+03    0.59374E-06   -0.19671E-06  2856   0.103E-02
   1 F= -.46693103E+03 E0= -.46693103E+03  d E =-.240785E-13  mag=    12.0000
  in kB      -1.17199    -1.44847    -1.27503    -0.09767     0.12752    -0.83347
  largest force 41.6 meV/Å
point 7
DAV:  15    -0.466931264095E+03    0.90784E-06   -0.10193E-05  3824   0.150E-02
   1 F= -.46693126E+03 E0= -.46693126E+03  d E =-.446086E-12  mag=    12.0000
  in kB      -1.26827    -1.54317    -1.55915    -0.06684     0.13727    -0.71613
  largest force 9.2 meV/Å
point 8
DAV:  14    -0.466931327432E+03    0.11216E-07   -0.85293E-07  2280   0.832E-03
   1 F= -.46693133E+03 E0= -.46693133E+03  d E =-.118808E-11  mag=    12.0000
  in kB      -1.37699    -1.54807    -1.71730    -0.05137     0.13035    -0.62647
  largest force 28.2 meV/Å
point 9
DAV:  14    -0.466931373398E+03    0.25851E-06   -0.26544E-06  2400   0.104E-02
   1 F= -.46693137E+03 E0= -.46693137E+03  d E =-.144628E-11  mag=    12.0000
  in kB      -1.29747    -1.53062    -1.62434    -0.05890     0.14215    -0.69009
  largest force 13.4 meV/Å
point 10
DAV:  14    -0.466931421238E+03   -0.14036E-06   -0.14307E-06  2504   0.103E-02
   1 F= -.46693142E+03 E0= -.46693142E+03  d E =-.142289E-11  mag=    12.0000
  in kB      -1.19035    -1.49658    -1.44483    -0.10613     0.16875    -0.79273
  largest force 23.7 meV/Å
point 11
DAV:  14    -0.466931477952E+03    0.27747E-06   -0.81557E-06  3112   0.132E-02
   1 F= -.46693148E+03 E0= -.46693148E+03  d E =-.287330E-11  mag=    12.0000
  in kB      -1.26850    -1.50378    -1.54999    -0.07736     0.16867    -0.70858
  largest force 8.2 meV/Å
point 12
DAV:  14    -0.466931508830E+03   -0.31945E-07   -0.76886E-07  2160   0.919E-03
   1 F= -.46693151E+03 E0= -.46693151E+03  d E =-.460056E-11  mag=    12.0000
  in kB      -1.30906    -1.53869    -1.65781    -0.06334     0.15415    -0.68619
  largest force 8.4 meV/Å
point 13
DAV:  14    -0.466931536572E+03    0.95934E-07   -0.12785E-06  2224   0.872E-03
   1 F= -.46693154E+03 E0= -.46693154E+03  d E =-.108340E-10  mag=    12.0000
  in kB      -1.31851    -1.51654    -1.64817    -0.07415     0.15542    -0.66053
  largest force 8.4 meV/Å
point 14
DAV:  14    -0.466931552542E+03   -0.17964E-07   -0.75067E-07  2160   0.860E-03
   1 F= -.46693155E+03 E0= -.46693155E+03  d E =-.754820E-11  mag=    12.0000
  in kB      -1.27697    -1.50876    -1.60134    -0.07821     0.15577    -0.69212
  largest force 8.4 meV/Å
point 15
DAV:  14    -0.466931584519E+03   -0.72494E-07   -0.83285E-07  2160   0.922E-03
   1 F= -.46693158E+03 E0= -.46693158E+03  d E =-.662287E-11  mag=    12.0000
  in kB      -1.31925    -1.49904    -1.65263    -0.07225     0.17732    -0.66328
  largest force 8.4 meV/Å
point 16
DAV:  14    -0.466931570564E+03   -0.11151E-06   -0.11177E-06  2184   0.114E-02
   1 F= -.46693157E+03 E0= -.46693157E+03  d E =-.528097E-11  mag=    12.0000
  in kB      -1.31751    -1.51221    -1.66687    -0.07451     0.13598    -0.66142
  largest force 9.9 meV/Å
point 17
DAV:  14    -0.466931602391E+03   -0.18023E-06   -0.16656E-06  2344   0.121E-02
   1 F= -.46693160E+03 E0= -.46693160E+03  d E =-.407999E-11  mag=    12.0000
  in kB      -1.30918    -1.49989    -1.65315    -0.07373     0.13936    -0.64311
  largest force 8.3 meV/Å
point 18
DAV:  14    -0.466931617317E+03    0.78777E-07   -0.11299E-06  2184   0.104E-02
   1 F= -.46693162E+03 E0= -.46693162E+03  d E =-.283612E-11  mag=    12.0000
  in kB      -1.30838    -1.49215    -1.63913    -0.07670     0.15502    -0.65480
  largest force 7.0 meV/Å
point 19
DAV:  14    -0.466931618019E+03   -0.11536E-07   -0.18751E-07  1944   0.475E-03
   1 F= -.46693162E+03 E0= -.46693162E+03  d E =-.248202E-11  mag=    12.0000
  in kB      -1.31247    -1.49546    -1.64145    -0.07633     0.15495    -0.65588
  largest force 6.2 meV/Å
```

The last point's cell, positions and forces are:

```
  volume of cell :      802.10
      direct lattice vectors                 reciprocal lattice vectors
     6.330192200 -0.003083900  0.008876200     0.157961751  0.025648302  0.016994907
    -1.056893800  6.503318900  0.008809000     0.000062404  0.153765700  0.008919183
    -1.912573100 -1.129212800 19.480882200    -0.000072001 -0.000081217  0.051320601

 POSITION                                       TOTAL-FORCE (eV/Angst)
 -----------------------------------------------------------------------------------
      3.61618      4.83878      1.39642         0.000124      0.000378     -0.000678
      4.01763      5.48997      2.69858         0.000502      0.000389      0.000150
      2.18690      1.25226      3.28124        -0.001060      0.001055     -0.000668
      2.40891     -0.19047     11.52001        -0.000129     -0.000696     -0.000373
     -0.54867      1.47830     11.37514         0.000423      0.000579      0.000805
      0.01079      6.27330      1.06685        -0.000539      0.000823     -0.000779
      4.12319      5.74154      8.34299         0.001341      0.000312      0.001687
      1.39056      1.56608      8.02318         0.000296      0.001685     -0.001054
      2.05572      0.25661     12.58572         0.000710      0.002068      0.001389
      4.33938     -0.42194      9.13505        -0.001204      0.001363     -0.002222
      1.23749      1.17663      9.15815        -0.000370      0.000084     -0.000970
     -1.36893      1.39427     12.25795        -0.002105      0.001026      0.000608
      4.50352      2.02512      1.65601        -0.000037      0.000799     -0.000067
      4.89832      2.67785      2.95868         0.000310      0.000647      0.000277
      1.10964      4.82592      3.00562        -0.000679      0.000901      0.000175
      2.20901      3.19671     11.40159         0.001294     -0.000384     -0.000528
     -1.35975      4.71884     11.32737         0.000442     -0.000672      0.005134
      1.07158      2.70224      1.35433        -0.000948      0.001079     -0.001035
      4.02765      2.78788      9.09729        -0.000660      0.000802      0.000675
      0.66474      4.88178      8.04450         0.000880      0.001600     -0.001779
      1.91735      3.49703     12.53720        -0.000304      0.000526      0.000377
      4.74604      2.45898      8.18259         0.001725      0.000343     -0.002021
      0.70816      4.35737      9.13169        -0.001010      0.000995      0.002235
     -1.14350      4.43095     12.48149        -0.000948      0.001559     -0.005900
      3.21728      5.58892     14.94845        -0.000651     -0.001010      0.000065
      2.72747      3.54422      5.65659        -0.000415     -0.001169     -0.000051
      3.88913      2.89243     18.17438         0.000640     -0.001668      0.000613
      0.51485      2.12266     15.33332        -0.001988      0.000705     -0.001110
      1.61117     -0.71354     18.53423         0.000243     -0.002049      0.000136
     -0.26900      0.56954      5.26023         0.000066     -0.001112     -0.000065
      2.94981      0.23083      5.61976        -0.000414     -0.001236     -0.000396
     -1.60735     -0.29259     18.18786         0.000703      0.000559      0.000555
      0.07591      5.39019     15.33569         0.000772     -0.004126      0.000498
      0.76991      2.45361     18.54287        -0.000108     -0.001256      0.001263
     -0.48771      3.89884      5.29306        -0.000123     -0.002499      0.001408
      3.67267      2.33488     14.98085         0.000323     -0.003245      0.001205
      0.18709      1.02887      2.52774         0.000701     -0.000019      0.000394
      3.06005     -0.01217      1.81514         0.000670      0.000537     -0.000214
     -0.43676      4.21353      1.50608         0.000447      0.000355      0.000013
      2.62335      3.31644      2.84798         0.001083     -0.000031      0.000250
 -----------------------------------------------------------------------------------
    total drift:                               -0.002017     -0.016905      0.002201
```

Strain 5 reversed is ε₅ = −1.5%.

```
point 1
DAV:  34    -0.466912578661E+03    0.81427E-06   -0.83307E-06  3504   0.165E-02
   1 F= -.46691258E+03 E0= -.46691258E+03  d E =-.820444E-13  mag=    12.0000
  in kB      -3.81621    -1.73855    -4.52446     0.61095    -1.01020     5.63612
  largest force 661.5 meV/Å
point 2
DAV:  16    -0.466930030439E+03   -0.14135E-05   -0.82500E-06  3712   0.155E-02
   1 F= -.46693003E+03 E0= -.46693003E+03  d E =-.240820E-11  mag=    12.0000
  in kB      -2.03498    -1.25626    -1.73974     0.23561    -0.08460     0.89711
  largest force 52.9 meV/Å
point 3
DAV:   5    -0.466914858925E+03    0.26012E-08   -0.12281E-06  2880   0.113E-02
   1 F= -.46691486E+03 E0= -.46691486E+03  d E =-.947217E-17  mag=    12.0000
  in kB      -0.02969    -1.31769    -0.10635    -0.55966     0.00676    -0.90873
  largest force 212.0 meV/Å
point 4
DAV:   5    -0.466931020898E+03   -0.34076E-06   -0.29437E-06  2824   0.176E-02
   1 F= -.46693102E+03 E0= -.46693102E+03  d E =-.113568E-12  mag=    12.0000
  in kB      -1.30385    -1.35452    -1.22949     0.07054    -0.05837     0.26668
  largest force 27.8 meV/Å
point 5
DAV:  14    -0.466931421915E+03    0.67332E-07   -0.24919E-06  2896   0.127E-02
   1 F= -.46693142E+03 E0= -.46693142E+03  d E =-.700293E-13  mag=    12.0000
  in kB      -1.40133    -1.37990    -1.37123     0.04525    -0.14805     0.54533
  largest force 17.9 meV/Å
point 6
DAV:  14    -0.466931531049E+03    0.58979E-07   -0.86896E-07  2400   0.902E-03
   1 F= -.46693153E+03 E0= -.46693153E+03  d E =-.156366E-12  mag=    12.0000
  in kB      -1.49738    -1.36299    -1.43530     0.08723    -0.12799     0.59053
  largest force 11.3 meV/Å
point 7
DAV:  14    -0.466931574791E+03   -0.98603E-06   -0.56448E-06  3120   0.146E-02
   1 F= -.46693157E+03 E0= -.46693157E+03  d E =-.773701E-11  mag=    12.0000
  in kB      -1.53626    -1.35178    -1.43350     0.11595    -0.15572     0.61525
  largest force 9.0 meV/Å
point 8
DAV:  14    -0.466931624962E+03   -0.81203E-07   -0.12284E-06  2440   0.112E-02
   1 F= -.46693162E+03 E0= -.46693162E+03  d E =-.701872E-13  mag=    12.0000
  in kB      -1.53026    -1.33601    -1.40531     0.11815    -0.14297     0.62621
  largest force 9.7 meV/Å
point 9
DAV:  14    -0.466931633975E+03   -0.72519E-07   -0.10285E-06  2400   0.103E-02
   1 F= -.46693163E+03 E0= -.46693163E+03  d E =-.182950E-11  mag=    12.0000
  in kB      -1.48176    -1.35721    -1.38872     0.08615    -0.15235     0.57919
  largest force 9.8 meV/Å
point 10
DAV:  14    -0.466931663652E+03    0.57149E-07   -0.15239E-06  2280   0.115E-02
   1 F= -.46693166E+03 E0= -.46693166E+03  d E =-.761096E-13  mag=    12.0000
  in kB      -1.53348    -1.33276    -1.42632     0.10049    -0.15652     0.61597
  largest force 7.3 meV/Å
point 11
DAV:  14    -0.466931673987E+03    0.15979E-06   -0.14397E-06  2224   0.878E-03
   1 F= -.46693167E+03 E0= -.46693167E+03  d E =-.225739E-12  mag=    12.0000
  in kB      -1.52308    -1.35129    -1.44446     0.09839    -0.14496     0.59072
  largest force 4.2 meV/Å
point 12
DAV:  14    -0.466931674358E+03    0.26015E-07   -0.21023E-07  1992   0.460E-03
   1 F= -.46693167E+03 E0= -.46693167E+03  d E =-.311591E-12  mag=    12.0000
  in kB      -1.52795    -1.35656    -1.44789     0.09837    -0.14507     0.58936
  largest force 4.6 meV/Å
```

The last point's cell, positions and forces are:

```
  volume of cell :      802.10
      direct lattice vectors                 reciprocal lattice vectors
     6.330771200 -0.003083900 -0.086081000     0.158234462  0.025648301  0.019366379
    -1.057144800  6.503318900  0.024664200     0.000196206  0.153765700  0.008921122
    -2.205017900 -1.129212800 19.511764200     0.000697843 -0.000081216  0.051325295

 POSITION                                       TOTAL-FORCE (eV/Angst)
 -----------------------------------------------------------------------------------
      3.57519      4.80778      1.34570         0.000212      0.000419     -0.000793
      3.99645      5.45902      2.64149         0.000028      0.000052     -0.001105
      2.17111      1.22346      3.26005         0.000293      0.000032     -0.001052
      2.22079     -0.18063     11.48418        -0.000837      0.000539      0.000389
     -0.71876      1.50165     11.38336         0.001209      0.000457      0.000994
     -0.03281      6.24386      1.07422         0.000182      0.000065     -0.000849
      3.99828      5.76634      8.29549         0.000941     -0.000183     -0.001385
      1.29921      1.61376      7.99669         0.000182      0.000602     -0.000020
      1.86593      0.28029     12.54342         0.000601     -0.000423      0.000726
      4.22477     -0.42116      9.09197         0.000182      0.000088      0.001454
      1.10408      1.21042      9.12047        -0.000614     -0.000613      0.000201
     -1.53292      1.41511     12.27195        -0.000028     -0.000167      0.000927
      4.46532      1.99466      1.59636         0.000676     -0.000749     -0.000146
      4.88071      2.65084      2.89042        -0.000143     -0.000913     -0.002104
      1.09070      4.79510      2.99310         0.000297      0.000194     -0.002022
      2.05158      3.20441     11.34243         0.000890      0.001140      0.004024
     -1.50752      4.70804     11.34040         0.000981      0.000356      0.000385
      1.03021      2.67075      1.34400         0.000059     -0.000323     -0.001825
      3.91989      2.80848      9.03920         0.000221      0.000690     -0.000190
      0.56057      4.92173      8.02262         0.000625      0.000520      0.000435
      1.71764      3.50429     12.46648        -0.000813     -0.000741     -0.001941
      4.64768      2.45453      8.14142         0.000733     -0.000294      0.000248
      0.56619      4.40814      9.11570         0.000180      0.000761      0.000299
     -1.35490      4.46154     12.51389        -0.000321     -0.000132     -0.000050
      2.95140      5.62442     14.90035         0.001007      0.001453     -0.000660
      2.73285      3.53282      5.62082        -0.001608     -0.001455      0.001310
      3.53093      2.86110     18.12092         0.000391     -0.001374      0.000843
      0.24621      2.19404     15.29895         0.003275      0.001135      0.000086
      1.25513     -0.73368     18.52413         0.000371     -0.001779      0.000603
     -0.27228      0.53744      5.26587        -0.003685      0.000181     -0.000082
      2.94857      0.22404      5.60520        -0.004607     -0.000465     -0.000398
     -1.96400     -0.32204     18.22630        -0.000241     -0.002893     -0.000528
     -0.19047      5.45893     15.32668        -0.000790      0.002687      0.001060
      0.41511      2.43494     18.53019         0.000405     -0.001330      0.000715
     -0.48381      3.86957      5.29448        -0.002288     -0.000222      0.000023
      3.40411      2.37073     14.91252         0.001903      0.001683      0.000277
      0.16169      0.99906      2.53046         0.000239      0.000303     -0.000479
      3.02610     -0.04150      1.78192        -0.000343      0.000042      0.000177
     -0.47486      4.18337      1.51575         0.000753      0.000307      0.000316
      2.60249      3.28706      2.81347        -0.000520      0.000351      0.000138
 -----------------------------------------------------------------------------------
    total drift:                               -0.006048      0.004614      0.004699
```

Strain 6 is ε₆ = 1.5%.

```
point 1
DAV:  37    -0.466920973476E+03    0.17270E-05   -0.48482E-06  3224   0.178E-02
   1 F= -.46692097E+03 E0= -.46692097E+03  d E =-.511026E-12  mag=    12.0001
  in kB      -0.58502    -0.46497    -0.23528    -3.49716     0.34127    -0.63917
  largest force 250.1 meV/Å
point 2
DAV:  16    -0.466923593707E+03   -0.10261E-05   -0.74221E-06  3720   0.150E-02
   1 F= -.46692359E+03 E0= -.46692359E+03  d E =-.988029E-11  mag=    12.0000
  in kB      -1.93413    -0.50319    -1.24309    -1.94937     0.10079    -0.18276
  largest force 79.8 meV/Å
point 3
DAV:   5    -0.466920007536E+03   -0.21263E-06   -0.20036E-06  2856   0.139E-02
   1 F= -.46692001E+03 E0= -.46692001E+03  d E =-.413658E-13  mag=    12.0000
  in kB      -1.98428    -0.85710    -1.64385    -1.31960    -0.59574     0.24726
  largest force 154.5 meV/Å
point 4
DAV:  17    -0.466926077071E+03   -0.70032E-06   -0.94455E-06  3664   0.124E-02
   1 F= -.46692608E+03 E0= -.46692608E+03  d E =-.391946E-13  mag=    12.0000
  in kB      -1.78735    -0.63725    -1.35531    -2.09975    -0.05307    -0.03226
  largest force 24.9 meV/Å
point 5
DAV:  14    -0.466925932669E+03   -0.14054E-06   -0.13225E-06  2400   0.129E-02
   1 F= -.46692593E+03 E0= -.46692593E+03  d E =-.519972E-13  mag=    12.0000
  in kB      -1.59744    -0.77201    -1.35964    -2.08028    -0.23076    -0.16200
  largest force 30.9 meV/Å
point 6
DAV:  16    -0.466926305783E+03   -0.33809E-06   -0.31261E-06  3112   0.123E-02
   1 F= -.46692631E+03 E0= -.46692631E+03  d E =-.122275E-11  mag=    12.0000
  in kB      -1.73051    -0.65019    -1.35210    -2.07791    -0.10070    -0.06533
  largest force 21.6 meV/Å
point 7
DAV:  17    -0.466926313737E+03    0.18064E-05   -0.15420E-05  4472   0.181E-02
   1 F= -.46692631E+03 E0= -.46692631E+03  d E =-.133386E-10  mag=    12.0000
  in kB      -1.78276    -0.64257    -1.39292    -2.06149    -0.07000    -0.00701
  largest force 9.7 meV/Å
point 8
DAV:  15    -0.466926335963E+03    0.17925E-05   -0.72048E-06  3384   0.149E-02
   1 F= -.46692634E+03 E0= -.46692634E+03  d E =-.468187E-13  mag=    12.0000
  in kB      -1.75472    -0.61079    -1.33898    -2.05548    -0.11146     0.00175
  largest force 13.5 meV/Å
point 9
DAV:  14    -0.466925482350E+03    0.46962E-06   -0.32973E-06  3288   0.142E-02
   1 F= -.46692548E+03 E0= -.46692548E+03  d E =-.142236E-13  mag=    12.0000
  in kB      -1.74945    -0.60698    -1.29854    -2.04203    -0.17697    -0.00137
  largest force 28.7 meV/Å
point 10
DAV:  14    -0.466926374791E+03   -0.30122E-08   -0.18345E-06  2888   0.123E-02
   1 F= -.46692637E+03 E0= -.46692637E+03  d E =-.546362E-13  mag=    12.0000
  in kB      -1.74390    -0.63543    -1.34035    -2.06351    -0.11122    -0.04730
  largest force 7.2 meV/Å
point 11
DAV:  14    -0.466926483914E+03    0.66175E-08   -0.11270E-06  2424   0.110E-02
   1 F= -.46692648E+03 E0= -.46692648E+03  d E =-.159011E-12  mag=    12.0000
  in kB      -1.72046    -0.63435    -1.35712    -2.03930    -0.15310    -0.06918
  largest force 6.7 meV/Å
point 12
DAV:  14    -0.466926524966E+03    0.56236E-06   -0.13660E-06  2272   0.918E-03
   1 F= -.46692652E+03 E0= -.46692652E+03  d E =-.944828E-11  mag=    12.0000
  in kB      -1.72106    -0.64452    -1.38057    -2.04263    -0.14339    -0.07044
  largest force 7.2 meV/Å
point 13
DAV:  14    -0.466926582338E+03   -0.71021E-07   -0.69185E-07  2160   0.925E-03
   1 F= -.46692658E+03 E0= -.46692658E+03  d E =-.475681E-11  mag=    12.0000
  in kB      -1.73425    -0.65497    -1.41543    -2.03379    -0.15137    -0.06800
  largest force 6.5 meV/Å
point 14
DAV:  14    -0.466926597559E+03   -0.55607E-07   -0.55648E-07  2160   0.809E-03
   1 F= -.46692660E+03 E0= -.46692660E+03  d E =-.309443E-11  mag=    12.0000
  in kB      -1.73007    -0.67118    -1.43567    -2.04233    -0.14683    -0.08127
  largest force 4.8 meV/Å
point 15
DAV:  14    -0.466926597901E+03    0.10547E-07   -0.11422E-07  1920   0.388E-03
   1 F= -.46692660E+03 E0= -.46692660E+03  d E =-.190391E-11  mag=    12.0000
  in kB      -1.73020    -0.67216    -1.43560    -2.04285    -0.14704    -0.08129
  largest force 4.0 meV/Å
```

The last point's cell, positions and forces are:

```
  volume of cell :      802.10
      direct lattice vectors                 reciprocal lattice vectors
     6.330458600  0.044394700 -0.038602400     0.157905733  0.024464008  0.018179620
    -1.008244400  6.495391300  0.016736600    -0.001024002  0.153773379  0.008919651
    -2.067264600 -1.144653800 19.496323200     0.000313530 -0.000083568  0.051320061

 POSITION                                       TOTAL-FORCE (eV/Angst)
 -----------------------------------------------------------------------------------
      3.62726      4.83532      1.37990        -0.000134     -0.000250      0.000907
      4.04595      5.49673      2.67239        -0.000595     -0.000526     -0.000051
      2.18667      1.24092      3.27733        -0.000268      0.000635     -0.000196
      2.32352     -0.15913     11.50309         0.000555     -0.000168     -0.001892
     -0.62703      1.48624     11.36941        -0.000011      0.000771     -0.000588
      0.02973      6.25247      1.06460         0.000295      0.000522      0.000357
      4.10728      5.80157      8.31615         0.000445      0.000641      0.002228
      1.36069      1.60143      8.00795        -0.000790      0.000766     -0.000052
      1.96684      0.29589     12.56431         0.000063      0.000133      0.000860
      4.27348     -0.36992      9.10557        -0.001232      0.000953     -0.002276
      1.18260      1.20445      9.13669         0.001944      0.000380      0.000129
     -1.43889      1.39771     12.25969        -0.000584      0.000684     -0.000241
      4.49405      2.03264      1.62533        -0.000109     -0.000134      0.000512
      4.90712      2.69726      2.91704        -0.000441     -0.000553     -0.000921
      1.12900      4.81472      2.99651         0.000526      0.000784      0.000460
      2.13665      3.22269     11.39100         0.001950     -0.001220      0.000920
     -1.38435      4.71134     11.32438        -0.001069      0.000858      0.001430
      1.07090      2.67879      1.35206         0.000713      0.000268      0.001163
      3.97640      2.85738      9.07555         0.000654     -0.001240     -0.002556
      0.65891      4.90293      8.02335        -0.000955      0.000212      0.002635
      1.82495      3.52834     12.51987        -0.000659     -0.000878     -0.002233
      4.71816      2.51739      8.18383         0.001413      0.001088      0.000738
      0.68848      4.39508      9.11885         0.000180      0.001502     -0.000244
     -1.20185      4.44869     12.49024         0.000690     -0.000850     -0.002378
      3.14130      5.63833     14.92038         0.001305     -0.000061     -0.001273
      2.75764      3.53860      5.63942        -0.000595     -0.000841     -0.001276
      3.72166      2.90528     18.14832        -0.000541     -0.000923      0.001158
      0.40894      2.16549     15.31521         0.001142      0.000193     -0.000088
      1.42496     -0.72644     18.52624        -0.000496     -0.001543      0.001085
     -0.26973      0.54797      5.26854         0.000614     -0.000737     -0.001082
      2.95130      0.22787      5.61474         0.000386      0.000686     -0.000780
     -1.79503     -0.32004     18.20594        -0.000454     -0.000819      0.000734
      0.00016      5.42806     15.32131        -0.001394      0.000479      0.001102
      0.60759      2.43660     18.54022        -0.000155     -0.001007      0.001097
     -0.46218      3.87515      5.29153         0.000106     -0.002226      0.001628
      3.56773      2.38611     14.94592        -0.002051      0.003119      0.001349
      0.17901      1.00736      2.53686         0.000372     -0.000046     -0.000314
      3.03804     -0.01515      1.79155        -0.000563     -0.000241     -0.000978
     -0.42691      4.19655      1.51015         0.000222      0.000098     -0.000745
      2.63305      3.30043      2.83204        -0.000478     -0.000509     -0.000331
 -----------------------------------------------------------------------------------
    total drift:                               -0.001231      0.005236      0.003447
```

Strain 6 reversed is ε₆ = −1.5%.

```
point 1
DAV:  42    -0.466920634210E+03    0.14495E-05   -0.18954E-06  3032   0.138E-02
   1 F= -.46692063E+03 E0= -.46692063E+03  d E =-.581361E-12  mag=    12.0001
  in kB      -2.05858    -2.21890    -2.73067     3.53746    -0.30548     0.58350
  largest force 251.6 meV/Å
point 2
DAV:  15    -0.466925505569E+03    0.41793E-07   -0.45791E-06  3208   0.151E-02
   1 F= -.46692551E+03 E0= -.46692551E+03  d E =-.105752E-14  mag=    12.0000
  in kB      -1.08655    -2.07234    -1.70531     2.19580     0.07043     0.15036
  largest force 21.6 meV/Å
point 3
DAV:  14    -0.466925384306E+03    0.17093E-05   -0.98335E-06  3920   0.144E-02
   1 F= -.46692538E+03 E0= -.46692538E+03  d E =-.135510E-13  mag=    12.0000
  in kB      -0.84290    -2.14155    -1.48340     2.16647     0.10044    -0.06763
  largest force 25.7 meV/Å
point 4
DAV:  18    -0.466925660659E+03    0.10802E-05   -0.11733E-05  4120   0.170E-02
   1 F= -.46692566E+03 E0= -.46692566E+03  d E =-.319153E-12  mag=    12.0000
  in kB      -1.03686    -2.10117    -1.64802     2.20702     0.11339     0.05551
  largest force 5.1 meV/Å
point 5
DAV:  14    -0.466925564657E+03   -0.18399E-06   -0.21533E-06  2608   0.135E-02
   1 F= -.46692556E+03 E0= -.46692556E+03  d E =-.125230E-12  mag=    12.0000
  in kB      -1.09882    -2.19570    -1.67492     2.25804     0.27280    -0.08622
  largest force 27.8 meV/Å
point 6
DAV:  14    -0.466925673311E+03    0.89894E-07   -0.25028E-06  2576   0.110E-02
   1 F= -.46692567E+03 E0= -.46692567E+03  d E =-.202843E-11  mag=    12.0000
  in kB      -0.98634    -2.15831    -1.66287     2.16187     0.08300     0.03839
  largest force 14.5 meV/Å
point 7
DAV:  14    -0.466925600494E+03   -0.76015E-06   -0.13260E-05  4296   0.198E-02
   1 F= -.46692560E+03 E0= -.46692560E+03  d E =-.332181E-11  mag=    12.0000
  in kB      -1.13720    -2.06013    -1.70518     2.19753     0.14906     0.13839
  largest force 43.2 meV/Å
point 8
DAV:  14    -0.466925787667E+03   -0.44320E-06   -0.31344E-06  2928   0.115E-02
   1 F= -.46692579E+03 E0= -.46692579E+03  d E =-.926647E-11  mag=    12.0000
  in kB      -1.05126    -2.15236    -1.72179     2.18138     0.11957     0.03911
  largest force 21.8 meV/Å
point 9
DAV:  14    -0.466925659966E+03   -0.38988E-07   -0.73348E-07  2424   0.963E-03
   1 F= -.46692566E+03 E0= -.46692566E+03  d E =-.273236E-11  mag=    12.0000
  in kB      -1.00699    -2.19565    -1.66413     2.17575     0.11830    -0.01974
  largest force 13.4 meV/Å
point 10
DAV:  14    -0.466925811970E+03   -0.17422E-07   -0.75567E-07  2400   0.964E-03
   1 F= -.46692581E+03 E0= -.46692581E+03  d E =-.474650E-12  mag=    12.0000
  in kB      -1.05273    -2.15648    -1.70353     2.17942     0.10787     0.04478
  largest force 5.6 meV/Å
point 11
DAV:  14    -0.466925832047E+03    0.10624E-06   -0.97993E-07  2160   0.100E-02
   1 F= -.46692583E+03 E0= -.46692583E+03  d E =-.102661E-12  mag=    12.0000
  in kB      -1.04138    -2.17284    -1.70522     2.17015     0.09680     0.03071
  largest force 11.6 meV/Å
point 12
DAV:  14    -0.466925857769E+03   -0.23756E-07   -0.10844E-06  2208   0.108E-02
   1 F= -.46692586E+03 E0= -.46692586E+03  d E =-.457000E-13  mag=    12.0000
  in kB      -1.07390    -2.15692    -1.69931     2.17544     0.13788     0.04984
  largest force 6.0 meV/Å
point 13
DAV:  14    -0.466925890701E+03   -0.57727E-07   -0.87194E-07  2328   0.977E-03
   1 F= -.46692589E+03 E0= -.46692589E+03  d E =-.221863E-13  mag=    12.0000
  in kB      -1.09663    -2.15028    -1.67394     2.17112     0.14492     0.06442
  largest force 9.8 meV/Å
point 14
DAV:  14    -0.466925890929E+03    0.12754E-06   -0.57793E-07  2232   0.808E-03
   1 F= -.46692589E+03 E0= -.46692589E+03  d E =-.279705E-13  mag=    12.0000
  in kB      -1.06661    -2.14767    -1.69334     2.16617     0.13361     0.05874
  largest force 4.6 meV/Å
point 15
DAV:  14    -0.466925891084E+03   -0.53260E-08   -0.18966E-07  1916   0.468E-03
   1 F= -.46692589E+03 E0= -.46692589E+03  d E =-.235610E-13  mag=    12.0000
  in kB      -1.07147    -2.15194    -1.69583     2.16604     0.13454     0.05867
  largest force 3.4 meV/Å
```

The last point's cell, positions and forces are:

```
  volume of cell :      802.10
      direct lattice vectors                 reciprocal lattice vectors
     6.330504800 -0.050562500 -0.038602400     0.158290480  0.026835481  0.018179620
    -1.105794200  6.511246500  0.016736600     0.001282613  0.153775321  0.008919651
    -2.050326400 -1.113771800 19.496323200     0.000312311 -0.000078874  0.051320061

 POSITION                                       TOTAL-FORCE (eV/Angst)
 -----------------------------------------------------------------------------------
      3.56187      4.80818      1.36105         0.000072      0.000212      0.000653
      3.96583      5.45017      2.66595        -0.000134     -0.000086      0.000343
      2.16825      1.23203      3.26337        -0.000082      0.000015      0.000817
      2.31433     -0.20489     11.50385        -0.000829     -0.000028     -0.000189
     -0.64055      1.50077     11.38764         0.000408      0.000567      0.002899
     -0.05381      6.26195      1.07412        -0.000279     -0.000398      0.000716
      4.02176      5.71071      8.31523        -0.001935     -0.000167     -0.000100
      1.32551      1.57479      8.01355         0.000722     -0.000139      0.000299
      1.96071      0.24880     12.56657         0.000083      0.000280      0.000753
      4.30244     -0.46990      9.11935         0.000836      0.000211      0.000081
      1.15085      1.17909      9.14339        -0.001068      0.000551     -0.000868
     -1.45521      1.42360     12.27646        -0.000137     -0.000122     -0.001919
      4.47234      1.98406      1.62543         0.000159      0.000278      0.000714
      4.86935      2.62943      2.92989         0.000061     -0.000140      0.000975
      1.06807      4.80374      3.00083        -0.000272     -0.000004      0.000971
      2.11841      3.18989     11.36172         0.000570      0.000168      0.001284
     -1.46392      4.71487     11.33809         0.000119      0.000614     -0.000361
      1.02930      2.69094      1.34439        -0.000363     -0.000080      0.001038
      3.96312      2.74864      9.06372         0.001756     -0.000726     -0.000661
      0.57773      4.89663      8.04107         0.000379     -0.000178      0.000152
      1.80284      3.47923     12.49384        -0.001362     -0.000454     -0.000246
      4.67271      2.40616      8.14706        -0.001694      0.000198      0.000724
      0.59890      4.37035      9.12793        -0.000270     -0.000278     -0.001092
     -1.29616      4.45861     12.50744         0.000157     -0.000422     -0.000334
      3.02864      5.56919     14.92778        -0.001395      0.000085     -0.001483
      2.69804      3.53462      5.63914         0.000205      0.000665     -0.001103
      3.69731      2.84389     18.14491         0.002176      0.001731     -0.001008
      0.35212      2.14694     15.31589        -0.000043     -0.001811      0.002282
      1.44198     -0.72271     18.53220         0.000895     -0.001329     -0.001403
     -0.27756      0.55720      5.25699         0.000516      0.001189     -0.000844
      2.94017      0.22309      5.61082         0.001646      0.002224     -0.000566
     -1.77578     -0.29897     18.20623         0.000740     -0.000066     -0.003291
     -0.11274      5.41566     15.34186        -0.000858     -0.002985     -0.000970
      0.57618      2.44972     18.53221         0.001622     -0.002147      0.000613
     -0.51472      3.88931      5.29614         0.000154      0.002251     -0.002043
      3.50988      2.31215     14.94486        -0.001888     -0.000168      0.002390
      0.16724      1.01684      2.51993        -0.000262      0.000183      0.000283
      3.04552     -0.04025      1.80426        -0.000083     -0.000162      0.000122
     -0.48616      4.19726      1.50935        -0.000179      0.000244     -0.000133
      2.58948      3.30047      2.82893        -0.000144      0.000225      0.000505
 -----------------------------------------------------------------------------------
    total drift:                               -0.000339     -0.006008      0.001085
```

### From the stresses to their changes

With a finite basis, VASP's normal stresses carry an offset, which its energies don't, and which falls as one over the volume. It can be read from any strain that changes the volume, provided that both its cells settled and stayed in the same state. Between the two signs, Simpson's rule gives the work per volume as (σ₊ + 4σ₀ + σ₋)·ε/3, and the excess of that over the rise in energy per volume, divided by the change in relative volume, is the offset.

| strain | work (MPa) | rise in energy (MPa) | change in relative volume | offset (GPa) |
| --- | --- | --- | --- | --- |
| 1 | 2.79 | -0.10 | 0.020 | 0.144 |
| 2 | 2.77 | -0.19 | 0.020 | 0.148 |
| 3 | 3.11 | 0.39 | 0.020 | 0.136 |

Their median, 0.144 GPa, times the unstrained volume over the cell's own, is taken off every normal stress from here on. The values span 0.012 GPa. That leaves the unstrained cell with a stress of 0.000 0.002 0.010 -0.001 0.002 -0.001 GPa.

Strain 1. Less the offset, the relaxed stress is 0.698 0.100 0.062 0.014 -0.008 0.018 GPa, and the opposite strain's -0.728 -0.115 -0.044 -0.026 0.005 -0.023. Half their difference is 0.713 0.108 0.053 0.020 -0.007 0.021 GPa. From the first points, with the atoms clamped, it is 1.120 0.272 0.387 0.030 -0.165 -0.050 GPa. The atoms relaxed away from where the strain put them. Taking half the difference between the two signs, the root mean square and the largest shift of each element are, in mÅ: O 16.2 and 27.4; Cl 31.1 and 42.5; Rb 29.9 and 46.0; Er 16.2 and 22.0.

Strain 2. Less the offset, the relaxed stress is 0.101 0.545 0.058 0.002 0.009 -0.055 GPa, and the opposite strain's -0.110 -0.586 -0.031 -0.009 0.001 0.045. Half their difference is 0.106 0.565 0.045 0.005 0.004 -0.050 GPa. From the first points, with the atoms clamped, it is 0.270 0.888 0.356 -0.003 -0.022 -0.059 GPa. The atoms relaxed away from where the strain put them. Taking half the difference between the two signs, the root mean square and the largest shift of each element are, in mÅ: O 14.2 and 30.9; Cl 19.3 and 21.7; Rb 19.4 and 26.9; Er 17.8 and 21.2.

Strain 3. Less the offset, the relaxed stress is 0.059 0.047 0.159 0.007 0.003 -0.009 GPa, and the opposite strain's -0.056 -0.062 -0.133 0.004 -0.008 0.009. Half their difference is 0.057 0.055 0.146 0.001 0.006 -0.009 GPa. From the first points, with the atoms clamped, it is 0.382 0.353 1.675 -0.006 -0.210 -0.084 GPa. The atoms relaxed away from where the strain put them. Taking half the difference between the two signs, the root mean square and the largest shift of each element are, in mÅ: O 33.6 and 81.3; Cl 38.9 and 52.1; Rb 37.1 and 49.5; Er 13.9 and 16.6.

Strain 4. Less the offset, the relaxed stress is 0.026 0.003 0.008 0.040 -0.019 0.014 GPa, and the opposite strain's -0.025 -0.011 0.011 -0.039 0.017 -0.014. Half their difference is 0.026 0.007 -0.001 0.039 -0.018 0.014 GPa. From the first points, with the atoms clamped, it is 0.045 -0.004 -0.008 0.518 -0.104 -0.032 GPa. The atoms relaxed away from where the strain put them. Taking half the difference between the two signs, the root mean square and the largest shift of each element are, in mÅ: O 20.8 and 28.7; Cl 39.2 and 56.0; Rb 37.7 and 52.5; Er 15.4 and 20.4.

Strain 5. Less the offset, the relaxed stress is -0.013 0.005 0.020 -0.015 0.066 0.008 GPa, and the opposite strain's 0.009 -0.009 0.001 0.015 -0.059 -0.010. Half their difference is -0.011 0.007 0.010 -0.015 0.062 0.009 GPa. From the first points, with the atoms clamped, it is -0.247 -0.031 -0.314 -0.104 0.571 0.061 GPa. The atoms relaxed away from where the strain put them. Taking half the difference between the two signs, the root mean square and the largest shift of each element are, in mÅ: O 18.8 and 28.0; Cl 41.1 and 45.8; Rb 40.6 and 44.7; Er 17.0 and 18.4.

Strain 6. Less the offset, the relaxed stress is 0.029 -0.077 -0.001 0.015 0.008 0.204 GPa, and the opposite strain's -0.037 0.071 0.025 -0.013 -0.006 -0.217. Half their difference is 0.033 -0.074 -0.013 0.014 0.007 0.210 GPa. From the first points, with the atoms clamped, it is -0.074 -0.088 -0.125 -0.032 0.061 0.352 GPa. The atoms relaxed away from where the strain put them. Taking half the difference between the two signs, the root mean square and the largest shift of each element are, in mÅ: O 15.1 and 29.0; Cl 14.2 and 18.7; Rb 14.6 and 20.2; Er 13.0 and 19.9.

### Checks

The energies give a second estimate of each strain's stiffness, ε·Cε/|ε|², which owes nothing to the stresses. It can be much noisier, since the number of plane waves changes in steps with the cell, and so is only a check against gross errors. The sag is the work done on a cell, by the trapezoid rule, less its rise in energy, as a mean over the two signs. It is near zero if the response is linear, and large if the atoms or electrons fell into another state.

| strain | stiffness from the stresses (GPa) | from the energies (GPa) | mean sag (meV/atom) | largest shift of an atom (mÅ) | largest stress that the fit misses (GPa) |
| --- | --- | --- | --- | --- | --- |
| 1 | 71.3 | 70.7 | 0.004 | 51.7 | 0.002 |
| 2 | 56.5 | 56.7 | -0.001 | 51.8 | 0.005 |
| 3 | 14.6 | 13.0 | 0.010 | 111.4 | 0.005 |
| 4 | 2.6 | 2.8 | -0.003 | 56.3 | 0.002 |
| 5 | 4.2 | 4.1 | 0.001 | 48.4 | 0.002 |
| 6 | 14.0 | 13.7 | 0.005 | 41.5 | 0.001 |

To test the strain's size, strain 6 was repeated at half of it.

For ε₆ = 0.75%, the points were:

```
point 1
DAV:  35    -0.466930691192E+03    0.11745E-05   -0.43058E-06  3144   0.162E-02
   1 F= -.46693069E+03 E0= -.46693069E+03  d E =-.861504E-11  mag=    12.0000
  in kB      -1.06817    -1.01276    -0.90418    -1.74283     0.17558    -0.32356
  largest force 123.7 meV/Å
point 2
DAV:  13    -0.466930776061E+03    0.14375E-05   -0.16554E-05  4304   0.213E-02
   1 F= -.46693078E+03 E0= -.46693078E+03  d E =-.358333E-12  mag=    12.0000
  in kB      -1.71580    -0.98830    -1.35749    -0.93485     0.05356    -0.15811
  largest force 64.2 meV/Å
point 3
DAV:  16    -0.466929279567E+03   -0.93431E-06   -0.90350E-06  3472   0.144E-02
   1 F= -.46692928E+03 E0= -.46692928E+03  d E =-.315626E-12  mag=    12.0000
  in kB      -1.83500    -1.13632    -1.62191    -0.52388    -0.37356     0.25155
  largest force 107.6 meV/Å
point 4
DAV:  17    -0.466931822710E+03   -0.69267E-06   -0.76740E-06  3368   0.150E-02
   1 F= -.46693182E+03 E0= -.46693182E+03  d E =-.527651E-13  mag=    12.0000
  in kB      -1.61866    -1.03150    -1.40317    -1.05220    -0.01171    -0.07238
  largest force 18.3 meV/Å
point 5
DAV:  14    -0.466931742388E+03    0.97396E-07   -0.51771E-06  3416   0.103E-02
   1 F= -.46693174E+03 E0= -.46693174E+03  d E =-.130975E-11  mag=    12.0000
  in kB      -1.54519    -1.09252    -1.45331    -0.93627    -0.13564    -0.06076
  largest force 66.0 meV/Å
point 6
DAV:  17    -0.466929294738E+03   -0.15266E-06   -0.86316E-06  3424   0.129E-02
   1 F= -.46692929E+03 E0= -.46692929E+03  d E =-.150554E-13  mag=    12.0000
  in kB      -1.41604    -1.19053    -1.48992    -0.85483    -0.24876    -0.18363
  largest force 39.4 meV/Å
point 7
DAV:  19    -0.466931337940E+03    0.22520E-06   -0.16195E-06  2392   0.119E-02
   1 F= -.46693134E+03 E0= -.46693134E+03  d E =-.148835E-12  mag=    12.0000
  in kB      -1.43352    -1.09234    -1.37505    -0.99542    -0.11943    -0.17842
  largest force 29.9 meV/Å
point 8
DAV:  14    -0.466931609269E+03    0.85120E-06   -0.25608E-06  2568   0.112E-02
   1 F= -.46693161E+03 E0= -.46693161E+03  d E =-.310900E-13  mag=    12.0000
  in kB      -1.48465    -1.07833    -1.37508    -0.97514    -0.10837    -0.13630
  largest force 22.0 meV/Å
point 9
DAV:  14    -0.466931711442E+03    0.84972E-07   -0.16013E-06  2256   0.104E-02
   1 F= -.46693171E+03 E0= -.46693171E+03  d E =-.405666E-13  mag=    12.0000
  in kB      -1.46118    -1.08683    -1.39206    -1.01018    -0.11614    -0.15660
  largest force 11.6 meV/Å
point 10
DAV:  14    -0.466931786207E+03    0.15584E-05   -0.43320E-06  2944   0.122E-02
   1 F= -.46693179E+03 E0= -.46693179E+03  d E =-.254010E-13  mag=    12.0000
  in kB      -1.45839    -1.06203    -1.38704    -1.02484    -0.09470    -0.15115
  largest force 21.0 meV/Å
point 11
DAV:  14    -0.466931921631E+03   -0.63468E-06   -0.29065E-06  2528   0.120E-02
   1 F= -.46693192E+03 E0= -.46693192E+03  d E =-.314577E-13  mag=    12.0000
  in kB      -1.56283    -1.10026    -1.48307    -0.98230    -0.12672    -0.08492
  largest force 19.6 meV/Å
point 12
DAV:  14    -0.466931883866E+03    0.86995E-07   -0.55478E-07  2208   0.818E-03
   1 F= -.46693188E+03 E0= -.46693188E+03  d E =-.464436E-13  mag=    12.0000
  in kB      -1.48012    -1.10517    -1.44899    -0.99355    -0.10840    -0.17430
  largest force 13.7 meV/Å
point 13
DAV:  14    -0.466931899538E+03    0.18444E-06   -0.17038E-06  2264   0.125E-02
   1 F= -.46693190E+03 E0= -.46693190E+03  d E =-.563658E-13  mag=    12.0000
  in kB      -1.43390    -1.09662    -1.44530    -1.01831    -0.09910    -0.22257
  largest force 18.8 meV/Å
point 14
DAV:  14    -0.466931936436E+03   -0.83084E-07   -0.16504E-06  2192   0.117E-02
   1 F= -.46693194E+03 E0= -.46693194E+03  d E =-.399948E-13  mag=    12.0000
  in kB      -1.46037    -1.07149    -1.42392    -1.02043    -0.09398    -0.17707
  largest force 9.0 meV/Å
point 15
DAV:  14    -0.466931951817E+03   -0.12601E-06   -0.17560E-06  2472   0.104E-02
   1 F= -.46693195E+03 E0= -.46693195E+03  d E =-.481332E-13  mag=    12.0000
  in kB      -1.45892    -1.11101    -1.48437    -1.00614    -0.11378    -0.19460
  largest force 9.4 meV/Å
point 16
DAV:  14    -0.466932008599E+03   -0.71404E-06   -0.17347E-06  2360   0.142E-02
   1 F= -.46693201E+03 E0= -.46693201E+03  d E =-.505657E-13  mag=    12.0000
  in kB      -1.49253    -1.10164    -1.50393    -1.00070    -0.10213    -0.17154
  largest force 12.3 meV/Å
point 17
DAV:  16    -0.466928664591E+03   -0.12074E-05   -0.10949E-05  4080   0.154E-02
   1 F= -.46692866E+03 E0= -.46692866E+03  d E =-.347804E-12  mag=    12.0000
  in kB      -1.82849    -0.98406    -1.79817    -0.94489    -0.03194     0.14564
  largest force 32.8 meV/Å
point 18
DAV:  16    -0.466931787575E+03    0.11403E-06   -0.58324E-06  3496   0.178E-02
   1 F= -.46693179E+03 E0= -.46693179E+03  d E =-.580518E-13  mag=    12.0000
  in kB      -1.57249    -1.03205    -1.51671    -1.03296    -0.05849    -0.10523
  largest force 10.4 meV/Å
point 19
DAV:  14    -0.466931967607E+03    0.40732E-06   -0.37144E-06  3192   0.137E-02
   1 F= -.46693197E+03 E0= -.46693197E+03  d E =-.354801E-13  mag=    12.0000
  in kB      -1.51298    -1.12379    -1.44540    -1.02331    -0.09223    -0.17878
  largest force 26.6 meV/Å
point 20
DAV:  14    -0.466931936672E+03   -0.40891E-08   -0.62291E-07  2352   0.819E-03
   1 F= -.46693194E+03 E0= -.46693194E+03  d E =-.407980E-13  mag=    12.0000
  in kB      -1.46851    -1.08015    -1.43171    -1.02123    -0.09356    -0.17660
  largest force 15.1 meV/Å
point 21
DAV:  33    -0.466931941928E+03   -0.33984E-06   -0.39234E-06  3615   0.115E-02
   1 F= -.46693194E+03 E0= -.46693194E+03  d E =-.737270E-13  mag=    11.9997
  in kB      -1.48277    -1.09712    -1.42743    -1.02071    -0.09292    -0.18097
  largest force 13.8 meV/Å
point 22
DAV:  14    -0.466931936858E+03   -0.10791E-06   -0.91352E-07  2340   0.914E-03
   1 F= -.46693194E+03 E0= -.46693194E+03  d E =-.769131E-12  mag=    12.0000
  in kB      -1.47025    -1.08173    -1.43150    -1.02038    -0.09391    -0.17675
  largest force 13.3 meV/Å
```

For ε₆ = −0.75%, the points were:

```
point 1
DAV:  28    -0.466930740208E+03    0.19971E-05   -0.15606E-05  4776   0.190E-02
   1 F= -.46693074E+03 E0= -.46693074E+03  d E =-.370001E-11  mag=    12.0006
  in kB      -1.76171    -1.83149    -2.09512     1.77343    -0.14760     0.30235
  largest force 127.2 meV/Å
point 2
DAV:  17    -0.466931627844E+03    0.15467E-05   -0.17582E-06  2808   0.144E-02
   1 F= -.46693163E+03 E0= -.46693163E+03  d E =-.496052E-14  mag=    12.0000
  in kB      -1.19819    -1.60693    -1.16417     1.10047     0.05429     0.09438
  largest force 76.3 meV/Å
point 3
DAV:  21    -0.466927748828E+03    0.60970E-06   -0.18869E-06  2880   0.126E-02
   1 F= -.46692775E+03 E0= -.46692775E+03  d E =-.103020E-10  mag=    12.0000
  in kB      -0.19837    -1.55100    -0.37354     0.31945     0.15624    -0.48360
  largest force 150.3 meV/Å
point 4
DAV:   5    -0.466931724031E+03   -0.24185E-06   -0.28216E-06  2760   0.184E-02
   1 F= -.46693172E+03 E0= -.46693172E+03  d E =-.994467E-13  mag=    12.0000
  in kB      -1.22672    -1.72683    -1.51930     1.13132     0.12736    -0.03933
  largest force 15.0 meV/Å
point 5
DAV:  14    -0.466931908681E+03    0.47909E-06   -0.19019E-06  2712   0.117E-02
   1 F= -.46693191E+03 E0= -.46693191E+03  d E =-.552998E-14  mag=    12.0000
  in kB      -1.18982    -1.78457    -1.58358     1.08910     0.03522    -0.01720
  largest force 7.1 meV/Å
point 6
DAV:  14    -0.466931926968E+03   -0.27852E-07   -0.19622E-06  2464   0.114E-02
   1 F= -.46693193E+03 E0= -.46693193E+03  d E =-.160916E-11  mag=    12.0000
  in kB      -1.27898    -1.81767    -1.69762     1.09864     0.10263     0.01828
  largest force 8.4 meV/Å
point 7
DAV:  14    -0.466931955738E+03   -0.15243E-08   -0.13935E-06  2472   0.119E-02
   1 F= -.46693196E+03 E0= -.46693196E+03  d E =-.451262E-11  mag=    12.0000
  in kB      -1.28609    -1.84056    -1.66347     1.12280     0.08415    -0.01747
  largest force 9.2 meV/Å
point 8
DAV:  14    -0.466931955244E+03    0.38515E-07   -0.11452E-06  2248   0.924E-03
   1 F= -.46693196E+03 E0= -.46693196E+03  d E =-.135823E-11  mag=    12.0000
  in kB      -1.25985    -1.77996    -1.56366     1.11393     0.06707     0.02356
  largest force 6.9 meV/Å
point 9
DAV:  14    -0.466931976758E+03    0.62973E-08   -0.14319E-06  2280   0.108E-02
   1 F= -.46693198E+03 E0= -.46693198E+03  d E =-.543399E-12  mag=    12.0000
  in kB      -1.24372    -1.80224    -1.63003     1.09631     0.07854    -0.00072
  largest force 9.2 meV/Å
point 10
DAV:  14    -0.466931974148E+03   -0.60150E-07   -0.76786E-07  2200   0.979E-03
   1 F= -.46693197E+03 E0= -.46693197E+03  d E =-.412481E-12  mag=    12.0000
  in kB      -1.26842    -1.80206    -1.63040     1.09067     0.06412     0.01587
  largest force 10.7 meV/Å
point 11
DAV:  14    -0.466931978600E+03    0.99302E-07   -0.56594E-07  2208   0.735E-03
   1 F= -.46693198E+03 E0= -.46693198E+03  d E =-.314921E-12  mag=    12.0000
  in kB      -1.23653    -1.79259    -1.57526     1.09818     0.08554     0.00543
  largest force 5.6 meV/Å
point 12
DAV:  14    -0.466931990789E+03    0.90175E-07   -0.54479E-07  2352   0.729E-03
   1 F= -.46693199E+03 E0= -.46693199E+03  d E =-.202903E-12  mag=    12.0000
  in kB      -1.24429    -1.78967    -1.58209     1.09887     0.06839     0.01102
  largest force 3.6 meV/Å
point 13
DAV:  14    -0.466931991223E+03   -0.62657E-07   -0.13781E-07  2064   0.372E-03
   1 F= -.46693199E+03 E0= -.46693199E+03  d E =-.151318E-12  mag=    12.0000
  in kB      -1.24505    -1.79031    -1.58376     1.09910     0.06834     0.01085
  largest force 4.1 meV/Å
```

Less the offset, the relaxed stress is 0.003 -0.036 -0.001 0.009 0.018 0.102 GPa, and the opposite strain's -0.020 0.035 0.014 -0.007 -0.001 -0.110. Half their difference is 0.011 -0.035 -0.008 0.008 0.009 0.106 GPa. Doubled, that is 0.023 -0.071 -0.015 0.016 0.019 0.212 GPa, against the whole strain's 0.033 -0.074 -0.013 0.014 0.007 0.210. The difference has a part of 0.0032 GPa that is common to the three normal stresses, and at most 0.0118 GPa besides. The first is read as noise in the pressure, which any strain would have, and over a normal strain of 1% it is 0.32 GPa in a constant. The second holds noise as well as any curvature, and over the whole strain's smallest component, 1.5%, it is 0.78 GPa.

### The tensor

A least-squares fit of a tensor with the crystal's symmetry to all these stresses has 15 to spare. It leaves at most 0.49 GPa unexplained in a constant, and a standard deviation of 0.21 GPa. With the atoms relaxed it is, in GPa:

```
    71.3     10.7      5.5      1.8     -0.7      2.2
    10.7     56.5      5.0      0.5      0.5     -5.0
     5.5      5.0     14.6      0.0      0.6     -0.9
     1.8      0.5      0.0      2.6     -1.1      0.9
    -0.7      0.5      0.6     -1.1      4.2      0.5
     2.2     -5.0     -0.9      0.9      0.5     14.0
```

With the atoms clamped it is:

```
   112.0     27.1     38.4      3.0    -16.5     -4.9
    27.1     88.8     35.4     -0.3     -2.1     -5.9
    38.4     35.4    167.5     -0.5    -20.9     -8.3
     3.0     -0.3     -0.5     34.5     -7.0     -2.2
   -16.5     -2.1    -20.9     -7.0     38.0      4.1
    -4.9     -5.9     -8.3     -2.2      4.1     23.4
```

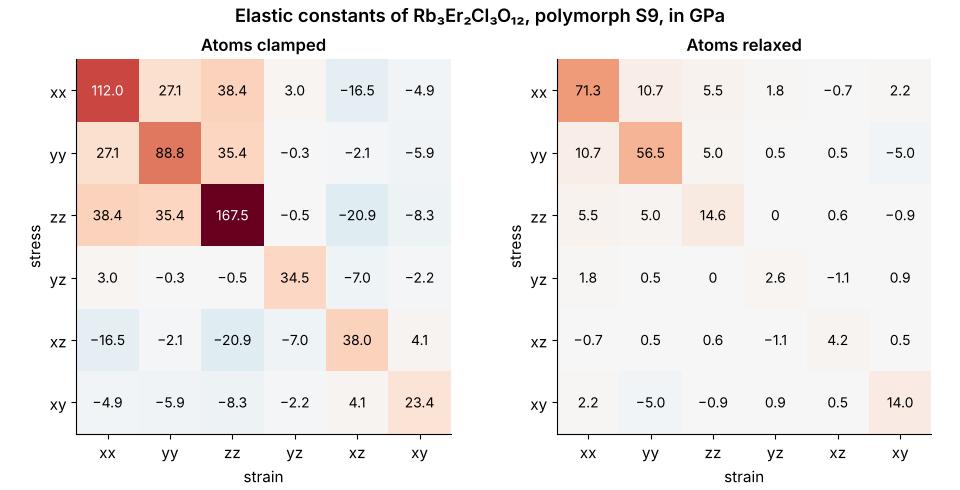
The elastic constants of polymorph S9 in GPa, with the atoms carried along by the strain (left) and after they relax (right). The atoms' own relaxation lowers the six diagonal constants by 36 to 92%.

The error bar of a constant is taken as the root of the summed squares of the fit's scatter and the change with the size of the strain, which is √(0.21² + 0.78²) = 0.81 GPa. A constant with an index of 1, 2 or 3 also has the noise in the pressure, which makes √(0.81² + 0.32²) = 0.87 GPa. It covers those alone, as far as the runs here test them. It leaves out the k-mesh, which wasn't tested, the cutoff, the Fourier grids, the limit on forces, the stress left in the unstrained cell, the functional's error and the effect of temperature.

A crystal is mechanically stable if every strain costs energy, which needs all six eigenvalues to be positive in Kelvin's form, where each shear's row and column is multiplied by √2. They are 3.8, 9.2, 13.9, 26.0, 53.4 and 77.8 GPa. It is mechanically stable, since the tensor's least eigenvalue is 3.8 GPa, for a strain in the proportions ε₄ = 1, ε₅ = 0.52, ε₆ = −0.11. This tests uniform strains only. The atoms relax within each strained cell's own size and symmetry, so an unstable vibration need not show.

In 5 of the 15 cells the relaxation stopped above the limit on forces, at up to 13 meV/Å.

Its stability has little margin, since 46 of 1,000 tensors drawn with the error bars as standard deviations are unstable.

### A polycrystal's moduli

The compliance is the tensor's inverse. In 1/TPa it is:

```
   15.13    -2.63    -5.10    -7.97     1.89    -3.11
   -2.63    19.38    -4.94    -6.43    -4.51     7.55
   -5.10    -4.94    72.73    -1.78   -12.15     4.14
   -7.97    -6.43    -1.78   453.84   124.97   -36.31
    1.89    -4.51   -12.15   124.97   279.51   -21.48
   -3.11     7.55     4.14   -36.31   -21.48    77.92
```

Voigt's bound gives every grain the same strain. With A = C₁₁ + C₂₂ + C₃₃ = 142.5, B = C₁₂ + C₁₃ + C₂₃ = 21.2 and D = C₄₄ + C₅₅ + C₆₆ = 20.8 GPa, the bulk modulus is (A + 2B)/9 = 20.5 GPa and the shear modulus (A − B + 3D)/15 = 12.2 GPa. Reuss's bound gives every grain the same stress. The same sums of the compliance are A′ = 107.23, B′ = -12.67 and D′ = 811.27 per TPa, so the bulk modulus is 1/(A′ + 2B′) = 12.2 GPa and the shear modulus 15/(4A′ − 4B′ + 3D′) = 5.1 GPa.

Hill's means of the two bounds are K = 16.4 GPa and G = 8.7 GPa. Young's modulus is then 9KG/(3K + G) = 22.2 GPa, and Poisson's ratio (3K − 2G)/(6K + 2G) = 0.274. The universal index of anisotropy comes from the ratios of the bounds, as 5 × 12.246/5.149 + 20.533/12.213 − 6 = 7.57, where an isotropic solid has 0. The bounds are so far apart that the means are only a rough guide.

Pugh's ratio K/G is 1.88. The larger it is, the more easily the crystal shears for its resistance to compression.

### How it depends on direction

Written with four indices, C_ijkl is the entry of Voigt's matrix, and S_ijkl is that of the compliance above, halved for each of its two pairs of indices that is a shear. Along a unit vector n, Young's modulus is 1/(S_ijkl n_i n_j n_k n_l), and the linear compressibility, by which a pressure shortens that direction, is S_ijkk n_i n_j. The shear modulus and Poisson's ratio also depend on a second direction at right angles, so the table has their ranges. The squares of the three sound speeds are the eigenvalues of C_ijkl n_j n_l over the density. The directions are those of the conventional cell.

| direction | Young's modulus (GPa) | linear compressibility (1/TPa) | shear modulus (GPa) | Poisson's ratio | sound speeds (km/s) |
| --- | --- | --- | --- | --- | --- |
| [1 0 0] | 66.2 | 7.49 | 3.5 to 13.2 | -0.05 to 0.55 | 1.06, 1.95, 4.40 |
| [0 1 0] | 55.8 | 10.30 | 2.4 to 12.9 | 0.11 to 0.31 | 0.90, 1.89, 3.99 |
| [0 0 1] | 12.6 | 64.42 | 2.0 to 4.9 | 0.07 to 0.12 | 0.75, 1.23, 1.97 |
| [1 1 0] | 33.1 | 14.31 | 2.0 to 27.0 | 0.07 to 0.45 | 0.75, 2.69, 3.58 |
| [1 −1 0] | 40.3 | 5.07 | 4.3 to 26.7 | 0.08 to 0.72 | 1.11, 2.72, 3.85 |
| [1 0 1] | 14.0 | 57.69 | 2.1 to 4.8 | 0.07 to 0.12 | 0.98, 1.29, 2.04 |
| [1 0 −1] | 9.9 | 60.26 | 2.3 to 6.9 | 0.04 to 0.36 | 0.98, 1.70, 2.16 |
| [0 1 1] | 11.5 | 55.65 | 2.2 to 5.8 | 0.08 to 0.28 | 1.11, 1.47, 1.99 |
| [0 1 −1] | 8.8 | 62.09 | 2.8 to 5.2 | 0.04 to 0.41 | 1.13, 1.51, 1.98 |
| [1 1 1] | 10.2 | 51.91 | 2.8 to 5.0 | 0.04 to 0.43 | 1.31, 1.32, 1.98 |
| [1 1 −1] | 7.0 | 60.79 | 3.7 to 6.5 | 0.10 to 0.48 | 1.45, 1.73, 1.97 |
| [1 −1 1] | 11.7 | 54.04 | 2.5 to 6.0 | -0.06 to 0.42 | 1.26, 1.58, 2.18 |
| [1 −1 −1] | 11.7 | 51.06 | 2.4 to 8.0 | 0.06 to 0.34 | 1.35, 1.63, 2.37 |

Over all directions, given as Cartesian unit vectors, Young's modulus runs from 5.9 GPa along (-0.37, -0.58, 0.73) to 67.1 GPa along (1.00, 0.07, 0.00), and the linear compressibility runs from 4.68 per TPa along (0.88, -0.48, 0.05) to 65.04 per TPa along (-0.14, -0.16, 0.98). The shear modulus runs from 1.9 to 27.3 GPa, and Poisson's ratio from -0.52 to 0.96. For some directions of pull it widens sideways, with a negative Poisson's ratio.

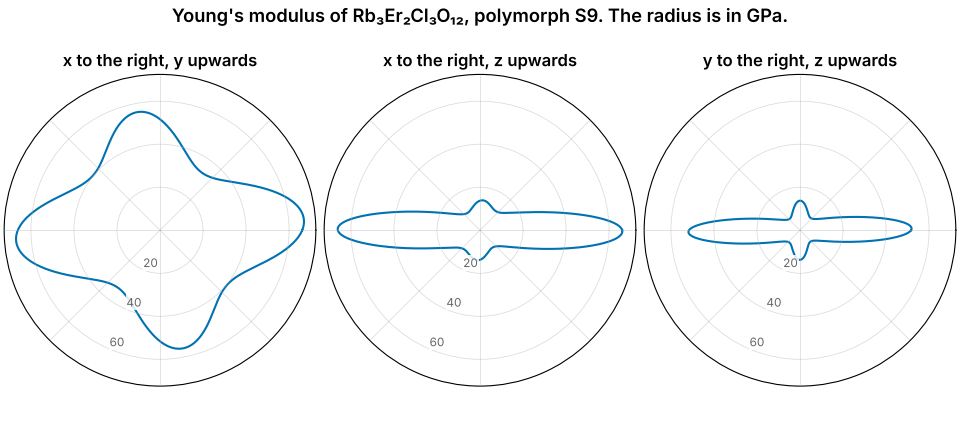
Young's modulus of polymorph S9 along each direction in the three Cartesian planes. An isotropic solid would give three equal circles. Over all directions, in these planes or not, it runs from 5.9 to 67.1 GPa.

### Sound and the Debye temperature

With the standard atomic masses, the cell's 1778.52 u in 802.14 Å³ make a density ρ of 3.682 g/cm³. In a polycrystal the longitudinal speed is √((K + 4G/3)/ρ) = 2.756 km/s and the transverse √(G/ρ) = 1.537 km/s. With these as v_l and v_t, Debye's mean speed is v = [(2/v_t³ + 1/v_l³)/3]^(−1/3) = 1.711 km/s. Averaging the single crystal's own 1/v³ over directions gives 1.464 km/s instead. With 40 atoms in the cell, Debye's wave number is k_D = (6π² N/V)^(1/3) = 1.4347 per Å, and the Debye temperature is ħ k_D v/k_B = 188 K. It governs the lattice's heat capacity at low temperatures, and ignores the optical branches.

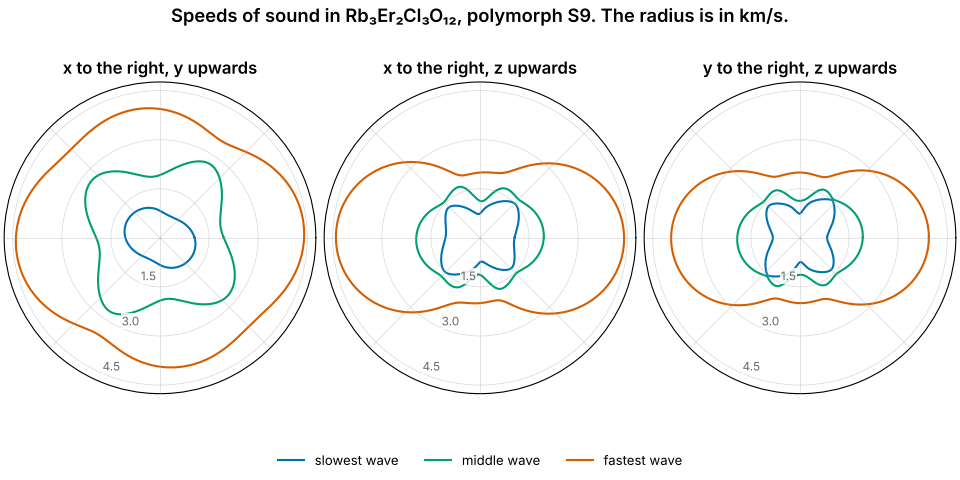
The phase speeds of the three sound waves of polymorph S9 along each direction in the three Cartesian planes. In these planes the slowest falls to 0.73 km/s, and the fastest reaches 4.41 km/s.

For error bars, the working above was repeated on 1,000 tensors. In each, every independent constant was shifted by a Gaussian draw with a standard deviation of 0.81 GPa. The noise in the pressure, 0.32 GPa, was drawn once for all the constants whose indices are both at most 3, and separately for each that has one such index. 46 of those tensors were unstable, and were left out. Half the range that holds the middle 68% of the results gives K = 16.4 ± 0.6 GPa, G = 8.7 ± 0.8 GPa, a Young's modulus of 22.2 ± 1.7 GPa, a Poisson's ratio of 0.274 ± 0.017, a longitudinal speed of 2.76 ± 0.06 km/s, a transverse speed of 1.54 ± 0.07 km/s and a Debye temperature of 188 ± 8 K. These leave out the uncertainty of Hill's mean itself, which the bounds put within ±4.2 GPa for K and ±3.5 GPa for G.

### Films

A film that is held to a substrate has an equal strain e in its plane and no stress on its faces. Its energy per volume is M e², where M is the plane's biaxial modulus, and its strain along the normal is proportional to e. The tensor gives these for the low-index planes:

| plane | biaxial modulus (GPa) | normal strain over e | energy at a misfit of 2% (meV/atom) |
| --- | --- | --- | --- |
| (1 0 0) | 39.2 | -0.27 | 2.0 |
| (0 1 0) | 44.9 | -0.33 | 2.2 |
| (0 0 1) | 69.9 | -0.71 | 3.5 |
| (1 1 0) | 32.2 | -0.62 | 1.6 |
| (1 0 1) | 36.6 | -0.59 | 1.8 |
| (1 0 −1) | 40.1 | -0.29 | 2.0 |
| (1 −1 0) | 26.1 | -0.56 | 1.3 |
| (0 1 1) | 39.4 | -0.83 | 2.0 |
| (0 1 −1) | 45.5 | -0.50 | 2.3 |
| (1 1 1) | 30.8 | -0.83 | 1.5 |
| (1 1 −1) | 30.6 | -0.76 | 1.5 |
| (1 −1 1) | 25.9 | -0.65 | 1.3 |
| (1 −1 −1) | 26.3 | -0.59 | 1.3 |

### How far to trust it

These are the constants of a perfect crystal at 0 K without vibrations. Warming usually softens a crystal, and pores soften a polycrystal much more. No error bar here covers the functional's own error. The cell has no centre of inversion, so a strain may polarise it. These constants are at zero electric field, and the sound speeds leave out the stiffening that such a polarisation would bring.

## Vibrations at the zone centre, in DFT: polymorph S9 of Rb3Er2Cl3O12

### The relaxed cell

A calculation with spin can converge on a state that isn't the lowest. No Hubbard U was used, and no other start of the spins was tried here. The relaxed cell has a net moment of 4.00 μB, with opposed moments (10 O up, 6 O down). An atom's moment is a sum in a sphere about it, so the atoms' needn't add up to the cell's.

Frequencies are curvatures of the energy at its minimum, and a low one moves a lot with a small error in the structure. So the cell and the atoms were relaxed again with the settings that give the forces: r²SCAN+rVV10 in our DFT code, with projector-augmented waves up to 500 eV and a mesh of 5×5×2 k-points through Γ. All the runs here are without spin–orbit coupling. Our DFT code's steps follow, between which the energy can also shift slightly as the basis follows the cell. The aim was forces under 0.004 eV/Å and stresses under 0.01 GPa.

| Step | Energy above the lowest (meV/atom) | Largest force component (eV/Å) | Pressure (GPa) |
| --- | --- | --- | --- |
| 1 | 2.262 | 0.2070 | -0.960 |
| 2 | 1.721 | 0.6511 | -0.118 |
| 3 | 0.269 | 0.1022 | 0.023 |
| 4 | 0.160 | 0.1041 | 0.000 |
| 5 | 0.094 | 0.0408 | -0.033 |
| 6 | 0.048 | 0.0126 | -0.001 |
| 7 | 0.021 | 0.0252 | -0.001 |
| 8 | 0.010 | 0.0131 | -0.002 |
| 9 | 0.003 | 0.0129 | -0.002 |
| 10 | 0.002 | 0.0077 | 0.001 |
| 11 | 0.000 | 0.0012 | 0.000 |
| 12 | 0.000 | 0.0023 | 0.000 |

The volume went from 20.807 to 19.926 Å³ per atom. The total energy at rest is -1837.2964 eV per atom, which compares only with runs of the same build and settings. The space group is P1 and the point group 1. The gap on this mesh is 0.29 eV. The primitive cell that it returned, averaged over that symmetry, has these vectors, as rows in Å. They fix the Cartesian axes x, y and z of every tensor below:

```
 6.3178  -0.0152   0.0801
-1.0500   6.4942   0.0588
-1.4968  -1.0771  19.4029
```

| Atom | Fractional coordinates in the primitive cell | Moment (μB) |
| --- | --- | --- |
| O1 | 0.71113 0.76811 0.07006 | 0.00 |
| O2 | 0.80666 0.87709 0.13671 | 0.00 |
| O3 | 0.41583 0.23052 0.16811 | 0.00 |
| O4 | 0.57010 0.07534 0.58166 | 0.56 |
| O5 | 0.16701 0.25124 0.60955 | -0.57 |
| O6 | 0.17518 0.98666 0.05328 | 0.00 |
| O7 | 0.86277 0.96479 0.42131 | 0.57 |
| O8 | 0.32895 0.31430 0.41085 | 0.57 |
| O9 | 0.56728 0.12070 0.64199 | 0.56 |
| O10 | 0.90376 -0.02364 0.48285 | 0.57 |
| O11 | 0.34558 0.29060 0.47205 | 0.57 |
| O12 | 0.01104 0.32667 0.62138 | -0.56 |
| O13 | 0.78285 0.33859 0.08443 | 0.00 |
| O14 | 0.87734 0.44795 0.15108 | 0.00 |
| O15 | 0.33334 0.77831 0.15338 | 0.00 |
| O16 | 0.60267 0.56620 0.58213 | 0.57 |
| O17 | 0.19814 0.76713 0.58433 | -0.56 |
| O18 | 0.25515 0.43928 0.06857 | 0.00 |
| O19 | 0.91631 0.43804 0.47659 | -0.56 |
| O20 | 0.30709 0.83071 0.41723 | 0.55 |
| O21 | 0.68296 0.66246 0.63370 | 0.57 |
| O22 | 0.90051 0.42247 0.41450 | -0.57 |
| O23 | 0.42281 0.76034 0.45848 | 0.59 |
| O24 | 0.21507 0.78193 0.64635 | -0.56 |
| Cl1 | 0.93606 0.01333 0.76541 | 0.00 |
| Cl2 | 0.58542 0.60088 0.28986 | 0.00 |
| Cl3 | 1.00588 0.62359 0.93133 | 0.00 |
| Cl4 | 0.42507 0.48353 0.78411 | 0.00 |
| Cl5 | 0.55935 0.07309 0.95101 | 0.00 |
| Cl6 | 0.02960 0.13747 0.26869 | 0.01 |
| Rb1 | 0.53375 0.09171 0.28871 | 0.00 |
| Rb2 | 0.05744 0.13392 0.93249 | 0.00 |
| Rb3 | 0.43928 0.98611 0.78701 | 0.00 |
| Rb4 | 0.50564 0.55912 0.95030 | 0.00 |
| Rb5 | 0.08353 0.65117 0.27124 | 0.00 |
| Rb6 | 0.92508 0.51383 0.76708 | 0.00 |
| Er1 | 0.08488 0.19021 0.12915 | 0.00 |
| Er2 | 0.50478 0.02604 0.09242 | 0.00 |
| Er3 | 0.05617 0.67268 0.07627 | 0.00 |
| Er4 | 0.53309 0.54520 0.14536 | 0.00 |

The PAW data set of Er is a trivalent one, with the 4f shell in the core. That fixes the shell's number of electrons, and leaves it with no bands and no magnetic moment in this calculation. So transitions from or to 4f levels are in none of the results, and nor is any coupling of those transitions to the vibrations.

The spins are collinear and not all parallel, with 4.0 μB in the cell: opposed moments (10 O up, 6 O down); started from the lowest order of the magnetic calculations.

The tensors are averaged over the crystal's symmetry without its spins, which this order may break slightly.

On the 5×5×2 k-mesh, r²SCAN+rVV10 gives this structure a gap of only 0.29 eV, and the bands may come closer or overlap between the mesh's points. The levels are filled with a Gaussian smearing of 0.05 eV, which can leave those at the gap's edges partly filled, so the frequencies can depend on that width. The response to an electric field wasn't calculated, as that is done here only for gaps above 0.3 eV.

### Displaced cells and force constants

Each atom that symmetry doesn't relate to an earlier one was moved by 0.015 Å, in as many directions as its site's symmetry needs, and in both senses unless symmetry turns one into the other. That takes 240 cells, where there would be 240 without symmetry. Our DFT code returned these energies in eV (at zero smearing) and forces along x, y and z in eV/Å, with the shifts in Å:

```
at rest; energy -73491.854382
O1 0.00031 0.00053 -0.00012
O2 0.00015 0.00002 0.00001
O3 0.00003 0.00024 -0.00038
O4 -0.00039 0.00011 0.00128
O5 -0.00077 0.00042 0.00016
O6 -0.00026 -0.00003 0.00003
O7 0.00022 -0.00026 0.00151
O8 -0.00027 -0.00008 -0.00018
O9 0.00013 -0.00020 -0.00107
O10 -0.00006 -0.00044 -0.00154
O11 -0.00013 0.00015 -0.00007
O12 0.00073 -0.00014 -0.00036
O13 0.00013 0.00029 -0.00015
O14 -0.00024 -0.00051 0.00014
O15 -0.00011 -0.00011 -0.00006
O16 0.00061 0.00126 0.00226
O17 -0.00043 -0.00063 -0.00048
O18 -0.00008 -0.00010 -0.00001
O19 0.00018 -0.00024 -0.00082
O20 0.00020 -0.00041 0.00037
O21 -0.00079 -0.00130 -0.00229
O22 0.00017 0.00099 0.00073
O23 -0.00012 0.00014 -0.00033
O24 0.00012 0.00017 0.00041
Cl1 0.00022 0.00000 -0.00011
Cl2 -0.00015 0.00009 -0.00010
Cl3 0.00002 0.00008 0.00021
Cl4 -0.00005 -0.00001 0.00003
Cl5 0.00000 -0.00004 0.00011
Cl6 -0.00003 -0.00007 0.00008
Rb1 -0.00005 0.00017 0.00010
Rb2 0.00005 0.00004 0.00005
Rb3 0.00019 0.00012 -0.00016
Rb4 -0.00003 -0.00008 0.00007
Rb5 -0.00008 -0.00035 0.00019
Rb6 0.00014 0.00007 0.00019
Er1 0.00043 0.00014 0.00006
Er2 -0.00040 0.00017 -0.00023
Er3 0.00066 -0.00004 0.00001
Er4 -0.00030 -0.00019 0.00054

O1 moved by 0.01500 -0.00004 0.00019; energy -73491.853240
O1 -0.15223 -0.01436 -0.04783
O2 0.03296 0.03744 0.06537
O3 0.00871 -0.00017 -0.00713
O4 -0.00038 0.00011 0.00125
O5 -0.00076 0.00042 0.00016
O6 0.01115 0.00765 0.00448
O7 0.00021 -0.00027 0.00159
O8 -0.00024 -0.00006 -0.00022
O9 0.00013 -0.00020 -0.00104
O10 -0.00006 -0.00043 -0.00161
O11 -0.00014 0.00013 -0.00002
O12 0.00072 -0.00014 -0.00036
O13 -0.00100 -0.00551 0.00236
O14 -0.00227 -0.00401 0.00186
O15 0.02047 0.00341 -0.00443
O16 0.00061 0.00125 0.00224
O17 -0.00043 -0.00063 -0.00049
O18 0.01341 -0.00742 0.00071
O19 0.00019 -0.00025 -0.00085
O20 0.00020 -0.00041 0.00037
O21 -0.00080 -0.00130 -0.00228
O22 0.00015 0.00101 0.00078
O23 -0.00012 0.00014 -0.00033
O24 0.00012 0.00017 0.00043
Cl1 0.00019 0.00002 -0.00031
Cl2 -0.00061 -0.00039 -0.00152
Cl3 0.00076 -0.00062 -0.00199
Cl4 0.00000 -0.00005 -0.00002
Cl5 0.00018 -0.00185 0.00269
Cl6 0.00021 0.00127 0.00161
Rb1 0.00005 0.00005 0.00112
Rb2 -0.00029 -0.00062 0.00098
Rb3 0.00013 0.00006 -0.00019
Rb4 0.00161 0.00150 0.00321
Rb5 -0.00075 0.00008 -0.00064
Rb6 0.00018 0.00012 0.00049
Er1 -0.00511 -0.00291 -0.00087
Er2 0.01807 -0.01589 0.00166
Er3 0.03575 -0.00490 0.00001
Er4 0.01902 0.00754 -0.02120

O1 moved by -0.01500 0.00004 -0.00019; energy -73491.853239
O1 0.15125 0.01538 0.04620
O2 -0.03400 -0.03761 -0.06587
O3 -0.00876 0.00074 0.00659
O4 -0.00039 0.00012 0.00131
O5 -0.00077 0.00042 0.00016
O6 -0.01150 -0.00748 -0.00437
O7 0.00023 -0.00025 0.00143
O8 -0.00029 -0.00010 -0.00015
O9 0.00013 -0.00019 -0.00109
O10 -0.00007 -0.00045 -0.00146
O11 -0.00012 0.00017 -0.00012
O12 0.00073 -0.00013 -0.00035
O13 0.00122 0.00621 -0.00267
O14 0.00180 0.00285 -0.00146
O15 -0.02102 -0.00362 0.00476
O16 0.00061 0.00126 0.00227
O17 -0.00042 -0.00063 -0.00046
O18 -0.01319 0.00675 -0.00076
O19 0.00017 -0.00023 -0.00079
O20 0.00019 -0.00041 0.00036
O21 -0.00079 -0.00131 -0.00230
O22 0.00019 0.00097 0.00067
O23 -0.00011 0.00014 -0.00033
O24 0.00012 0.00016 0.00040
Cl1 0.00026 -0.00002 0.00007
Cl2 0.00033 0.00058 0.00130
Cl3 -0.00078 0.00078 0.00242
Cl4 -0.00009 0.00003 0.00007
Cl5 -0.00014 0.00175 -0.00246
Cl6 -0.00028 -0.00142 -0.00146
Rb1 -0.00018 0.00029 -0.00091
Rb2 0.00040 0.00070 -0.00087
Rb3 0.00026 0.00018 -0.00013
Rb4 -0.00174 -0.00179 -0.00327
Rb5 0.00060 -0.00078 0.00103
Rb6 0.00011 0.00002 -0.00011
Er1 0.00616 0.00337 0.00087
Er2 -0.02037 0.01813 -0.00174
Er3 -0.02993 0.00393 0.00055
Er4 -0.01982 -0.00858 0.02279

O1 moved by -0.00239 0.01481 0.00013; energy -73491.853324
O1 0.01099 -0.14080 -0.08622
O2 0.03220 0.05417 0.10121
O3 -0.00562 0.02014 0.01205
O4 -0.00038 0.00011 0.00127
O5 -0.00076 0.00042 0.00016
O6 -0.00293 -0.00353 0.00153
O7 0.00021 -0.00027 0.00145
O8 -0.00024 -0.00003 -0.00019
O9 0.00013 -0.00019 -0.00106
O10 -0.00004 -0.00043 -0.00148
O11 -0.00015 0.00011 -0.00004
O12 0.00072 -0.00013 -0.00035
O13 -0.00474 0.01484 -0.00614
O14 -0.00327 0.00710 -0.00066
O15 -0.00293 -0.00885 -0.00001
O16 0.00061 0.00126 0.00226
O17 -0.00043 -0.00063 -0.00049
O18 0.00078 0.00784 -0.00057
O19 0.00019 -0.00025 -0.00089
O20 0.00021 -0.00043 0.00038
O21 -0.00079 -0.00131 -0.00229
O22 0.00015 0.00101 0.00081
O23 -0.00013 0.00016 -0.00035
O24 0.00012 0.00016 0.00042
Cl1 0.00025 -0.00005 -0.00018
Cl2 -0.00025 0.00000 -0.00239
Cl3 -0.00061 -0.00011 0.00194
Cl4 -0.00009 0.00010 0.00026
Cl5 -0.00304 0.00321 -0.00499
Cl6 0.00121 0.00080 0.00200
Rb1 0.00025 0.00031 -0.00063
Rb2 -0.00048 -0.00089 0.00050
Rb3 0.00024 0.00026 0.00010
Rb4 0.00145 0.00241 0.00344
Rb5 0.00003 -0.00024 0.00106
Rb6 0.00012 0.00001 0.00002
Er1 -0.00047 -0.00751 0.00490
Er2 -0.01913 0.02391 -0.00787
Er3 -0.01210 0.01140 0.00086
Er4 0.00871 0.01591 -0.01977

O1 moved by 0.00239 -0.01481 -0.00013; energy -73491.853308
O1 -0.00865 0.14238 0.08212
O2 -0.03109 -0.05531 -0.09915
O3 0.00561 -0.01937 -0.01252
O4 -0.00039 0.00011 0.00129
O5 -0.00076 0.00042 0.00016
O6 0.00231 0.00339 -0.00154
O7 0.00024 -0.00024 0.00157
O8 -0.00029 -0.00013 -0.00018
O9 0.00013 -0.00020 -0.00107
O10 -0.00008 -0.00045 -0.00159
O11 -0.00012 0.00019 -0.00010
O12 0.00073 -0.00014 -0.00036
O13 0.00513 -0.01443 0.00595
O14 0.00293 -0.00839 0.00101
O15 0.00269 0.00858 -0.00012
O16 0.00061 0.00125 0.00225
O17 -0.00043 -0.00063 -0.00047
O18 -0.00098 -0.00799 0.00052
O19 0.00017 -0.00023 -0.00076
O20 0.00019 -0.00038 0.00036
O21 -0.00080 -0.00130 -0.00229
O22 0.00018 0.00097 0.00065
O23 -0.00010 0.00013 -0.00032
O24 0.00012 0.00017 0.00041
Cl1 0.00019 0.00005 -0.00006
Cl2 -0.00003 0.00020 0.00219
Cl3 0.00065 0.00027 -0.00150
Cl4 -0.00001 -0.00011 -0.00020
Cl5 0.00301 -0.00336 0.00517
Cl6 -0.00127 -0.00095 -0.00185
Rb1 -0.00036 0.00003 0.00082
Rb2 0.00057 0.00096 -0.00039
Rb3 0.00015 -0.00002 -0.00043
Rb4 -0.00161 -0.00268 -0.00356
Rb5 -0.00018 -0.00046 -0.00067
Rb6 0.00016 0.00013 0.00035
Er1 0.00138 0.00778 -0.00481
Er2 0.01599 -0.02146 0.00790
Er3 0.01421 -0.01149 -0.00084
Er4 -0.01022 -0.01731 0.02213

O1 moved by -0.00115 -0.00083 0.01493; energy -73491.852261
O1 -0.03246 -0.08297 -0.29321
O2 0.06313 0.10499 0.21867
O3 -0.00089 -0.01073 -0.00651
O4 -0.00044 0.00014 0.00154
O5 -0.00078 0.00041 0.00015
O6 -0.00615 -0.00247 -0.00778
O7 0.00021 -0.00025 0.00127
O8 -0.00031 0.00002 -0.00051
O9 0.00012 -0.00020 -0.00129
O10 -0.00003 -0.00046 -0.00135
O11 -0.00010 0.00007 0.00022
O12 0.00071 -0.00009 -0.00034
O13 0.00049 0.00239 -0.00262
O14 0.00185 -0.00109 -0.00315
O15 -0.00669 0.00209 -0.00323
O16 0.00062 0.00129 0.00236
O17 -0.00039 -0.00061 -0.00033
O18 -0.00246 0.00370 -0.00800
O19 0.00015 -0.00021 -0.00066
O20 0.00028 -0.00048 0.00046
O21 -0.00075 -0.00134 -0.00241
O22 0.00018 0.00098 0.00056
O23 -0.00018 0.00020 -0.00041
O24 0.00011 0.00013 0.00030
Cl1 0.00022 0.00000 0.00099
Cl2 -0.00048 -0.00038 0.00121
Cl3 -0.00221 0.00120 0.00122
Cl4 -0.00009 -0.00008 0.00161
Cl5 0.00335 -0.00469 0.00322
Cl6 0.00168 0.00270 0.00195
Rb1 0.00052 -0.00012 -0.00083
Rb2 0.00082 0.00102 -0.00022
Rb3 0.00018 0.00011 -0.00158
Rb4 0.00257 0.00373 0.00899
Rb5 -0.00068 0.00039 -0.00001
Rb6 0.00015 0.00007 -0.00109
Er1 -0.00051 -0.00106 0.01283
Er2 -0.00841 0.00524 0.01503
Er3 0.00580 -0.00352 0.01480
Er4 -0.01915 -0.02013 0.04824

O1 moved by 0.00115 0.00083 -0.01493; energy -73491.852332
O1 0.02950 0.07751 0.27907
O2 -0.05730 -0.09625 -0.20581
O3 0.00100 0.01084 0.00558
O4 -0.00033 0.00009 0.00102
O5 -0.00075 0.00043 0.00018
O6 0.00562 0.00242 0.00780
O7 0.00023 -0.00027 0.00174
O8 -0.00022 -0.00018 0.00013
O9 0.00013 -0.00019 -0.00083
O10 -0.00010 -0.00042 -0.00172
O11 -0.00016 0.00023 -0.00036
O12 0.00074 -0.00018 -0.00037
O13 -0.00028 -0.00164 0.00229
O14 -0.00227 0.00008 0.00347
O15 0.00643 -0.00224 0.00308
O16 0.00060 0.00122 0.00215
O17 -0.00047 -0.00065 -0.00063
O18 0.00226 -0.00374 0.00792
O19 0.00021 -0.00027 -0.00098
O20 0.00011 -0.00033 0.00028
O21 -0.00083 -0.00127 -0.00217
O22 0.00016 0.00100 0.00090
O23 -0.00005 0.00008 -0.00025
O24 0.00013 0.00020 0.00053
Cl1 0.00022 0.00000 -0.00121
Cl2 0.00017 0.00055 -0.00144
Cl3 0.00231 -0.00108 -0.00083
Cl4 -0.00001 0.00006 -0.00153
Cl5 -0.00340 0.00470 -0.00305
Cl6 -0.00174 -0.00283 -0.00179
Rb1 -0.00061 0.00044 0.00102
Rb2 -0.00073 -0.00095 0.00030
Rb3 0.00021 0.00013 0.00126
Rb4 -0.00282 -0.00417 -0.00933
Rb5 0.00051 -0.00106 0.00040
Rb6 0.00013 0.00007 0.00147
Er1 0.00120 0.00117 -0.01253
Er2 0.00766 -0.00497 -0.01550
Er3 -0.00474 0.00341 -0.01480
Er4 0.01724 0.01802 -0.04538

O2 moved by 0.01500 -0.00004 0.00019; energy -73491.853588
O1 0.03448 0.03868 0.06771
O2 -0.10526 -0.03421 -0.06600
O3 0.00732 -0.00050 -0.00092
O4 -0.00039 0.00011 0.00128
O5 -0.00076 0.00042 0.00016
O6 0.02937 0.00747 -0.00854
O7 0.00021 -0.00026 0.00143
O8 -0.00024 -0.00005 -0.00026
O9 0.00013 -0.00020 -0.00106
O10 -0.00005 -0.00043 -0.00148
O11 -0.00015 0.00012 0.00000
O12 0.00073 -0.00014 -0.00036
O13 -0.00178 -0.00262 0.00007
O14 -0.00133 -0.00592 0.00021
O15 0.02532 0.00674 0.00298
O16 0.00061 0.00126 0.00225
O17 -0.00043 -0.00063 -0.00048
O18 0.01013 0.00110 0.00073
O19 0.00019 -0.00025 -0.00088
O20 0.00021 -0.00040 0.00038
O21 -0.00080 -0.00130 -0.00229
O22 0.00015 0.00099 0.00080
O23 -0.00012 0.00014 -0.00032
O24 0.00012 0.00017 0.00042
Cl1 0.00020 0.00001 -0.00021
Cl2 -0.00023 0.00038 -0.00103
Cl3 0.00012 -0.00015 -0.00114
Cl4 0.00000 -0.00004 0.00017
Cl5 0.00023 -0.00074 0.00123
Cl6 0.00088 0.00016 0.00196
Rb1 -0.00017 0.00058 0.00114
Rb2 0.00017 -0.00010 0.00055
Rb3 0.00016 0.00009 -0.00020
Rb4 0.00018 -0.00052 -0.00092
Rb5 -0.00075 0.00013 -0.00118
Rb6 0.00016 0.00010 0.00034
Er1 0.00239 0.00023 -0.00142
Er2 0.00198 -0.00993 0.00525
Er3 -0.00567 0.00854 -0.00295
Er4 0.00266 -0.00908 0.00268

O2 moved by -0.01500 0.00004 -0.00019; energy -73491.853584
O1 -0.03243 -0.03733 -0.06737
O2 0.10547 0.03305 0.06747
O3 -0.00728 0.00096 0.00029
O4 -0.00039 0.00011 0.00128
O5 -0.00076 0.00042 0.00016
O6 -0.02981 -0.00747 0.00837
O7 0.00023 -0.00026 0.00159
O8 -0.00029 -0.00011 -0.00011
O9 0.00013 -0.00020 -0.00107
O10 -0.00008 -0.00045 -0.00160
O11 -0.00012 0.00019 -0.00013
O12 0.00072 -0.00013 -0.00035
O13 0.00206 0.00316 -0.00030
O14 0.00081 0.00489 0.00013
O15 -0.02606 -0.00717 -0.00302
O16 0.00061 0.00126 0.00226
O17 -0.00043 -0.00063 -0.00048
O18 -0.01009 -0.00146 -0.00070
O19 0.00018 -0.00023 -0.00076
O20 0.00018 -0.00042 0.00036
O21 -0.00079 -0.00130 -0.00229
O22 0.00018 0.00099 0.00066
O23 -0.00011 0.00014 -0.00034
O24 0.00012 0.00017 0.00041
Cl1 0.00024 -0.00001 -0.00004
Cl2 -0.00005 -0.00018 0.00080
Cl3 -0.00010 0.00030 0.00155
Cl4 -0.00010 0.00002 -0.00011
Cl5 -0.00020 0.00066 -0.00103
Cl6 -0.00090 -0.00027 -0.00173
Rb1 0.00002 -0.00023 -0.00090
Rb2 -0.00007 0.00017 -0.00045
Rb3 0.00023 0.00015 -0.00011
Rb4 -0.00027 0.00032 0.00099
Rb5 0.00062 -0.00084 0.00159
Rb6 0.00012 0.00004 0.00005
Er1 -0.00090 0.00077 0.00140
Er2 -0.00485 0.01156 -0.00698
Er3 0.00786 -0.00894 0.00230
Er4 -0.00373 0.00829 -0.00174

O2 moved by -0.00239 0.01481 0.00013; energy -73491.853550
O1 0.03106 0.05577 0.09635
O2 -0.01547 -0.11417 -0.08648
O3 0.00409 0.00710 0.00163
O4 -0.00038 0.00011 0.00126
O5 -0.00076 0.00042 0.00016
O6 -0.00714 -0.00712 -0.00426
O7 0.00021 -0.00027 0.00146
O8 -0.00024 -0.00006 -0.00017
O9 0.00013 -0.00019 -0.00105
O10 -0.00005 -0.00043 -0.00149
O11 -0.00015 0.00014 -0.00009
O12 0.00073 -0.00014 -0.00036
O13 -0.00232 0.01788 -0.00118
O14 -0.00565 0.01376 0.00257
O15 -0.00368 -0.00654 0.00158
O16 0.00061 0.00126 0.00225
O17 -0.00043 -0.00063 -0.00049
O18 0.00336 0.00921 -0.00311
O19 0.00019 -0.00024 -0.00080
O20 0.00014 -0.00038 0.00030
O21 -0.00080 -0.00130 -0.00229
O22 0.00016 0.00101 0.00072
O23 -0.00006 0.00010 -0.00027
O24 0.00012 0.00017 0.00043
Cl1 0.00023 -0.00004 -0.00027
Cl2 0.00050 0.00059 -0.00151
Cl3 -0.00018 -0.00014 0.00107
Cl4 -0.00007 0.00006 0.00020
Cl5 0.00034 0.00071 -0.00148
Cl6 0.00013 0.00091 0.00260
Rb1 0.00033 0.00031 -0.00122
Rb2 0.00013 -0.00039 0.00084
Rb3 0.00022 0.00018 0.00004
Rb4 -0.00051 -0.00023 -0.00145
Rb5 0.00079 -0.00034 0.00156
Rb6 0.00014 0.00003 0.00018
Er1 -0.00128 0.00609 -0.00426
Er2 -0.00420 0.01825 -0.00522
Er3 0.00841 0.00524 -0.00104
Er4 -0.00867 -0.00671 0.00336

O2 moved by 0.00239 -0.01481 -0.00013; energy -73491.853556
O1 -0.03133 -0.05363 -0.09834
O2 0.01686 0.11328 0.08917
O3 -0.00395 -0.00672 -0.00226
O4 -0.00039 0.00012 0.00130
O5 -0.00076 0.00042 0.00016
O6 0.00635 0.00695 0.00437
O7 0.00023 -0.00025 0.00155
O8 -0.00029 -0.00010 -0.00020
O9 0.00013 -0.00020 -0.00108
O10 -0.00007 -0.00045 -0.00158
O11 -0.00011 0.00016 -0.00005
O12 0.00072 -0.00013 -0.00036
O13 0.00252 -0.01703 0.00079
O14 0.00543 -0.01548 -0.00222
O15 0.00352 0.00642 -0.00158
O16 0.00061 0.00126 0.00226
O17 -0.00043 -0.00063 -0.00047
O18 -0.00350 -0.00946 0.00304
O19 0.00017 -0.00023 -0.00084
O20 0.00025 -0.00043 0.00043
O21 -0.00079 -0.00130 -0.00230
O22 0.00018 0.00097 0.00075
O23 -0.00017 0.00018 -0.00039
O24 0.00012 0.00017 0.00040
Cl1 0.00021 0.00004 0.00002
Cl2 -0.00078 -0.00037 0.00128
Cl3 0.00022 0.00030 -0.00066
Cl4 -0.00003 -0.00008 -0.00015
Cl5 -0.00033 -0.00082 0.00172
Cl6 -0.00019 -0.00100 -0.00238
Rb1 -0.00045 0.00004 0.00141
Rb2 -0.00004 0.00047 -0.00074
Rb3 0.00017 0.00006 -0.00036
Rb4 0.00044 0.00003 0.00155
Rb5 -0.00094 -0.00039 -0.00115
Rb6 0.00015 0.00011 0.00020
Er1 0.00287 -0.00454 0.00428
Er2 0.00239 -0.01737 0.00422
Er3 -0.00665 -0.00580 0.00058
Er4 0.00762 0.00543 -0.00237

O2 moved by -0.00115 -0.00083 0.01493; energy -73491.852627
O1 0.05591 0.09916 0.20566
O2 -0.05072 -0.08271 -0.24146
O3 -0.00278 -0.00239 -0.00295
O4 -0.00042 0.00012 0.00141
O5 -0.00077 0.00042 0.00015
O6 -0.00530 -0.00069 0.00348
O7 0.00024 -0.00025 0.00153
O8 -0.00032 -0.00006 -0.00029
O9 0.00012 -0.00020 -0.00118
O10 -0.00007 -0.00045 -0.00158
O11 -0.00011 0.00013 0.00001
O12 0.00072 -0.00011 -0.00035
O13 0.00064 -0.00149 -0.00048
O14 0.00271 -0.00657 -0.00245
O15 -0.00769 -0.00154 -0.00635
O16 0.00062 0.00127 0.00231
O17 -0.00041 -0.00062 -0.00040
O18 -0.00157 0.00132 -0.00520
O19 0.00017 -0.00022 -0.00080
O20 0.00031 -0.00048 0.00050
O21 -0.00077 -0.00132 -0.00235
O22 0.00018 0.00097 0.00069
O23 -0.00022 0.00021 -0.00044
O24 0.00011 0.00015 0.00035
Cl1 0.00023 0.00000 0.00042
Cl2 -0.00125 -0.00145 0.00146
Cl3 -0.00078 0.00055 0.00061
Cl4 -0.00008 -0.00004 0.00081
Cl5 -0.00005 -0.00122 0.00015
Cl6 0.00094 0.00123 0.00212
Rb1 0.00088 -0.00056 -0.00108
Rb2 -0.00001 0.00032 0.00001
Rb3 0.00019 0.00013 -0.00078
Rb4 -0.00102 -0.00146 -0.00148
Rb5 -0.00113 0.00056 -0.00075
Rb6 0.00015 0.00006 -0.00045
Er1 0.00173 0.00103 0.01158
Er2 0.00657 -0.00806 0.01414
Er3 0.00181 -0.00182 0.01429
Er4 0.00123 0.00603 0.00918

O2 moved by 0.00115 0.00083 -0.01493; energy -73491.852565
O1 -0.06075 -0.10710 -0.21881
O2 0.05656 0.09227 0.25487
O3 0.00278 0.00286 0.00220
O4 -0.00036 0.00010 0.00115
O5 -0.00076 0.00043 0.00017
O6 0.00501 0.00069 -0.00351
O7 0.00020 -0.00027 0.00148
O8 -0.00022 -0.00011 -0.00008
O9 0.00013 -0.00019 -0.00094
O10 -0.00006 -0.00043 -0.00149
O11 -0.00015 0.00017 -0.00015
O12 0.00073 -0.00016 -0.00036
O13 -0.00034 0.00204 0.00024
O14 -0.00324 0.00570 0.00273
O15 0.00751 0.00138 0.00630
O16 0.00061 0.00124 0.00220
O17 -0.00045 -0.00064 -0.00055
O18 0.00136 -0.00164 0.00532
O19 0.00020 -0.00025 -0.00085
O20 0.00008 -0.00034 0.00023
O21 -0.00081 -0.00128 -0.00223
O22 0.00016 0.00101 0.00078
O23 -0.00001 0.00007 -0.00021
O24 0.00012 0.00018 0.00048
Cl1 0.00022 0.00000 -0.00066
Cl2 0.00094 0.00160 -0.00163
Cl3 0.00084 -0.00041 -0.00018
Cl4 -0.00002 0.00002 -0.00076
Cl5 0.00008 0.00114 0.00012
Cl6 -0.00107 -0.00147 -0.00199
Rb1 -0.00098 0.00088 0.00127
Rb2 0.00011 -0.00024 0.00007
Rb3 0.00020 0.00010 0.00047
Rb4 0.00100 0.00132 0.00168
Rb5 0.00097 -0.00126 0.00115
Rb6 0.00014 0.00008 0.00085
Er1 -0.00111 -0.00102 -0.01169
Er2 -0.00753 0.00842 -0.01464
Er3 -0.00034 0.00150 -0.01468
Er4 -0.00179 -0.00644 -0.00827

O3 moved by 0.01500 -0.00004 0.00019; energy -73491.853126
O1 0.00887 -0.00365 -0.00064
O2 0.00742 0.00517 -0.00191
O3 -0.16609 -0.00228 -0.01326
O4 -0.00038 0.00011 0.00128
O5 -0.00076 0.00042 0.00016
O6 -0.01740 0.01389 0.01111
O7 0.00045 -0.00017 0.00201
O8 -0.00034 -0.00012 0.00014
O9 0.00013 -0.00019 -0.00106
O10 -0.00023 -0.00051 -0.00203
O11 -0.00009 0.00025 -0.00032
O12 0.00072 -0.00013 -0.00035
O13 0.02922 -0.00139 -0.00315
O14 0.01123 -0.00080 -0.00528
O15 -0.01588 -0.00226 0.00157
O16 0.00061 0.00125 0.00225
O17 -0.00043 -0.00063 -0.00049
O18 -0.00146 -0.02357 0.01977
O19 0.00016 -0.00022 -0.00105
O20 0.00011 -0.00045 0.00038
O21 -0.00079 -0.00130 -0.00229
O22 0.00021 0.00095 0.00093
O23 -0.00008 0.00015 -0.00031
O24 0.00012 0.00016 0.00043
Cl1 0.00026 0.00000 -0.00007
Cl2 -0.00137 0.00153 0.00168
Cl3 0.00064 0.00001 0.00084
Cl4 -0.00008 0.00004 0.00006
Cl5 0.00027 0.00119 -0.00363
Cl6 0.01103 0.00412 -0.01044
Rb1 0.00302 -0.00212 0.00507
Rb2 -0.00030 -0.00010 -0.00110
Rb3 0.00026 0.00018 0.00002
Rb4 0.00073 0.00031 0.00010
Rb5 -0.00108 0.00045 0.00076
Rb6 0.00012 0.00004 0.00011
Er1 0.07073 0.00927 0.02064
Er2 0.03730 -0.02003 -0.02536
Er3 -0.00522 0.00108 0.00272
Er4 0.02834 0.01934 0.00085

O3 moved by -0.01500 0.00004 -0.00019; energy -73491.853085
O1 -0.00841 0.00470 0.00049
O2 -0.00724 -0.00540 0.00201
O3 0.17398 0.00448 0.01732
O4 -0.00039 0.00011 0.00129
O5 -0.00077 0.00043 0.00016
O6 0.01718 -0.01407 -0.01113
O7 -0.00001 -0.00035 0.00100
O8 -0.00019 -0.00004 -0.00051
O9 0.00013 -0.00020 -0.00107
O10 0.00011 -0.00037 -0.00103
O11 -0.00018 0.00005 0.00019
O12 0.00073 -0.00014 -0.00036
O13 -0.02905 0.00233 0.00265
O14 -0.01174 -0.00004 0.00544
O15 0.01574 0.00224 -0.00155
O16 0.00061 0.00126 0.00226
O17 -0.00043 -0.00063 -0.00046
O18 0.00181 0.02348 -0.01979
O19 0.00021 -0.00026 -0.00059
O20 0.00029 -0.00036 0.00035
O21 -0.00079 -0.00130 -0.00229
O22 0.00013 0.00103 0.00053
O23 -0.00015 0.00013 -0.00035
O24 0.00012 0.00017 0.00040
Cl1 0.00018 0.00001 -0.00016
Cl2 0.00103 -0.00140 -0.00196
Cl3 -0.00059 0.00014 -0.00041
Cl4 -0.00002 -0.00005 0.00001
Cl5 -0.00026 -0.00127 0.00387
Cl6 -0.01124 -0.00432 0.01085
Rb1 -0.00315 0.00241 -0.00481
Rb2 0.00039 0.00017 0.00122
Rb3 0.00013 0.00006 -0.00034
Rb4 -0.00079 -0.00048 0.00004
Rb5 0.00089 -0.00116 -0.00038
Rb6 0.00016 0.00010 0.00028
Er1 -0.07814 -0.01011 -0.02388
Er2 -0.03772 0.01928 0.02356
Er3 0.00643 -0.00119 -0.00274
Er4 -0.02901 -0.01947 0.00001

O3 moved by -0.00239 0.01481 0.00013; energy -73491.852735
O1 -0.00134 0.02123 -0.00979
O2 -0.00162 0.00612 -0.00202
O3 0.02105 -0.22003 -0.00576
O4 -0.00040 0.00012 0.00135
O5 -0.00077 0.00042 0.00016
O6 0.01649 0.00401 0.00651
O7 0.00014 -0.00016 0.00117
O8 -0.00024 -0.00015 -0.00040
O9 0.00013 -0.00020 -0.00112
O10 -0.00005 -0.00048 -0.00125
O11 -0.00010 0.00018 0.00009
O12 0.00073 -0.00013 -0.00036
O13 0.00255 -0.00547 -0.00007
O14 0.00562 -0.00261 -0.00109
O15 -0.01150 0.04650 0.00108
O16 0.00061 0.00126 0.00228
O17 -0.00042 -0.00062 -0.00043
O18 -0.02136 0.01541 -0.02884
O19 0.00016 -0.00020 -0.00066
O20 0.00026 -0.00033 0.00033
O21 -0.00079 -0.00131 -0.00232
O22 0.00017 0.00093 0.00053
O23 -0.00015 0.00012 -0.00031
O24 0.00012 0.00016 0.00038
Cl1 0.00018 0.00006 0.00018
Cl2 0.00143 0.00582 0.00841
Cl3 -0.00040 0.00088 -0.00061
Cl4 -0.00003 -0.00011 0.00016
Cl5 -0.00094 -0.00216 0.00569
Cl6 0.00064 -0.00238 -0.00055
Rb1 -0.00223 0.00586 -0.00845
Rb2 -0.00003 0.00094 0.00025
Rb3 0.00012 0.00001 -0.00067
Rb4 -0.00059 -0.00064 0.00125
Rb5 0.00033 -0.00261 -0.00052
Rb6 0.00016 0.00014 0.00004
Er1 -0.01033 0.02889 0.00026
Er2 -0.02059 0.03741 0.04252
Er3 0.00165 -0.01350 -0.00026
Er4 0.02130 0.07660 -0.00705

O3 moved by 0.00239 -0.01481 -0.00013; energy -73491.852752
O1 0.00213 -0.01993 0.00940
O2 0.00208 -0.00587 0.00197
O3 -0.02541 0.21495 0.01040
O4 -0.00037 0.00011 0.00122
O5 -0.00076 0.00042 0.00017
O6 -0.01722 -0.00386 -0.00646
O7 0.00030 -0.00035 0.00184
O8 -0.00029 -0.00001 0.00004
O9 0.00013 -0.00019 -0.00101
O10 -0.00007 -0.00040 -0.00182
O11 -0.00016 0.00013 -0.00024
O12 0.00073 -0.00014 -0.00036
O13 -0.00231 0.00580 -0.00008
O14 -0.00596 0.00145 0.00142
O15 0.01098 -0.04707 -0.00124
O16 0.00061 0.00125 0.00223
O17 -0.00044 -0.00064 -0.00052
O18 0.02095 -0.01594 0.02839
O19 0.00021 -0.00027 -0.00098
O20 0.00012 -0.00047 0.00040
O21 -0.00080 -0.00130 -0.00226
O22 0.00016 0.00105 0.00093
O23 -0.00008 0.00016 -0.00034
O24 0.00012 0.00017 0.00045
Cl1 0.00027 -0.00006 -0.00041
Cl2 -0.00169 -0.00560 -0.00846
Cl3 0.00045 -0.00072 0.00103
Cl4 -0.00007 0.00010 -0.00010
Cl5 0.00095 0.00212 -0.00555
Cl6 -0.00061 0.00231 0.00063
Rb1 0.00221 -0.00557 0.00894
Rb2 0.00012 -0.00087 -0.00017
Rb3 0.00027 0.00023 0.00036
Rb4 0.00054 0.00048 -0.00109
Rb5 -0.00048 0.00193 0.00088
Rb6 0.00013 0.00000 0.00035
Er1 0.01137 -0.02856 -0.00023
Er2 0.02198 -0.03941 -0.04655
Er3 -0.00032 0.01349 0.00033
Er4 -0.01979 -0.06893 0.00655

O3 moved by -0.00115 -0.00083 0.01493; energy -73491.852955
O1 -0.00700 0.01097 -0.00544
O2 -0.00093 0.00114 -0.00221
O3 -0.00045 0.00610 -0.19022
O4 -0.00049 0.00016 0.00175
O5 -0.00081 0.00042 0.00014
O6 0.01136 0.00695 0.00493
O7 0.00034 -0.00029 0.00117
O8 -0.00046 -0.00002 0.00017
O9 0.00012 -0.00022 -0.00149
O10 -0.00003 -0.00049 -0.00118
O11 -0.00006 0.00018 -0.00053
O12 0.00071 -0.00007 -0.00034
O13 -0.01125 -0.00502 0.00270
O14 0.00306 0.00203 -0.00660
O15 0.00494 0.00160 -0.01791
O16 0.00063 0.00132 0.00246
O17 -0.00035 -0.00059 -0.00020
O18 0.01720 -0.02452 0.01307
O19 0.00014 -0.00023 -0.00123
O20 0.00064 -0.00092 0.00100
O21 -0.00073 -0.00137 -0.00252
O22 0.00022 0.00103 0.00109
O23 -0.00063 0.00056 -0.00093
O24 0.00010 0.00011 0.00019
Cl1 0.00025 0.00004 0.00204
Cl2 0.00226 0.00669 0.00064
Cl3 0.00032 0.00011 0.00226
Cl4 -0.00009 -0.00012 0.00211
Cl5 -0.00058 -0.00081 0.00399
Cl6 -0.00911 -0.00284 -0.00031
Rb1 0.00409 -0.00729 0.02483
Rb2 -0.00030 0.00018 -0.00226
Rb3 0.00018 0.00010 -0.00244
Rb4 0.00039 0.00004 -0.00186
Rb5 0.00113 -0.00082 0.00387
Rb6 0.00016 0.00007 -0.00195
Er1 0.02488 0.00634 0.04744
Er2 -0.02803 0.03674 0.07768
Er3 0.00011 -0.00011 0.00658
Er4 -0.01191 -0.03718 0.03957

O3 moved by 0.00115 0.00083 -0.01493; energy -73491.852961
O1 0.00776 -0.01017 0.00526
O2 0.00124 -0.00109 0.00226
O3 -0.00144 -0.00189 0.19049
O4 -0.00028 0.00006 0.00081
O5 -0.00072 0.00043 0.00018
O6 -0.01217 -0.00718 -0.00496
O7 0.00011 -0.00023 0.00181
O8 -0.00007 -0.00015 -0.00055
O9 0.00013 -0.00018 -0.00064
O10 -0.00009 -0.00039 -0.00187
O11 -0.00020 0.00012 0.00040
O12 0.00074 -0.00020 -0.00037
O13 0.01184 0.00559 -0.00306
O14 -0.00360 -0.00308 0.00692
O15 -0.00512 -0.00175 0.01783
O16 0.00059 0.00119 0.00205
O17 -0.00051 -0.00067 -0.00076
O18 -0.01767 0.02466 -0.01318
O19 0.00023 -0.00024 -0.00040
O20 -0.00032 0.00015 -0.00034
O21 -0.00085 -0.00123 -0.00206
O22 0.00011 0.00095 0.00036
O23 0.00047 -0.00032 0.00034
O24 0.00014 0.00022 0.00064
Cl1 0.00020 -0.00004 -0.00224
Cl2 -0.00251 -0.00643 -0.00090
Cl3 -0.00027 0.00004 -0.00180
Cl4 0.00000 0.00010 -0.00202
Cl5 0.00059 0.00073 -0.00374
Cl6 0.00894 0.00268 0.00040
Rb1 -0.00372 0.00694 -0.02318
Rb2 0.00039 -0.00011 0.00231
Rb3 0.00021 0.00014 0.00209
Rb4 -0.00044 -0.00019 0.00197
Rb5 -0.00129 0.00013 -0.00340
Rb6 0.00012 0.00007 0.00230
Er1 -0.02467 -0.00627 -0.04703
Er2 0.02953 -0.03986 -0.08123
Er3 0.00111 0.00011 -0.00666
Er4 0.01145 0.03731 -0.03793

O4 moved by 0.01500 -0.00004 0.00019; energy -73491.854188
O1 0.00032 0.00053 -0.00018
O2 0.00015 0.00003 -0.00001
O3 0.00003 0.00023 -0.00047
O4 -0.02785 0.02453 0.13600
O5 -0.00008 0.00031 -0.00131
O6 -0.00026 -0.00003 -0.00010
O7 0.00034 -0.00029 0.00113
O8 -0.00013 -0.00028 0.00013
O9 0.02291 -0.02434 -0.13273
O10 0.00071 -0.00068 -0.00231
O11 0.00019 -0.00026 0.00072
O12 0.00239 0.00057 0.00043
O13 0.00013 0.00029 -0.00019
O14 -0.00023 -0.00051 0.00009
O15 -0.00013 -0.00009 -0.00013
O16 0.00069 0.00168 0.00234
O17 -0.00048 -0.00124 -0.00020
O18 -0.00009 -0.00009 -0.00012
O19 0.00016 -0.00030 -0.00079
O20 0.00021 -0.00040 0.00035
O21 -0.00060 -0.00236 -0.00206
O22 0.00016 0.00098 0.00078
O23 -0.00006 0.00017 -0.00024
O24 0.00116 0.00143 -0.00220
Cl1 -0.00013 0.00014 -0.00036
Cl2 -0.00015 0.00009 -0.00019
Cl3 0.00003 0.00009 0.00013
Cl4 -0.00004 -0.00008 0.00009
Cl5 0.00000 -0.00004 -0.00001
Cl6 -0.00002 -0.00005 0.00000
Rb1 -0.00003 0.00016 0.00017
Rb2 0.00005 0.00005 0.00016
Rb3 0.00024 0.00011 -0.00036
Rb4 -0.00003 -0.00009 0.00014
Rb5 -0.00009 -0.00035 0.00026
Rb6 0.00009 0.00003 0.00010
Er1 0.00040 0.00015 0.00021
Er2 -0.00041 0.00016 -0.00007
Er3 0.00067 -0.00006 0.00016
Er4 -0.00028 -0.00019 0.00066

O4 moved by -0.01500 0.00004 -0.00019; energy -73491.854221
O1 0.00031 0.00052 -0.00007
O2 0.00015 0.00002 0.00004
O3 0.00003 0.00025 -0.00028
O4 0.02255 -0.02191 -0.12216
O5 -0.00157 0.00061 0.00172
O6 -0.00026 -0.00002 0.00014
O7 0.00011 -0.00022 0.00188
O8 -0.00040 0.00011 -0.00050
O9 -0.01797 0.02165 0.11915
O10 -0.00081 -0.00020 -0.00079
O11 -0.00046 0.00058 -0.00087
O12 -0.00087 -0.00079 -0.00116
O13 0.00013 0.00028 -0.00012
O14 -0.00024 -0.00051 0.00019
O15 -0.00010 -0.00012 0.00003
O16 0.00054 0.00084 0.00216
O17 -0.00045 -0.00006 -0.00058
O18 -0.00006 -0.00012 0.00009
O19 0.00020 -0.00018 -0.00086
O20 0.00018 -0.00042 0.00038
O21 -0.00098 -0.00027 -0.00252
O22 0.00018 0.00100 0.00069
O23 -0.00017 0.00011 -0.00041
O24 -0.00099 -0.00124 0.00296
Cl1 0.00055 -0.00013 0.00012
Cl2 -0.00014 0.00010 -0.00003
Cl3 0.00002 0.00006 0.00029
Cl4 -0.00006 0.00005 -0.00002
Cl5 0.00000 -0.00004 0.00024
Cl6 -0.00004 -0.00007 0.00016
Rb1 -0.00007 0.00018 0.00003
Rb2 0.00004 0.00003 -0.00007
Rb3 0.00015 0.00012 0.00004
Rb4 -0.00003 -0.00008 0.00001
Rb5 -0.00007 -0.00035 0.00013
Rb6 0.00019 0.00011 0.00027
Er1 0.00043 0.00014 -0.00009
Er2 -0.00037 0.00017 -0.00041
Er3 0.00064 -0.00003 -0.00014
Er4 -0.00030 -0.00017 0.00041

O4 moved by -0.00239 0.01481 0.00013; energy -73491.853942
O1 0.00031 0.00052 -0.00009
O2 0.00015 0.00002 0.00003
O3 0.00003 0.00025 -0.00031
O4 0.02971 -0.05147 -0.23073
O5 -0.00064 0.00098 0.00104
O6 -0.00026 -0.00003 0.00011
O7 0.00020 -0.00027 0.00171
O8 -0.00048 0.00008 -0.00049
O9 -0.03113 0.04554 0.23263
O10 -0.00040 -0.00038 -0.00132
O11 -0.00060 0.00065 -0.00111
O12 0.00073 -0.00047 -0.00064
O13 0.00013 0.00029 -0.00013
O14 -0.00024 -0.00051 0.00017
O15 -0.00011 -0.00012 0.00000
O16 0.00021 0.00124 0.00186
O17 -0.00054 0.00014 -0.00448
O18 -0.00007 -0.00011 0.00005
O19 0.00016 -0.00024 -0.00070
O20 0.00025 -0.00041 0.00046
O21 -0.00107 0.00136 -0.00223
O22 0.00015 0.00097 0.00067
O23 -0.00008 0.00045 0.00006
O24 0.00229 0.00124 0.00267
Cl1 0.00076 -0.00014 0.00020
Cl2 -0.00014 0.00009 -0.00005
Cl3 0.00002 0.00006 0.00024
Cl4 -0.00007 0.00011 -0.00006
Cl5 0.00000 -0.00004 0.00018
Cl6 -0.00003 -0.00007 0.00014
Rb1 -0.00006 0.00017 0.00005
Rb2 0.00003 0.00003 -0.00005
Rb3 0.00035 0.00032 -0.00049
Rb4 -0.00003 -0.00008 0.00005
Rb5 -0.00008 -0.00035 0.00015
Rb6 0.00013 0.00008 0.00052
Er1 0.00044 0.00014 -0.00004
Er2 -0.00039 0.00017 -0.00034
Er3 0.00065 -0.00003 -0.00008
Er4 -0.00030 -0.00018 0.00045

O4 moved by 0.00239 -0.01481 -0.00013; energy -73491.853899
O1 0.00032 0.00053 -0.00016
O2 0.00015 0.00002 0.00000
O3 0.00003 0.00023 -0.00045
O4 -0.03221 0.05894 0.23945
O5 -0.00092 -0.00013 -0.00069
O6 -0.00026 -0.00002 -0.00006
O7 0.00024 -0.00025 0.00131
O8 -0.00006 -0.00024 0.00012
O9 0.03326 -0.05308 -0.24101
O10 0.00027 -0.00049 -0.00175
O11 0.00032 -0.00033 0.00095
O12 0.00073 0.00021 -0.00007
O13 0.00014 0.00029 -0.00017
O14 -0.00023 -0.00051 0.00010
O15 -0.00012 -0.00009 -0.00013
O16 0.00100 0.00138 0.00266
O17 -0.00038 -0.00146 0.00373
O18 -0.00009 -0.00010 -0.00008
O19 0.00021 -0.00023 -0.00095
O20 0.00015 -0.00041 0.00029
O21 -0.00045 -0.00408 -0.00228
O22 0.00019 0.00101 0.00080
O23 -0.00016 -0.00018 -0.00073
O24 -0.00214 -0.00096 -0.00201
Cl1 -0.00034 0.00016 -0.00043
Cl2 -0.00015 0.00009 -0.00016
Cl3 0.00002 0.00010 0.00017
Cl4 -0.00002 -0.00014 0.00013
Cl5 0.00001 -0.00004 0.00004
Cl6 -0.00002 -0.00006 0.00002
Rb1 -0.00004 0.00016 0.00015
Rb2 0.00006 0.00005 0.00014
Rb3 0.00004 -0.00008 0.00016
Rb4 -0.00003 -0.00008 0.00009
Rb5 -0.00009 -0.00035 0.00025
Rb6 0.00015 0.00006 -0.00014
Er1 0.00041 0.00014 0.00018
Er2 -0.00041 0.00016 -0.00012
Er3 0.00066 -0.00005 0.00010
Er4 -0.00029 -0.00019 0.00064

O4 moved by -0.00115 -0.00083 0.01493; energy -73491.846223
O1 0.00029 0.00051 0.00012
O2 0.00014 0.00000 0.00014
O3 0.00002 0.00030 0.00007
O4 0.14961 -0.21784 -1.11253
O5 0.00172 -0.00023 0.00009
O6 -0.00026 -0.00001 0.00051
O7 0.00029 -0.00026 0.00203
O8 -0.00016 -0.00024 0.00046
O9 -0.15283 0.21775 1.10586
O10 -0.00105 -0.00020 -0.00135
O11 0.00059 -0.00061 0.00050
O12 -0.00132 -0.00045 -0.00030
O13 0.00013 0.00028 -0.00002
O14 -0.00027 -0.00052 0.00038
O15 -0.00006 -0.00019 0.00037
O16 0.00069 0.00020 0.00206
O17 0.00117 0.00057 -0.01320
O18 -0.00002 -0.00016 0.00041
O19 0.00025 -0.00012 -0.00070
O20 0.00040 -0.00057 0.00060
O21 -0.00098 -0.00079 -0.00166
O22 0.00017 0.00098 0.00051
O23 -0.00019 0.00084 0.00016
O24 -0.00067 0.00012 0.01501
Cl1 0.00193 -0.00074 0.00052
Cl2 -0.00014 0.00007 0.00027
Cl3 0.00000 0.00001 0.00051
Cl4 -0.00023 0.00063 -0.00003
Cl5 0.00000 -0.00003 0.00058
Cl6 -0.00004 -0.00008 0.00048
Rb1 -0.00008 0.00015 -0.00023
Rb2 0.00002 0.00001 -0.00041
Rb3 0.00019 0.00066 0.00025
Rb4 -0.00003 -0.00007 -0.00021
Rb5 -0.00006 -0.00032 -0.00011
Rb6 0.00030 0.00012 0.00125
Er1 0.00050 0.00014 -0.00066
Er2 -0.00033 0.00018 -0.00096
Er3 0.00061 0.00000 -0.00060
Er4 -0.00034 -0.00016 -0.00010

O4 moved by 0.00115 0.00083 -0.01493; energy -73491.846694
O1 0.00034 0.00054 -0.00039
O2 0.00016 0.00004 -0.00012
O3 0.00004 0.00018 -0.00089
O4 -0.13529 0.19117 1.01207
O5 -0.00298 0.00095 0.00020
O6 -0.00026 -0.00004 -0.00050
O7 0.00015 -0.00025 0.00097
O8 -0.00037 0.00008 -0.00085
O9 0.13767 -0.19159 -1.00478
O10 0.00096 -0.00069 -0.00172
O11 -0.00089 0.00095 -0.00067
O12 0.00260 0.00020 -0.00039
O13 0.00014 0.00030 -0.00030
O14 -0.00020 -0.00051 -0.00014
O15 -0.00018 -0.00001 -0.00055
O16 0.00054 0.00231 0.00249
O17 -0.00176 -0.00163 0.01179
O18 -0.00015 -0.00005 -0.00047
O19 0.00011 -0.00036 -0.00096
O20 -0.00002 -0.00024 0.00012
O21 -0.00062 -0.00183 -0.00294
O22 0.00016 0.00100 0.00098
O23 -0.00003 -0.00060 -0.00084
O24 0.00101 0.00042 -0.01365
Cl1 -0.00162 0.00078 -0.00084
Cl2 -0.00015 0.00012 -0.00054
Cl3 0.00005 0.00015 -0.00011
Cl4 0.00014 -0.00067 0.00014
Cl5 0.00001 -0.00005 -0.00037
Cl6 -0.00002 -0.00005 -0.00038
Rb1 -0.00003 0.00018 0.00049
Rb2 0.00008 0.00007 0.00054
Rb3 0.00019 -0.00041 -0.00063
Rb4 -0.00003 -0.00010 0.00036
Rb5 -0.00011 -0.00037 0.00056
Rb6 -0.00002 0.00001 -0.00095
Er1 0.00032 0.00014 0.00089
Er2 -0.00045 0.00016 0.00054
Er3 0.00069 -0.00010 0.00067
Er4 -0.00022 -0.00021 0.00127

O5 moved by 0.01500 -0.00004 0.00019; energy -73491.847612
O1 0.00032 0.00053 -0.00014
O2 0.00015 0.00002 0.00001
O3 0.00003 0.00024 -0.00042
O4 0.00033 0.00035 0.00371
O5 -0.89087 0.39043 0.17940
O6 -0.00027 -0.00005 -0.00002
O7 0.00017 -0.00038 0.00168
O8 -0.00025 -0.00021 0.00061
O9 0.00424 -0.00173 -0.00278
O10 0.00012 -0.00028 -0.00160
O11 0.00036 0.00041 -0.00191
O12 0.88461 -0.38880 -0.18012
O13 0.00014 0.00029 -0.00017
O14 -0.00023 -0.00051 0.00011
O15 -0.00012 -0.00010 -0.00010
O16 0.00094 0.00178 0.00273
O17 -0.00044 -0.00044 -0.00016
O18 -0.00010 -0.00009 -0.00006
O19 0.00030 -0.00018 -0.00088
O20 0.00020 -0.00042 0.00038
O21 -0.00100 -0.00176 -0.00284
O22 0.00003 0.00106 0.00057
O23 -0.00012 0.00014 -0.00031
O24 0.00001 -0.00002 0.00010
Cl1 -0.00055 -0.00015 0.00018
Cl2 -0.00021 0.00008 -0.00016
Cl3 0.00003 0.00007 0.00008
Cl4 0.00067 0.00007 0.00049
Cl5 0.00000 -0.00005 0.00008
Cl6 0.00001 -0.00006 0.00004
Rb1 0.00001 0.00016 0.00012
Rb2 0.00004 0.00004 0.00005
Rb3 0.00001 0.00008 0.00007
Rb4 -0.00001 -0.00009 0.00007
Rb5 -0.00013 -0.00037 0.00026
Rb6 0.00117 -0.00017 0.00034
Er1 0.00040 0.00014 0.00013
Er2 -0.00039 0.00017 -0.00019
Er3 0.00065 -0.00004 0.00011
Er4 -0.00028 -0.00018 0.00061

O5 moved by -0.01500 0.00004 -0.00019; energy -73491.847249
O1 0.00031 0.00053 -0.00012
O2 0.00015 0.00002 0.00003
O3 0.00003 0.00024 -0.00034
O4 -0.00106 -0.00014 -0.00114
O5 0.96680 -0.43513 -0.20059
O6 -0.00026 -0.00001 0.00004
O7 0.00028 -0.00013 0.00131
O8 -0.00031 0.00005 -0.00101
O9 -0.00389 0.00132 0.00066
O10 -0.00025 -0.00060 -0.00144
O11 -0.00059 -0.00012 0.00181
O12 -0.96080 0.43407 0.20098
O13 0.00013 0.00028 -0.00015
O14 -0.00024 -0.00051 0.00016
O15 -0.00011 -0.00011 0.00000
O16 0.00029 0.00071 0.00180
O17 -0.00041 -0.00082 -0.00074
O18 -0.00006 -0.00011 0.00000
O19 0.00006 -0.00029 -0.00075
O20 0.00019 -0.00040 0.00036
O21 -0.00058 -0.00085 -0.00175
O22 0.00031 0.00092 0.00090
O23 -0.00012 0.00015 -0.00035
O24 0.00023 0.00036 0.00068
Cl1 0.00097 0.00021 -0.00047
Cl2 -0.00008 0.00010 -0.00007
Cl3 0.00001 0.00009 0.00032
Cl4 -0.00076 -0.00010 -0.00044
Cl5 0.00001 -0.00003 0.00013
Cl6 -0.00006 -0.00006 0.00010
Rb1 -0.00012 0.00017 0.00009
Rb2 0.00005 0.00003 0.00006
Rb3 0.00037 0.00016 -0.00040
Rb4 -0.00004 -0.00008 0.00009
Rb5 -0.00004 -0.00033 0.00014
Rb6 -0.00088 0.00031 0.00001
Er1 0.00042 0.00015 0.00001
Er2 -0.00039 0.00017 -0.00026
Er3 0.00065 -0.00006 -0.00006
Er4 -0.00029 -0.00018 0.00047

O5 moved by -0.00239 0.01481 0.00013; energy -73491.851860
O1 0.00031 0.00053 -0.00013
O2 0.00015 0.00002 0.00002
O3 0.00003 0.00024 -0.00037
O4 -0.00064 0.00062 0.00035
O5 0.56985 -0.24815 -0.11671
O6 -0.00026 -0.00002 0.00001
O7 0.00019 -0.00020 0.00161
O8 -0.00033 0.00008 -0.00074
O9 -0.00196 0.00017 -0.00001
O10 0.00016 -0.00019 -0.00122
O11 0.00000 -0.00010 0.00044
O12 -0.56734 0.24520 0.11677
O13 0.00013 0.00029 -0.00016
O14 -0.00024 -0.00051 0.00014
O15 -0.00012 -0.00011 -0.00003
O16 0.00064 0.00135 0.00193
O17 -0.00068 -0.00005 -0.00110
O18 -0.00007 -0.00010 -0.00003
O19 0.00003 -0.00019 -0.00082
O20 0.00020 -0.00041 0.00035
O21 -0.00066 -0.00114 -0.00202
O22 0.00029 0.00095 0.00082
O23 -0.00012 0.00012 -0.00033
O24 0.00012 0.00095 0.00096
Cl1 0.00091 0.00032 -0.00059
Cl2 -0.00011 0.00010 -0.00011
Cl3 0.00001 0.00009 0.00026
Cl4 -0.00046 0.00005 -0.00010
Cl5 0.00001 -0.00004 0.00011
Cl6 -0.00005 -0.00007 0.00008
Rb1 -0.00010 0.00017 0.00011
Rb2 0.00005 0.00004 0.00007
Rb3 0.00037 0.00017 -0.00027
Rb4 -0.00004 -0.00008 0.00010
Rb5 -0.00006 -0.00034 0.00018
Rb6 -0.00063 0.00015 0.00012
Er1 0.00042 0.00015 0.00005
Er2 -0.00040 0.00017 -0.00022
Er3 0.00066 -0.00005 0.00000
Er4 -0.00029 -0.00018 0.00052

O5 moved by 0.00239 -0.01481 -0.00013; energy -73491.851853
O1 0.00032 0.00053 -0.00012
O2 0.00015 0.00002 0.00002
O3 0.00003 0.00024 -0.00037
O4 -0.00009 -0.00039 0.00226
O5 -0.54502 0.25144 0.11125
O6 -0.00027 -0.00004 0.00002
O7 0.00026 -0.00032 0.00142
O8 -0.00021 -0.00024 0.00036
O9 0.00220 -0.00055 -0.00217
O10 -0.00029 -0.00069 -0.00187
O11 -0.00027 0.00040 -0.00054
O12 0.54243 -0.24782 -0.11177
O13 0.00014 0.00029 -0.00015
O14 -0.00024 -0.00051 0.00014
O15 -0.00012 -0.00011 -0.00004
O16 0.00057 0.00115 0.00254
O17 -0.00018 -0.00124 0.00009
O18 -0.00008 -0.00010 -0.00002
O19 0.00033 -0.00028 -0.00083
O20 0.00019 -0.00041 0.00038
O21 -0.00091 -0.00145 -0.00252
O22 0.00005 0.00103 0.00065
O23 -0.00011 0.00016 -0.00033
O24 0.00014 -0.00069 -0.00008
Cl1 -0.00046 -0.00033 0.00037
Cl2 -0.00019 0.00008 -0.00011
Cl3 0.00003 0.00007 0.00015
Cl4 0.00036 -0.00006 0.00017
Cl5 0.00000 -0.00005 0.00012
Cl6 0.00000 -0.00006 0.00008
Rb1 -0.00001 0.00016 0.00008
Rb2 0.00004 0.00004 0.00002
Rb3 0.00002 0.00007 -0.00004
Rb4 -0.00002 -0.00009 0.00004
Rb5 -0.00011 -0.00035 0.00021
Rb6 0.00090 -0.00002 0.00028
Er1 0.00040 0.00014 0.00005
Er2 -0.00038 0.00017 -0.00026
Er3 0.00065 -0.00004 0.00003
Er4 -0.00028 -0.00018 0.00052

O5 moved by -0.00115 -0.00083 0.01493; energy -73491.853907
O1 0.00031 0.00053 -0.00014
O2 0.00015 0.00002 0.00001
O3 0.00003 0.00024 -0.00040
O4 -0.00192 0.00068 0.00099
O5 0.23404 -0.10395 -0.05014
O6 -0.00026 -0.00003 0.00001
O7 0.00016 -0.00026 0.00165
O8 -0.00016 -0.00016 -0.00026
O9 0.00243 -0.00069 0.00027
O10 0.00021 -0.00010 -0.00119
O11 -0.00138 0.00004 0.00190
O12 -0.23365 0.10435 0.04576
O13 0.00013 0.00029 -0.00016
O14 -0.00024 -0.00051 0.00013
O15 -0.00011 -0.00010 -0.00008
O16 0.00047 0.00110 0.00215
O17 -0.00042 -0.00043 -0.00048
O18 -0.00008 -0.00010 -0.00003
O19 0.00044 -0.00047 -0.00076
O20 0.00022 -0.00042 0.00037
O21 -0.00058 -0.00130 -0.00211
O22 0.00014 0.00108 0.00073
O23 -0.00012 0.00016 -0.00037
O24 0.00025 -0.00037 0.00052
Cl1 0.00024 -0.00020 0.00031
Cl2 -0.00014 0.00010 -0.00013
Cl3 0.00002 0.00007 0.00021
Cl4 -0.00020 0.00008 0.00016
Cl5 0.00000 -0.00003 0.00009
Cl6 -0.00003 -0.00007 0.00008
Rb1 -0.00006 0.00017 0.00011
Rb2 0.00004 0.00002 0.00005
Rb3 0.00020 0.00021 -0.00036
Rb4 -0.00003 -0.00008 0.00012
Rb5 -0.00008 -0.00035 0.00021
Rb6 -0.00045 0.00038 0.00041
Er1 0.00043 0.00014 0.00008
Er2 -0.00041 0.00016 -0.00020
Er3 0.00067 -0.00004 0.00004
Er4 -0.00030 -0.00018 0.00058

O5 moved by 0.00115 0.00083 -0.01493; energy -73491.853862
O1 0.00031 0.00053 -0.00011
O2 0.00015 0.00002 0.00002
O3 0.00003 0.00025 -0.00036
O4 0.00118 -0.00048 0.00157
O5 -0.24113 0.10664 0.05810
O6 -0.00026 -0.00003 0.00004
O7 0.00028 -0.00026 0.00138
O8 -0.00037 0.00000 -0.00006
O9 -0.00211 0.00030 -0.00241
O10 -0.00035 -0.00080 -0.00191
O11 0.00117 0.00028 -0.00219
O12 0.24057 -0.10651 -0.05396
O13 0.00013 0.00029 -0.00015
O14 -0.00024 -0.00051 0.00015
O15 -0.00011 -0.00011 -0.00004
O16 0.00075 0.00142 0.00238
O17 -0.00044 -0.00082 -0.00045
O18 -0.00008 -0.00011 0.00001
O19 -0.00009 0.00001 -0.00091
O20 0.00018 -0.00040 0.00037
O21 -0.00101 -0.00132 -0.00248
O22 0.00018 0.00090 0.00072
O23 -0.00011 0.00012 -0.00030
O24 -0.00002 0.00070 0.00029
Cl1 0.00018 0.00021 -0.00052
Cl2 -0.00015 0.00008 -0.00008
Cl3 0.00002 0.00009 0.00021
Cl4 0.00012 -0.00008 -0.00006
Cl5 0.00000 -0.00005 0.00014
Cl6 -0.00003 -0.00006 0.00008
Rb1 -0.00005 0.00017 0.00009
Rb2 0.00005 0.00005 0.00004
Rb3 0.00018 0.00003 0.00003
Rb4 -0.00002 -0.00009 0.00002
Rb5 -0.00009 -0.00034 0.00019
Rb6 0.00074 -0.00023 -0.00002
Er1 0.00041 0.00014 0.00006
Er2 -0.00039 0.00017 -0.00027
Er3 0.00065 -0.00004 -0.00002
Er4 -0.00029 -0.00018 0.00051

O6 moved by 0.01500 -0.00004 0.00019; energy -73491.853062
O1 0.01177 -0.00029 -0.00524
O2 0.02970 -0.00224 -0.00285
O3 -0.01742 0.01456 0.01100
O4 -0.00039 0.00012 0.00129
O5 -0.00077 0.00043 0.00016
O6 -0.17692 -0.00469 -0.01945
O7 0.00026 -0.00024 0.00154
O8 -0.00028 -0.00010 -0.00016
O9 0.00013 -0.00019 -0.00109
O10 -0.00009 -0.00045 -0.00158
O11 -0.00012 0.00018 -0.00009
O12 0.00073 -0.00013 -0.00035
O13 0.00767 0.00600 -0.00216
O14 0.00860 -0.00465 -0.00062
O15 -0.00288 -0.02359 0.01958
O16 0.00061 0.00126 0.00227
O17 -0.00043 -0.00063 -0.00049
O18 -0.01609 -0.00247 0.00145
O19 0.00017 -0.00022 -0.00060
O20 0.00009 -0.00033 0.00023
O21 -0.00079 -0.00131 -0.00230
O22 0.00019 0.00096 0.00048
O23 0.00000 0.00006 -0.00023
O24 0.00011 0.00016 0.00041
Cl1 0.00049 0.00018 0.00047
Cl2 0.00048 0.00005 0.00046
Cl3 -0.00109 0.00163 0.00231
Cl4 -0.00026 0.00000 -0.00003
Cl5 0.01044 0.00371 -0.01068
Cl6 0.00030 0.00145 -0.00398
Rb1 -0.00041 0.00006 -0.00106
Rb2 0.00267 -0.00245 0.00410
Rb3 0.00053 0.00021 0.00051
Rb4 -0.00089 0.00061 0.00066
Rb5 0.00072 0.00013 0.00033
Rb6 0.00000 0.00007 -0.00011
Er1 0.03732 -0.01884 -0.02313
Er2 0.08212 0.01086 0.02520
Er3 0.02958 0.01920 0.00054
Er4 -0.00589 0.00094 0.00330

O6 moved by -0.01500 0.00004 -0.00019; energy -73491.853110
O1 -0.01109 0.00117 0.00510
O2 -0.02930 0.00190 0.00308
O3 0.01716 -0.01394 -0.01166
O4 -0.00039 0.00011 0.00128
O5 -0.00076 0.00042 0.00016
O6 0.16838 0.00292 0.01453
O7 0.00018 -0.00028 0.00148
O8 -0.00025 -0.00006 -0.00021
O9 0.00012 -0.00020 -0.00104
O10 -0.00003 -0.00043 -0.00150
O11 -0.00015 0.00012 -0.00005
O12 0.00072 -0.00014 -0.00036
O13 -0.00728 -0.00515 0.00179
O14 -0.00890 0.00365 0.00080
O15 0.00212 0.02327 -0.01969
O16 0.00061 0.00125 0.00224
O17 -0.00043 -0.00063 -0.00047
O18 0.01586 0.00207 -0.00162
O19 0.00020 -0.00026 -0.00104
O20 0.00030 -0.00048 0.00050
O21 -0.00080 -0.00130 -0.00228
O22 0.00015 0.00101 0.00098
O23 -0.00023 0.00022 -0.00043
O24 0.00012 0.00017 0.00042
Cl1 -0.00005 -0.00017 -0.00068
Cl2 -0.00078 0.00014 -0.00068
Cl3 0.00118 -0.00142 -0.00181
Cl4 0.00016 -0.00001 0.00011
Cl5 -0.01029 -0.00373 0.01066
Cl6 -0.00036 -0.00158 0.00413
Rb1 0.00031 0.00028 0.00123
Rb2 -0.00256 0.00255 -0.00406
Rb3 -0.00014 0.00004 -0.00082
Rb4 0.00086 -0.00076 -0.00050
Rb5 -0.00089 -0.00082 0.00007
Rb6 0.00029 0.00007 0.00048
Er1 -0.03690 0.02021 0.02461
Er2 -0.07442 -0.00940 -0.02216
Er3 -0.02820 -0.01957 -0.00028
Er4 0.00542 -0.00128 -0.00219

O6 moved by -0.00239 0.01481 0.00013; energy -73491.852763
O1 0.00595 -0.00149 -0.00138
O2 0.00272 -0.00543 0.00000
O3 0.01672 0.00402 0.00629
O4 -0.00039 0.00011 0.00130
O5 -0.00078 0.00043 0.00016
O6 0.02519 -0.21373 -0.01012
O7 0.00015 -0.00029 0.00129
O8 -0.00026 -0.00006 -0.00018
O9 0.00013 -0.00019 -0.00108
O10 0.00000 -0.00042 -0.00132
O11 -0.00015 0.00012 -0.00009
O12 0.00074 -0.00013 -0.00034
O13 -0.00189 0.00597 -0.00200
O14 -0.00189 0.01988 -0.00940
O15 -0.02081 0.01563 -0.02864
O16 0.00061 0.00127 0.00227
O17 -0.00042 -0.00062 -0.00049
O18 -0.01155 0.04660 0.00115
O19 0.00021 -0.00026 -0.00111
O20 0.00025 -0.00045 0.00042
O21 -0.00078 -0.00132 -0.00231
O22 0.00014 0.00102 0.00105
O23 -0.00018 0.00018 -0.00035
O24 0.00011 0.00016 0.00043
Cl1 0.00015 -0.00039 -0.00079
Cl2 -0.00059 0.00087 -0.00099
Cl3 0.00158 0.00578 0.00889
Cl4 -0.00002 0.00018 0.00044
Cl5 0.00047 -0.00237 -0.00039
Cl6 -0.00104 -0.00267 0.00603
Rb1 -0.00017 0.00109 0.00028
Rb2 -0.00201 0.00608 -0.00788
Rb3 0.00018 0.00034 -0.00020
Rb4 0.00028 -0.00239 -0.00056
Rb5 -0.00069 -0.00101 0.00126
Rb6 0.00018 -0.00016 -0.00055
Er1 -0.02151 0.03965 0.04513
Er2 -0.01205 0.02869 -0.00025
Er3 0.02080 0.06876 -0.00617
Er4 0.00063 -0.01346 0.00026

O6 moved by 0.00239 -0.01481 -0.00013; energy -73491.852739
O1 -0.00547 0.00268 0.00108
O2 -0.00240 0.00571 -0.00012
O3 -0.01645 -0.00374 -0.00704
O4 -0.00038 0.00012 0.00127
O5 -0.00074 0.00042 0.00016
O6 -0.02122 0.21920 0.00485
O7 0.00029 -0.00023 0.00173
O8 -0.00027 -0.00010 -0.00019
O9 0.00013 -0.00020 -0.00106
O10 -0.00012 -0.00045 -0.00176
O11 -0.00011 0.00018 -0.00005
O12 0.00072 -0.00014 -0.00037
O13 0.00201 -0.00559 0.00178
O14 0.00125 -0.02115 0.00983
O15 0.02084 -0.01551 0.02896
O16 0.00061 0.00125 0.00224
O17 -0.00043 -0.00064 -0.00047
O18 0.01168 -0.04645 -0.00111
O19 0.00016 -0.00021 -0.00052
O20 0.00013 -0.00036 0.00030
O21 -0.00081 -0.00128 -0.00228
O22 0.00019 0.00095 0.00040
O23 -0.00004 0.00009 -0.00030
O24 0.00012 0.00018 0.00040
Cl1 0.00029 0.00039 0.00058
Cl2 0.00029 -0.00068 0.00077
Cl3 -0.00156 -0.00567 -0.00863
Cl4 -0.00007 -0.00020 -0.00036
Cl5 -0.00055 0.00223 0.00071
Cl6 0.00099 0.00249 -0.00578
Rb1 0.00006 -0.00075 -0.00006
Rb2 0.00201 -0.00595 0.00766
Rb3 0.00021 -0.00011 -0.00014
Rb4 -0.00035 0.00222 0.00073
Rb5 0.00052 0.00030 -0.00088
Rb6 0.00010 0.00030 0.00093
Er1 0.02020 -0.03708 -0.04152
Er2 0.01102 -0.02840 -0.00014
Er3 -0.02163 -0.07684 0.00776
Er4 -0.00123 0.01301 0.00075

O6 moved by -0.00115 -0.00083 0.01493; energy -73491.852963
O1 0.00356 0.00307 -0.00697
O2 -0.01116 -0.00524 0.00282
O3 0.01175 0.00716 0.00459
O4 -0.00051 0.00017 0.00178
O5 -0.00080 0.00041 0.00014
O6 -0.00029 0.00244 -0.19006
O7 0.00016 -0.00027 0.00091
O8 -0.00036 0.00008 -0.00077
O9 0.00012 -0.00021 -0.00153
O10 0.00003 -0.00045 -0.00102
O11 -0.00009 0.00002 0.00040
O12 0.00069 -0.00006 -0.00034
O13 -0.00102 0.00127 -0.00269
O14 -0.00742 0.01006 -0.00516
O15 0.01758 -0.02516 0.01352
O16 0.00063 0.00132 0.00248
O17 -0.00034 -0.00060 -0.00017
O18 0.00495 0.00152 -0.01780
O19 0.00012 -0.00018 -0.00027
O20 0.00010 -0.00034 0.00024
O21 -0.00072 -0.00137 -0.00252
O22 0.00020 0.00095 0.00011
O23 0.00004 0.00005 -0.00020
O24 0.00009 0.00011 0.00015
Cl1 0.00033 0.00056 0.00332
Cl2 0.00015 0.00007 0.00175
Cl3 0.00242 0.00679 0.00147
Cl4 -0.00026 -0.00035 0.00148
Cl5 -0.00859 -0.00253 0.00029
Cl6 -0.00069 -0.00101 0.00385
Rb1 -0.00042 0.00029 -0.00197
Rb2 0.00343 -0.00707 0.02051
Rb3 0.00035 -0.00011 -0.00258
Rb4 0.00117 -0.00037 0.00398
Rb5 0.00038 -0.00017 -0.00154
Rb6 0.00004 0.00036 -0.00226
Er1 -0.02964 0.04014 0.08064
Er2 0.02641 0.00683 0.04747
Er3 -0.01136 -0.03806 0.03889
Er4 -0.00106 -0.00014 0.00719

O6 moved by 0.00115 0.00083 -0.01493; energy -73491.852968
O1 -0.00287 -0.00199 0.00666
O2 0.01115 0.00529 -0.00274
O3 -0.01141 -0.00651 -0.00525
O4 -0.00027 0.00005 0.00078
O5 -0.00073 0.00044 0.00018
O6 0.00167 -0.00615 0.18896
O7 0.00028 -0.00025 0.00210
O8 -0.00017 -0.00024 0.00040
O9 0.00013 -0.00018 -0.00059
O10 -0.00016 -0.00042 -0.00205
O11 -0.00017 0.00028 -0.00054
O12 0.00076 -0.00022 -0.00038
O13 0.00128 -0.00070 0.00237
O14 0.00681 -0.01083 0.00536
O15 -0.01749 0.02459 -0.01352
O16 0.00059 0.00119 0.00203
O17 -0.00052 -0.00066 -0.00079
O18 -0.00515 -0.00179 0.01772
O19 0.00025 -0.00030 -0.00137
O20 0.00029 -0.00047 0.00049
O21 -0.00086 -0.00124 -0.00205
O22 0.00014 0.00103 0.00134
O23 -0.00026 0.00023 -0.00044
O24 0.00015 0.00023 0.00069
Cl1 0.00011 -0.00056 -0.00356
Cl2 -0.00044 0.00011 -0.00198
Cl3 -0.00242 -0.00672 -0.00105
Cl4 0.00016 0.00034 -0.00140
Cl5 0.00872 0.00248 -0.00004
Cl6 0.00064 0.00087 -0.00370
Rb1 0.00031 0.00005 0.00219
Rb2 -0.00378 0.00781 -0.02169
Rb3 0.00004 0.00035 0.00227
Rb4 -0.00123 0.00020 -0.00389
Rb5 -0.00055 -0.00053 0.00195
Rb6 0.00025 -0.00023 0.00265
Er1 0.02821 -0.03643 -0.07743
Er2 -0.02658 -0.00631 -0.04819
Er3 0.01258 0.03748 -0.03937
Er4 0.00053 -0.00030 -0.00602

O7 moved by 0.01500 -0.00004 0.00019; energy -73491.854186
O1 0.00031 0.00051 -0.00013
O2 0.00014 0.00001 0.00004
O3 0.00026 0.00019 -0.00024
O4 -0.00028 0.00011 0.00136
O5 -0.00082 0.00038 0.00009
O6 -0.00022 -0.00010 -0.00005
O7 -0.02354 -0.00182 -0.14781
O8 0.00014 0.00049 -0.00064
O9 0.00009 -0.00022 -0.00109
O10 0.01886 0.00029 0.14924
O11 -0.00046 -0.00014 0.00008
O12 0.00074 -0.00012 -0.00032
O13 0.00012 0.00031 -0.00018
O14 -0.00027 -0.00046 0.00015
O15 -0.00011 -0.00010 0.00010
O16 0.00061 0.00125 0.00231
O17 -0.00038 -0.00068 -0.00061
O18 -0.00004 0.00000 -0.00006
O19 -0.00026 -0.00052 0.00061
O20 0.00090 -0.00075 0.00066
O21 -0.00081 -0.00132 -0.00232
O22 0.00072 0.00079 -0.00081
O23 0.00311 0.00096 -0.00090
O24 0.00007 0.00023 0.00046
Cl1 0.00022 0.00000 -0.00016
Cl2 -0.00016 0.00021 0.00034
Cl3 0.00002 0.00008 0.00015
Cl4 -0.00004 0.00000 -0.00002
Cl5 0.00001 -0.00004 0.00006
Cl6 0.00026 0.00051 -0.00116
Rb1 0.00031 0.00004 0.00005
Rb2 0.00005 0.00004 0.00010
Rb3 0.00019 0.00012 -0.00010
Rb4 -0.00003 -0.00009 0.00012
Rb5 -0.00017 -0.00031 0.00009
Rb6 0.00015 0.00007 0.00025
Er1 0.00035 0.00016 0.00030
Er2 -0.00043 0.00025 -0.00021
Er3 0.00069 -0.00010 0.00003
Er4 -0.00033 -0.00028 0.00028

O7 moved by -0.01500 0.00004 -0.00019; energy -73491.854153
O1 0.00032 0.00055 -0.00011
O2 0.00017 0.00003 -0.00001
O3 -0.00021 0.00029 -0.00050
O4 -0.00050 0.00011 0.00120
O5 -0.00072 0.00047 0.00023
O6 -0.00030 0.00005 0.00010
O7 0.02919 0.00144 0.16143
O8 -0.00066 -0.00065 0.00032
O9 0.00017 -0.00017 -0.00104
O10 -0.02423 -0.00126 -0.16297
O11 0.00019 0.00045 -0.00027
O12 0.00071 -0.00015 -0.00039
O13 0.00015 0.00026 -0.00012
O14 -0.00020 -0.00057 0.00013
O15 -0.00012 -0.00011 -0.00020
O16 0.00061 0.00127 0.00220
O17 -0.00048 -0.00058 -0.00035
O18 -0.00010 -0.00021 0.00004
O19 0.00062 0.00005 -0.00239
O20 -0.00039 -0.00009 0.00007
O21 -0.00078 -0.00128 -0.00226
O22 -0.00038 0.00121 0.00239
O23 -0.00344 -0.00081 0.00030
O24 0.00017 0.00010 0.00037
Cl1 0.00023 0.00000 -0.00006
Cl2 -0.00012 -0.00001 -0.00056
Cl3 0.00003 0.00008 0.00028
Cl4 -0.00005 -0.00001 0.00010
Cl5 0.00000 -0.00004 0.00018
Cl6 -0.00033 -0.00064 0.00132
Rb1 -0.00044 0.00030 0.00013
Rb2 0.00004 0.00004 -0.00002
Rb3 0.00020 0.00012 -0.00022
Rb4 -0.00002 -0.00008 0.00001
Rb5 0.00000 -0.00038 0.00032
Rb6 0.00014 0.00007 0.00013
Er1 0.00047 0.00012 -0.00019
Er2 -0.00035 0.00008 -0.00028
Er3 0.00061 0.00002 -0.00002
Er4 -0.00025 -0.00007 0.00078

O7 moved by -0.00239 0.01481 0.00013; energy -73491.854333
O1 0.00031 0.00052 -0.00011
O2 0.00015 0.00001 0.00003
O3 0.00008 0.00035 -0.00041
O4 -0.00044 0.00010 0.00126
O5 -0.00088 0.00048 0.00017
O6 -0.00025 -0.00005 0.00002
O7 0.00228 -0.00626 0.01500
O8 0.00009 0.00015 -0.00028
O9 0.00015 -0.00018 -0.00107
O10 -0.00252 0.00244 -0.01551
O11 -0.00031 0.00003 -0.00018
O12 0.00083 -0.00008 -0.00023
O13 0.00013 0.00030 -0.00014
O14 -0.00025 -0.00051 0.00015
O15 -0.00011 -0.00014 0.00000
O16 0.00058 0.00121 0.00230
O17 -0.00042 -0.00062 -0.00042
O18 -0.00004 -0.00008 -0.00001
O19 0.00022 0.00145 -0.00086
O20 -0.00057 -0.00033 0.00033
O21 -0.00079 -0.00130 -0.00231
O22 0.00019 0.00087 0.00233
O23 0.00038 0.00069 -0.00090
O24 0.00016 0.00014 0.00044
Cl1 0.00022 0.00000 -0.00011
Cl2 0.00014 0.00049 0.00055
Cl3 0.00002 0.00008 0.00022
Cl4 -0.00005 -0.00001 0.00005
Cl5 0.00000 -0.00004 0.00013
Cl6 0.00026 0.00016 -0.00068
Rb1 -0.00026 0.00025 -0.00004
Rb2 0.00005 0.00004 0.00004
Rb3 0.00019 0.00012 -0.00016
Rb4 -0.00003 -0.00008 0.00006
Rb5 -0.00001 -0.00038 -0.00002
Rb6 0.00014 0.00007 0.00018
Er1 0.00039 0.00012 0.00014
Er2 -0.00040 0.00018 -0.00024
Er3 0.00066 -0.00003 -0.00001
Er4 -0.00029 -0.00018 0.00035

O7 moved by 0.00239 -0.01481 -0.00013; energy -73491.854344
O1 0.00032 0.00054 -0.00013
O2 0.00015 0.00003 0.00001
O3 -0.00003 0.00013 -0.00033
O4 -0.00033 0.00012 0.00129
O5 -0.00065 0.00037 0.00015
O6 -0.00027 -0.00001 0.00003
O7 -0.00001 0.00531 0.00149
O8 -0.00061 -0.00032 -0.00005
O9 0.00010 -0.00021 -0.00106
O10 0.00061 -0.00319 -0.00121
O11 0.00004 0.00028 0.00001
O12 0.00062 -0.00018 -0.00049
O13 0.00014 0.00027 -0.00016
O14 -0.00023 -0.00052 0.00013
O15 -0.00012 -0.00007 -0.00010
O16 0.00064 0.00131 0.00221
O17 -0.00045 -0.00064 -0.00053
O18 -0.00011 -0.00013 -0.00002
O19 0.00014 -0.00176 -0.00093
O20 0.00100 -0.00048 0.00039
O21 -0.00080 -0.00131 -0.00227
O22 0.00015 0.00122 -0.00063
O23 -0.00063 -0.00041 0.00025
O24 0.00008 0.00019 0.00038
Cl1 0.00022 0.00000 -0.00011
Cl2 -0.00043 -0.00031 -0.00079
Cl3 0.00002 0.00008 0.00020
Cl4 -0.00005 -0.00001 0.00003
Cl5 0.00000 -0.00004 0.00011
Cl6 -0.00032 -0.00031 0.00087
Rb1 0.00014 0.00008 0.00024
Rb2 0.00005 0.00004 0.00005
Rb3 0.00020 0.00012 -0.00016
Rb4 -0.00003 -0.00008 0.00007
Rb5 -0.00015 -0.00031 0.00042
Rb6 0.00014 0.00007 0.00020
Er1 0.00045 0.00017 -0.00004
Er2 -0.00039 0.00015 -0.00024
Er3 0.00065 -0.00005 0.00003
Er4 -0.00029 -0.00018 0.00072

O7 moved by -0.00115 -0.00083 0.01493; energy -73491.846188
O1 0.00039 0.00048 -0.00033
O2 0.00008 -0.00003 0.00002
O3 0.00048 0.00002 -0.00070
O4 -0.00078 0.00025 0.00179
O5 -0.00057 0.00054 0.00031
O6 -0.00023 -0.00021 -0.00050
O7 -0.14825 -0.00709 -1.12941
O8 -0.00022 0.00060 -0.00229
O9 0.00017 -0.00026 -0.00134
O10 0.14869 0.00823 1.12821
O11 -0.00004 -0.00030 0.00177
O12 0.00063 -0.00024 -0.00036
O13 0.00014 0.00036 -0.00033
O14 -0.00025 -0.00034 0.00015
O15 -0.00026 -0.00011 0.00028
O16 0.00063 0.00132 0.00224
O17 -0.00015 -0.00083 -0.00100
O18 -0.00023 0.00038 -0.00053
O19 0.00024 0.00024 0.00961
O20 -0.00054 -0.00035 0.00084
O21 -0.00085 -0.00135 -0.00221
O22 0.00030 -0.00051 -0.00913
O23 -0.00030 0.00006 -0.00011
O24 0.00003 0.00027 0.00097
Cl1 0.00015 -0.00001 -0.00054
Cl2 -0.00056 -0.00031 0.00067
Cl3 0.00001 0.00007 -0.00034
Cl4 0.00000 0.00001 -0.00045
Cl5 0.00003 -0.00002 -0.00040
Cl6 -0.00020 -0.00020 0.00081
Rb1 0.00095 -0.00015 -0.00060
Rb2 0.00008 0.00002 0.00055
Rb3 0.00016 0.00010 0.00035
Rb4 -0.00007 -0.00010 0.00055
Rb5 -0.00029 -0.00035 -0.00118
Rb6 0.00020 0.00007 0.00067
Er1 0.00085 0.00026 0.00074
Er2 -0.00080 0.00067 0.00057
Er3 0.00091 -0.00032 0.00048
Er4 -0.00054 -0.00093 0.00023

O7 moved by 0.00115 0.00083 -0.01493; energy -73491.846676
O1 0.00022 0.00057 0.00013
O2 0.00024 0.00008 -0.00001
O3 -0.00050 0.00054 -0.00011
O4 -0.00001 -0.00003 0.00078
O5 -0.00096 0.00030 -0.00001
O6 -0.00028 0.00019 0.00071
O7 0.12921 0.00425 1.02379
O8 -0.00031 -0.00079 0.00200
O9 0.00009 -0.00013 -0.00081
O10 -0.12933 -0.00652 -1.02298
O11 -0.00023 0.00061 -0.00199
O12 0.00082 -0.00004 -0.00036
O13 0.00012 0.00020 0.00007
O14 -0.00023 -0.00071 0.00007
O15 0.00007 -0.00010 -0.00055
O16 0.00060 0.00121 0.00230
O17 -0.00070 -0.00042 0.00000
O18 0.00016 -0.00074 0.00068
O19 0.00017 -0.00085 -0.01110
O20 0.00094 -0.00047 -0.00010
O21 -0.00074 -0.00128 -0.00241
O22 0.00003 0.00232 0.01049
O23 0.00006 0.00023 -0.00053
O24 0.00019 0.00007 -0.00012
Cl1 0.00029 0.00002 0.00048
Cl2 0.00028 0.00053 -0.00114
Cl3 0.00004 0.00008 0.00096
Cl4 -0.00010 -0.00003 0.00067
Cl5 -0.00004 -0.00007 0.00080
Cl6 0.00021 0.00007 -0.00081
Rb1 -0.00100 0.00044 0.00115
Rb2 -0.00001 0.00005 -0.00063
Rb3 0.00023 0.00014 -0.00083
Rb4 0.00003 -0.00006 -0.00057
Rb5 0.00009 -0.00033 0.00186
Rb6 0.00009 0.00007 -0.00045
Er1 -0.00028 -0.00008 -0.00055
Er2 0.00018 -0.00048 -0.00129
Er3 0.00024 0.00035 -0.00062
Er4 0.00011 0.00078 0.00109

O8 moved by 0.01500 -0.00004 0.00019; energy -73491.854323
O1 0.00034 0.00056 -0.00016
O2 0.00018 0.00005 -0.00003
O3 -0.00004 0.00026 -0.00058
O4 -0.00025 -0.00008 0.00139
O5 -0.00073 0.00036 0.00027
O6 -0.00028 -0.00002 -0.00007
O7 0.00061 0.00014 0.00160
O8 -0.00667 0.00815 -0.03955
O9 0.00012 -0.00017 -0.00099
O10 -0.00022 -0.00063 -0.00142
O11 0.00239 -0.00827 0.04149
O12 0.00062 -0.00009 -0.00033
O13 0.00015 0.00028 -0.00020
O14 -0.00021 -0.00052 0.00008
O15 -0.00018 -0.00009 -0.00022
O16 0.00062 0.00124 0.00233
O17 -0.00043 -0.00063 -0.00050
O18 -0.00013 -0.00013 -0.00012
O19 0.00150 -0.00054 -0.00058
O20 0.00007 -0.00061 0.00020
O21 -0.00078 -0.00125 -0.00231
O22 0.00041 0.00089 -0.00129
O23 -0.00004 0.00019 -0.00003
O24 0.00012 0.00017 0.00045
Cl1 0.00022 0.00000 -0.00020
Cl2 0.00036 0.00093 -0.00117
Cl3 0.00002 0.00007 0.00011
Cl4 -0.00004 0.00000 -0.00005
Cl5 0.00001 -0.00004 0.00001
Cl6 0.00060 0.00045 0.00165
Rb1 0.00085 -0.00060 -0.00133
Rb2 0.00005 0.00003 0.00014
Rb3 0.00019 0.00012 -0.00007
Rb4 -0.00003 -0.00008 0.00016
Rb5 -0.00010 -0.00033 0.00005
Rb6 0.00014 0.00007 0.00028
Er1 0.00050 0.00021 0.00012
Er2 -0.00043 0.00017 -0.00001
Er3 0.00069 -0.00008 0.00017
Er4 -0.00025 -0.00014 0.00084

O8 moved by -0.01500 0.00004 -0.00019; energy -73491.854321
O1 0.00029 0.00050 -0.00008
O2 0.00013 -0.00001 0.00006
O3 0.00009 0.00023 -0.00018
O4 -0.00053 0.00031 0.00117
O5 -0.00081 0.00049 0.00006
O6 -0.00025 -0.00003 0.00014
O7 -0.00018 -0.00068 0.00146
O8 0.00809 -0.01078 0.05234
O9 0.00013 -0.00022 -0.00114
O10 0.00009 -0.00023 -0.00170
O11 -0.00436 0.01102 -0.05483
O12 0.00085 -0.00018 -0.00040
O13 0.00012 0.00030 -0.00010
O14 -0.00026 -0.00051 0.00019
O15 -0.00004 -0.00012 0.00010
O16 0.00060 0.00127 0.00218
O17 -0.00043 -0.00063 -0.00045
O18 -0.00003 -0.00008 0.00011
O19 -0.00130 0.00012 -0.00122
O20 0.00032 -0.00021 0.00054
O21 -0.00081 -0.00136 -0.00227
O22 -0.00020 0.00111 0.00302
O23 -0.00020 0.00010 -0.00064
O24 0.00012 0.00016 0.00038
Cl1 0.00023 0.00000 -0.00002
Cl2 -0.00066 -0.00075 0.00095
Cl3 0.00002 0.00008 0.00032
Cl4 -0.00005 -0.00001 0.00013
Cl5 0.00000 -0.00004 0.00022
Cl6 -0.00064 -0.00058 -0.00148
Rb1 -0.00094 0.00090 0.00151
Rb2 0.00004 0.00004 -0.00005
Rb3 0.00020 0.00012 -0.00025
Rb4 -0.00002 -0.00008 -0.00002
Rb5 -0.00007 -0.00035 0.00035
Rb6 0.00014 0.00007 0.00009
Er1 0.00036 0.00008 0.00000
Er2 -0.00037 0.00017 -0.00046
Er3 0.00063 0.00000 -0.00016
Er4 -0.00034 -0.00023 0.00025

O8 moved by -0.00239 0.01481 0.00013; energy -73491.854055
O1 0.00033 0.00057 -0.00001
O2 0.00018 0.00004 0.00005
O3 0.00000 0.00016 -0.00029
O4 -0.00060 0.00027 0.00110
O5 -0.00089 0.00057 0.00006
O6 -0.00028 -0.00001 0.00020
O7 0.00070 -0.00001 0.00224
O8 0.00787 -0.04571 0.19079
O9 0.00012 -0.00018 -0.00114
O10 -0.00027 -0.00049 -0.00207
O11 -0.00731 0.03967 -0.19469
O12 0.00094 -0.00022 -0.00040
O13 0.00015 0.00027 -0.00013
O14 -0.00023 -0.00057 0.00020
O15 -0.00007 -0.00010 0.00003
O16 0.00057 0.00121 0.00227
O17 -0.00042 -0.00065 -0.00048
O18 -0.00012 -0.00013 0.00012
O19 -0.00088 -0.00056 -0.00263
O20 0.00053 -0.00021 0.00021
O21 -0.00074 -0.00124 -0.00230
O22 -0.00031 0.00171 0.00337
O23 -0.00058 0.00391 0.00067
O24 0.00012 0.00015 0.00042
Cl1 0.00022 0.00001 0.00002
Cl2 0.00037 0.00062 -0.00123
Cl3 0.00002 0.00008 0.00037
Cl4 -0.00005 -0.00002 0.00017
Cl5 0.00000 -0.00005 0.00026
Cl6 0.00064 0.00022 0.00139
Rb1 -0.00085 0.00070 0.00176
Rb2 0.00004 0.00004 -0.00010
Rb3 0.00020 0.00012 -0.00030
Rb4 -0.00002 -0.00008 -0.00007
Rb5 -0.00010 -0.00038 0.00060
Rb6 0.00014 0.00007 0.00006
Er1 0.00062 0.00026 -0.00028
Er2 -0.00041 0.00024 -0.00048
Er3 0.00058 -0.00003 -0.00022
Er4 -0.00024 -0.00024 0.00060

O8 moved by 0.00239 -0.01481 -0.00013; energy -73491.854087
O1 0.00030 0.00048 -0.00023
O2 0.00013 0.00000 -0.00001
O3 0.00005 0.00033 -0.00046
O4 -0.00018 -0.00005 0.00145
O5 -0.00065 0.00028 0.00026
O6 -0.00024 -0.00005 -0.00015
O7 -0.00027 -0.00051 0.00082
O8 -0.00738 0.03918 -0.18253
O9 0.00013 -0.00020 -0.00099
O10 0.00015 -0.00038 -0.00104
O11 0.00602 -0.03302 0.18584
O12 0.00053 -0.00006 -0.00033
O13 0.00012 0.00030 -0.00017
O14 -0.00025 -0.00046 0.00008
O15 -0.00015 -0.00012 -0.00012
O16 0.00065 0.00130 0.00224
O17 -0.00044 -0.00061 -0.00047
O18 -0.00003 -0.00007 -0.00015
O19 0.00120 0.00008 0.00084
O20 -0.00015 -0.00072 0.00052
O21 -0.00085 -0.00136 -0.00229
O22 0.00061 0.00028 -0.00175
O23 0.00039 -0.00343 -0.00122
O24 0.00012 0.00018 0.00041
Cl1 0.00022 -0.00001 -0.00025
Cl2 -0.00067 -0.00045 0.00102
Cl3 0.00003 0.00007 0.00006
Cl4 -0.00004 0.00000 -0.00009
Cl5 0.00001 -0.00003 -0.00003
Cl6 -0.00069 -0.00033 -0.00121
Rb1 0.00076 -0.00039 -0.00156
Rb2 0.00006 0.00003 0.00019
Rb3 0.00019 0.00012 -0.00002
Rb4 -0.00003 -0.00008 0.00020
Rb5 -0.00007 -0.00030 -0.00020
Rb6 0.00014 0.00007 0.00032
Er1 0.00022 0.00003 0.00040
Er2 -0.00038 0.00010 0.00000
Er3 0.00072 -0.00006 0.00023
Er4 -0.00034 -0.00014 0.00046

O8 moved by -0.00115 -0.00083 0.01493; energy -73491.846040
O1 0.00028 0.00051 -0.00043
O2 0.00008 0.00002 -0.00009
O3 0.00034 0.00008 -0.00004
O4 -0.00009 -0.00014 0.00196
O5 0.00009 -0.00001 0.00005
O6 -0.00022 -0.00002 -0.00049
O7 -0.00029 -0.00048 -0.00070
O8 -0.03547 0.20694 -1.12748
O9 0.00017 -0.00027 -0.00130
O10 0.00013 -0.00057 0.00063
O11 0.03574 -0.20807 1.12385
O12 -0.00054 0.00035 0.00018
O13 0.00010 0.00028 -0.00024
O14 -0.00023 -0.00041 -0.00002
O15 -0.00032 0.00018 -0.00006
O16 0.00062 0.00135 0.00257
O17 -0.00045 -0.00064 -0.00043
O18 -0.00014 -0.00009 -0.00046
O19 -0.00037 0.00008 0.01102
O20 0.00035 0.00042 0.00070
O21 -0.00072 -0.00119 -0.00222
O22 0.00161 0.00030 -0.01004
O23 -0.00017 -0.00025 -0.00005
O24 0.00013 0.00018 0.00032
Cl1 0.00022 -0.00008 -0.00057
Cl2 0.00016 0.00042 0.00069
Cl3 0.00003 0.00007 -0.00034
Cl4 -0.00002 0.00005 -0.00043
Cl5 0.00002 -0.00002 -0.00039
Cl6 0.00006 -0.00013 0.00067
Rb1 -0.00180 0.00197 -0.00015
Rb2 0.00008 0.00003 0.00055
Rb3 0.00019 0.00015 0.00035
Rb4 -0.00007 -0.00009 0.00055
Rb5 -0.00010 -0.00073 -0.00103
Rb6 0.00018 0.00001 0.00064
Er1 0.00008 -0.00003 0.00069
Er2 -0.00049 -0.00012 0.00027
Er3 0.00114 -0.00024 0.00075
Er4 -0.00034 0.00019 0.00061

O8 moved by 0.00115 0.00083 -0.01493; energy -73491.846592
O1 0.00035 0.00053 0.00023
O2 0.00024 0.00002 0.00012
O3 -0.00031 0.00042 -0.00083
O4 -0.00069 0.00037 0.00063
O5 -0.00154 0.00085 0.00018
O6 -0.00029 -0.00005 0.00067
O7 0.00074 -0.00004 0.00378
O8 0.02825 -0.18333 1.01794
O9 0.00008 -0.00012 -0.00086
O10 -0.00025 -0.00029 -0.00377
O11 -0.02975 0.18484 -1.01503
O12 0.00192 -0.00059 -0.00086
O13 0.00018 0.00030 -0.00005
O14 -0.00025 -0.00062 0.00028
O15 0.00014 -0.00047 -0.00010
O16 0.00059 0.00116 0.00193
O17 -0.00041 -0.00062 -0.00050
O18 0.00003 -0.00009 0.00056
O19 0.00088 -0.00063 -0.01242
O20 0.00003 -0.00121 0.00002
O21 -0.00086 -0.00140 -0.00233
O22 -0.00107 0.00165 0.01131
O23 -0.00006 0.00049 -0.00059
O24 0.00010 0.00015 0.00048
Cl1 0.00022 0.00008 0.00048
Cl2 -0.00056 -0.00029 -0.00104
Cl3 0.00002 0.00008 0.00093
Cl4 -0.00008 -0.00007 0.00063
Cl5 -0.00003 -0.00007 0.00076
Cl6 -0.00004 0.00003 -0.00058
Rb1 0.00173 -0.00167 0.00056
Rb2 0.00000 0.00005 -0.00061
Rb3 0.00020 0.00009 -0.00081
Rb4 0.00003 -0.00007 -0.00054
Rb5 -0.00005 0.00001 0.00167
Rb6 0.00011 0.00013 -0.00040
Er1 0.00070 0.00028 -0.00049
Er2 -0.00021 0.00054 -0.00090
Er3 -0.00006 0.00022 -0.00094
Er4 -0.00011 -0.00063 0.00060

O9 moved by 0.01500 -0.00004 0.00019; energy -73491.854188
O1 0.00031 0.00053 -0.00013
O2 0.00015 0.00002 0.00002
O3 0.00003 0.00024 -0.00038
O4 0.01768 -0.02396 -0.12556
O5 0.00311 -0.00100 0.00262
O6 -0.00026 -0.00003 0.00000
O7 0.00018 -0.00024 0.00155
O8 -0.00027 -0.00009 -0.00014
O9 -0.02669 0.02310 0.12270
O10 0.00026 -0.00052 -0.00174
O11 -0.00009 0.00005 -0.00003
O12 0.00265 0.00151 -0.00124
O13 0.00013 0.00029 -0.00016
O14 -0.00024 -0.00051 0.00014
O15 -0.00012 -0.00011 -0.00005
O16 0.00067 0.00079 0.00233
O17 -0.00021 0.00075 -0.00166
O18 -0.00007 -0.00010 -0.00003
O19 0.00017 -0.00024 -0.00084
O20 0.00023 -0.00046 0.00036
O21 -0.00072 -0.00125 -0.00247
O22 0.00016 0.00098 0.00075
O23 -0.00019 0.00027 -0.00028
O24 0.00075 -0.00005 0.00313
Cl1 0.00163 -0.00067 0.00136
Cl2 -0.00014 0.00009 -0.00012
Cl3 0.00002 0.00007 0.00020
Cl4 0.00000 0.00000 0.00000
Cl5 0.00000 -0.00005 0.00007
Cl6 -0.00003 -0.00006 0.00007
Rb1 -0.00006 0.00016 0.00011
Rb2 0.00004 0.00003 0.00004
Rb3 0.00041 0.00071 -0.00142
Rb4 -0.00003 -0.00008 0.00009
Rb5 -0.00008 -0.00034 0.00020
Rb6 0.00016 0.00007 0.00015
Er1 0.00041 0.00014 0.00007
Er2 -0.00040 0.00016 -0.00021
Er3 0.00066 -0.00005 0.00003
Er4 -0.00029 -0.00018 0.00053

O9 moved by -0.01500 0.00004 -0.00019; energy -73491.854159
O1 0.00031 0.00053 -0.00012
O2 0.00015 0.00002 0.00002
O3 0.00003 0.00024 -0.00035
O4 -0.02334 0.02640 0.13928
O5 -0.00491 0.00193 -0.00244
O6 -0.00027 -0.00003 0.00002
O7 0.00026 -0.00028 0.00148
O8 -0.00026 -0.00008 -0.00022
O9 0.03208 -0.02572 -0.13593
O10 -0.00039 -0.00035 -0.00134
O11 -0.00017 0.00025 -0.00011
O12 -0.00111 -0.00167 0.00057
O13 0.00013 0.00029 -0.00015
O14 -0.00024 -0.00051 0.00015
O15 -0.00012 -0.00011 -0.00003
O16 0.00055 0.00173 0.00219
O17 -0.00071 -0.00211 0.00089
O18 -0.00008 -0.00010 -0.00002
O19 0.00019 -0.00023 -0.00082
O20 0.00016 -0.00035 0.00037
O21 -0.00087 -0.00137 -0.00212
O22 0.00017 0.00100 0.00072
O23 -0.00004 0.00001 -0.00037
O24 -0.00058 0.00031 -0.00255
Cl1 -0.00115 0.00065 -0.00154
Cl2 -0.00015 0.00009 -0.00011
Cl3 0.00003 0.00009 0.00022
Cl4 -0.00009 -0.00003 0.00006
Cl5 0.00000 -0.00004 0.00016
Cl6 -0.00002 -0.00007 0.00009
Rb1 -0.00005 0.00017 0.00008
Rb2 0.00005 0.00005 0.00005
Rb3 -0.00001 -0.00049 0.00113
Rb4 -0.00003 -0.00008 0.00006
Rb5 -0.00009 -0.00035 0.00019
Rb6 0.00012 0.00007 0.00023
Er1 0.00041 0.00014 0.00004
Er2 -0.00038 0.00017 -0.00026
Er3 0.00065 -0.00005 0.00000
Er4 -0.00028 -0.00018 0.00051

O9 moved by -0.00239 0.01481 0.00013; energy -73491.853910
O1 0.00031 0.00053 -0.00013
O2 0.00015 0.00002 0.00002
O3 0.00004 0.00024 -0.00039
O4 -0.03127 0.05336 0.23996
O5 -0.00296 0.00079 -0.00083
O6 -0.00026 -0.00002 -0.00001
O7 0.00021 -0.00025 0.00144
O8 -0.00024 -0.00007 -0.00026
O9 0.03386 -0.05705 -0.23864
O10 -0.00019 -0.00043 -0.00137
O11 -0.00020 0.00020 0.00005
O12 0.00203 0.00053 -0.00029
O13 0.00013 0.00028 -0.00016
O14 -0.00024 -0.00052 0.00013
O15 -0.00012 -0.00010 -0.00006
O16 0.00066 0.00358 0.00215
O17 -0.00018 -0.00041 0.00281
O18 -0.00008 -0.00011 -0.00003
O19 0.00016 -0.00027 -0.00085
O20 0.00024 -0.00045 0.00037
O21 -0.00124 -0.00162 -0.00243
O22 0.00017 0.00099 0.00078
O23 -0.00014 0.00040 -0.00005
O24 -0.00068 -0.00021 -0.00143
Cl1 -0.00074 0.00030 -0.00087
Cl2 -0.00016 0.00009 -0.00013
Cl3 0.00002 0.00010 0.00024
Cl4 -0.00017 0.00004 0.00034
Cl5 -0.00001 -0.00005 0.00003
Cl6 -0.00002 -0.00006 0.00005
Rb1 -0.00005 0.00018 0.00011
Rb2 0.00005 0.00006 0.00008
Rb3 0.00055 0.00025 -0.00106
Rb4 -0.00003 -0.00009 0.00005
Rb5 -0.00009 -0.00035 0.00020
Rb6 0.00005 -0.00004 -0.00023
Er1 0.00040 0.00014 0.00009
Er2 -0.00040 0.00016 -0.00019
Er3 0.00065 -0.00005 0.00002
Er4 -0.00028 -0.00018 0.00055

O9 moved by 0.00239 -0.01481 -0.00013; energy -73491.853954
O1 0.00031 0.00052 -0.00012
O2 0.00015 0.00002 0.00002
O3 0.00003 0.00025 -0.00036
O4 0.02864 -0.04601 -0.23092
O5 0.00134 0.00005 0.00114
O6 -0.00027 -0.00004 0.00005
O7 0.00023 -0.00027 0.00159
O8 -0.00029 -0.00010 -0.00010
O9 -0.03170 0.04950 0.23017
O10 0.00006 -0.00044 -0.00170
O11 -0.00006 0.00011 -0.00018
O12 -0.00052 -0.00080 -0.00042
O13 0.00013 0.00029 -0.00015
O14 -0.00024 -0.00051 0.00015
O15 -0.00011 -0.00012 -0.00004
O16 0.00055 -0.00096 0.00229
O17 -0.00077 -0.00089 -0.00376
O18 -0.00008 -0.00010 0.00000
O19 0.00021 -0.00021 -0.00080
O20 0.00015 -0.00037 0.00036
O21 -0.00029 -0.00108 -0.00215
O22 0.00016 0.00099 0.00069
O23 -0.00009 -0.00012 -0.00061
O24 0.00092 0.00050 0.00217
Cl1 0.00117 -0.00028 0.00065
Cl2 -0.00014 0.00009 -0.00009
Cl3 0.00002 0.00006 0.00018
Cl4 0.00008 -0.00007 -0.00027
Cl5 0.00001 -0.00003 0.00019
Cl6 -0.00003 -0.00006 0.00010
Rb1 -0.00006 0.00016 0.00009
Rb2 0.00004 0.00002 0.00002
Rb3 -0.00016 -0.00001 0.00074
Rb4 -0.00003 -0.00008 0.00010
Rb5 -0.00008 -0.00034 0.00019
Rb6 0.00024 0.00018 0.00061
Er1 0.00043 0.00014 0.00003
Er2 -0.00039 0.00017 -0.00028
Er3 0.00066 -0.00004 0.00001
Er4 -0.00030 -0.00019 0.00052

O9 moved by -0.00115 -0.00083 0.01493; energy -73491.846698
O1 0.00035 0.00053 -0.00037
O2 0.00016 0.00004 -0.00011
O3 0.00004 0.00019 -0.00084
O4 -0.13179 0.19386 1.00546
O5 -0.00257 0.00126 0.00123
O6 -0.00028 -0.00004 -0.00048
O7 0.00020 -0.00027 0.00125
O8 -0.00019 -0.00014 -0.00040
O9 0.13551 -0.19074 -1.01164
O10 -0.00044 -0.00032 -0.00095
O11 0.00011 -0.00008 0.00059
O12 0.00241 -0.00044 -0.00101
O13 0.00014 0.00030 -0.00029
O14 -0.00020 -0.00050 -0.00011
O15 -0.00018 -0.00002 -0.00051
O16 0.00055 0.00207 0.00295
O17 -0.00022 0.00016 0.01315
O18 -0.00015 -0.00005 -0.00044
O19 0.00018 -0.00026 -0.00102
O20 0.00010 -0.00042 0.00016
O21 -0.00044 -0.00227 -0.00262
O22 0.00017 0.00102 0.00097
O23 -0.00004 0.00042 0.00019
O24 -0.00147 -0.00196 -0.01243
Cl1 -0.00075 0.00042 -0.00006
Cl2 -0.00016 0.00012 -0.00052
Cl3 0.00004 0.00015 -0.00012
Cl4 0.00003 -0.00055 0.00030
Cl5 0.00004 -0.00001 -0.00020
Cl6 -0.00002 -0.00006 -0.00035
Rb1 -0.00003 0.00019 0.00043
Rb2 0.00011 0.00006 0.00055
Rb3 -0.00142 -0.00220 0.00431
Rb4 -0.00003 -0.00009 0.00032
Rb5 -0.00011 -0.00038 0.00051
Rb6 -0.00007 -0.00003 -0.00094
Er1 0.00031 0.00014 0.00082
Er2 -0.00042 0.00017 0.00044
Er3 0.00068 -0.00009 0.00063
Er4 -0.00022 -0.00021 0.00121

O9 moved by 0.00115 0.00083 -0.01493; energy -73491.846217
O1 0.00029 0.00052 0.00009
O2 0.00014 0.00000 0.00012
O3 0.00002 0.00029 0.00001
O4 0.14598 -0.22072 -1.10645
O5 0.00133 -0.00056 -0.00096
O6 -0.00025 -0.00002 0.00047
O7 0.00024 -0.00025 0.00178
O8 -0.00034 -0.00002 0.00004
O9 -0.15044 0.21714 1.11300
O10 0.00031 -0.00055 -0.00213
O11 -0.00038 0.00039 -0.00075
O12 -0.00118 0.00021 0.00032
O13 0.00013 0.00028 -0.00004
O14 -0.00027 -0.00052 0.00034
O15 -0.00006 -0.00018 0.00032
O16 0.00070 0.00046 0.00159
O17 -0.00033 -0.00120 -0.01453
O18 -0.00002 -0.00015 0.00037
O19 0.00018 -0.00022 -0.00064
O20 0.00029 -0.00039 0.00058
O21 -0.00118 -0.00034 -0.00201
O22 0.00016 0.00096 0.00052
O23 -0.00018 -0.00014 -0.00085
O24 0.00181 0.00249 0.01372
Cl1 0.00098 -0.00035 -0.00026
Cl2 -0.00014 0.00006 0.00024
Cl3 0.00001 0.00002 0.00051
Cl4 -0.00012 0.00048 -0.00018
Cl5 -0.00003 -0.00006 0.00040
Cl6 -0.00004 -0.00007 0.00044
Rb1 -0.00008 0.00013 -0.00017
Rb2 -0.00001 0.00002 -0.00040
Rb3 0.00171 0.00233 -0.00448
Rb4 -0.00003 -0.00008 -0.00015
Rb5 -0.00006 -0.00031 -0.00006
Rb6 0.00035 0.00015 0.00120
Er1 0.00051 0.00014 -0.00057
Er2 -0.00037 0.00017 -0.00083
Er3 0.00063 0.00000 -0.00054
Er4 -0.00034 -0.00017 -0.00002

O10 moved by 0.01500 -0.00004 0.00019; energy -73491.854157
O1 0.00032 0.00055 -0.00008
O2 0.00017 0.00003 0.00001
O3 -0.00015 0.00023 -0.00035
O4 0.00036 -0.00009 0.00034
O5 -0.00059 0.00068 0.00048
O6 -0.00030 0.00003 0.00014
O7 0.02441 0.00016 0.16125
O8 -0.00042 -0.00033 0.00003
O9 0.00045 -0.00027 -0.00141
O10 -0.02879 -0.00169 -0.16187
O11 0.00098 0.00124 -0.00016
O12 0.00080 -0.00020 -0.00040
O13 0.00015 0.00027 -0.00011
O14 -0.00022 -0.00058 0.00015
O15 -0.00011 -0.00010 -0.00014
O16 0.00064 0.00128 0.00224
O17 0.00010 -0.00113 0.00005
O18 -0.00011 -0.00019 0.00008
O19 0.00069 0.00008 -0.00226
O20 0.00187 -0.00071 -0.00031
O21 -0.00079 -0.00134 -0.00221
O22 -0.00019 0.00115 0.00237
O23 -0.00014 0.00063 0.00009
O24 0.00014 0.00017 0.00055
Cl1 0.00021 0.00001 -0.00003
Cl2 -0.00003 0.00019 -0.00032
Cl3 0.00002 0.00008 0.00031
Cl4 -0.00005 -0.00002 0.00012
Cl5 0.00000 -0.00004 0.00021
Cl6 -0.00010 -0.00026 0.00058
Rb1 -0.00009 0.00017 0.00051
Rb2 0.00004 0.00004 -0.00005
Rb3 0.00019 0.00011 -0.00024
Rb4 -0.00002 -0.00008 -0.00002
Rb5 -0.00005 -0.00035 0.00043
Rb6 0.00015 0.00008 0.00010
Er1 0.00051 0.00016 -0.00025
Er2 -0.00036 0.00011 -0.00036
Er3 0.00061 0.00001 -0.00009
Er4 -0.00026 -0.00010 0.00072

O10 moved by -0.01500 0.00004 -0.00019; energy -73491.854186
O1 0.00031 0.00051 -0.00016
O2 0.00013 0.00000 0.00002
O3 0.00020 0.00026 -0.00040
O4 -0.00117 0.00032 0.00226
O5 -0.00095 0.00016 -0.00015
O6 -0.00023 -0.00008 -0.00007
O7 -0.01872 -0.00065 -0.14767
O8 -0.00011 0.00015 -0.00036
O9 -0.00020 -0.00012 -0.00071
O10 0.02350 0.00083 0.14815
O11 -0.00120 -0.00089 -0.00001
O12 0.00066 -0.00006 -0.00030
O13 0.00012 0.00030 -0.00019
O14 -0.00026 -0.00045 0.00012
O15 -0.00011 -0.00011 0.00002
O16 0.00058 0.00123 0.00228
O17 -0.00095 -0.00014 -0.00097
O18 -0.00005 -0.00003 -0.00008
O19 -0.00033 -0.00055 0.00050
O20 -0.00141 -0.00012 0.00096
O21 -0.00080 -0.00127 -0.00237
O22 0.00054 0.00084 -0.00079
O23 -0.00017 -0.00042 -0.00075
O24 0.00010 0.00016 0.00027
Cl1 0.00023 -0.00001 -0.00019
Cl2 -0.00026 0.00000 0.00011
Cl3 0.00002 0.00007 0.00012
Cl4 -0.00005 0.00000 -0.00004
Cl5 0.00001 -0.00004 0.00003
Cl6 0.00004 0.00012 -0.00041
Rb1 -0.00003 0.00016 -0.00029
Rb2 0.00005 0.00003 0.00013
Rb3 0.00020 0.00013 -0.00008
Rb4 -0.00003 -0.00009 0.00015
Rb5 -0.00012 -0.00034 -0.00001
Rb6 0.00014 0.00006 0.00027
Er1 0.00033 0.00011 0.00037
Er2 -0.00043 0.00022 -0.00013
Er3 0.00070 -0.00009 0.00010
Er4 -0.00032 -0.00026 0.00038

O10 moved by -0.00239 0.01481 0.00013; energy -73491.854345
O1 0.00032 0.00054 -0.00014
O2 0.00016 0.00003 0.00001
O3 -0.00002 0.00020 -0.00042
O4 -0.00076 0.00016 0.00166
O5 -0.00064 0.00066 0.00049
O6 -0.00027 -0.00002 -0.00001
O7 -0.00009 0.00261 0.00306
O8 -0.00044 -0.00014 -0.00033
O9 -0.00001 -0.00019 -0.00089
O10 0.00053 -0.00442 -0.00249
O11 0.00075 0.00068 0.00017
O12 0.00076 -0.00033 -0.00065
O13 0.00014 0.00028 -0.00016
O14 -0.00023 -0.00052 0.00013
O15 -0.00013 -0.00009 -0.00011
O16 0.00064 0.00131 0.00223
O17 -0.00102 -0.00020 -0.00083
O18 -0.00009 -0.00012 -0.00005
O19 0.00031 -0.00069 -0.00193
O20 -0.00002 -0.00025 0.00082
O21 -0.00085 -0.00136 -0.00216
O22 -0.00011 0.00152 0.00052
O23 0.00021 0.00014 -0.00024
O24 0.00014 0.00016 0.00020
Cl1 0.00024 -0.00001 -0.00013
Cl2 -0.00016 0.00007 -0.00027
Cl3 0.00002 0.00007 0.00019
Cl4 -0.00005 0.00000 0.00001
Cl5 0.00000 -0.00004 0.00009
Cl6 0.00000 -0.00008 0.00013
Rb1 -0.00003 0.00019 0.00006
Rb2 0.00005 0.00004 0.00007
Rb3 0.00020 0.00013 -0.00014
Rb4 -0.00003 -0.00008 0.00009
Rb5 -0.00008 -0.00037 0.00027
Rb6 0.00014 0.00006 0.00022
Er1 0.00043 0.00016 0.00003
Er2 -0.00039 0.00016 -0.00019
Er3 0.00064 -0.00004 0.00006
Er4 -0.00026 -0.00016 0.00070

O10 moved by 0.00239 -0.01481 -0.00013; energy -73491.854359
O1 0.00031 0.00052 -0.00010
O2 0.00015 0.00001 0.00003
O3 0.00007 0.00029 -0.00032
O4 -0.00001 0.00006 0.00090
O5 -0.00089 0.00018 -0.00016
O6 -0.00026 -0.00003 0.00006
O7 0.00232 -0.00310 0.01361
O8 -0.00010 -0.00003 0.00000
O9 0.00027 -0.00020 -0.00123
O10 -0.00239 0.00337 -0.01419
O11 -0.00100 -0.00036 -0.00035
O12 0.00070 0.00006 -0.00007
O13 0.00013 0.00029 -0.00014
O14 -0.00025 -0.00050 0.00015
O15 -0.00010 -0.00012 0.00001
O16 0.00057 0.00120 0.00228
O17 0.00017 -0.00106 -0.00009
O18 -0.00006 -0.00009 0.00002
O19 0.00004 0.00027 0.00005
O20 0.00044 -0.00056 -0.00010
O21 -0.00074 -0.00124 -0.00242
O22 0.00043 0.00060 0.00107
O23 -0.00046 0.00013 -0.00042
O24 0.00011 0.00017 0.00062
Cl1 0.00021 0.00001 -0.00009
Cl2 -0.00013 0.00012 0.00005
Cl3 0.00002 0.00008 0.00024
Cl4 -0.00005 -0.00002 0.00006
Cl5 0.00000 -0.00004 0.00014
Cl6 -0.00006 -0.00006 0.00005
Rb1 -0.00008 0.00015 0.00015
Rb2 0.00005 0.00004 0.00002
Rb3 0.00019 0.00011 -0.00018
Rb4 -0.00003 -0.00008 0.00005
Rb5 -0.00008 -0.00033 0.00014
Rb6 0.00015 0.00008 0.00017
Er1 0.00041 0.00013 0.00007
Er2 -0.00040 0.00017 -0.00028
Er3 0.00067 -0.00004 -0.00004
Er4 -0.00032 -0.00019 0.00037

O10 moved by -0.00115 -0.00083 0.01493; energy -73491.846638
O1 0.00023 0.00056 0.00007
O2 0.00022 0.00007 -0.00004
O3 -0.00049 0.00048 -0.00011
O4 -0.00121 0.00022 0.00148
O5 -0.00089 0.00071 0.00049
O6 -0.00029 0.00018 0.00060
O7 0.13110 0.00438 1.02317
O8 -0.00014 -0.00060 0.00202
O9 -0.00010 -0.00006 -0.00045
O10 -0.12938 -0.00586 -1.02905
O11 -0.00062 0.00028 -0.00215
O12 0.00099 -0.00019 -0.00037
O13 0.00013 0.00020 0.00002
O14 -0.00023 -0.00068 0.00004
O15 0.00006 -0.00009 -0.00056
O16 0.00060 0.00122 0.00222
O17 -0.00008 -0.00089 0.00027
O18 0.00011 -0.00066 0.00056
O19 0.00005 0.00063 -0.01023
O20 0.00062 -0.00023 0.00033
O21 -0.00067 -0.00116 -0.00244
O22 0.00019 0.00102 0.01106
O23 -0.00062 -0.00032 -0.00025
O24 0.00008 0.00017 -0.00004
Cl1 0.00028 0.00002 0.00035
Cl2 0.00049 0.00090 -0.00054
Cl3 0.00004 0.00008 0.00084
Cl4 -0.00010 -0.00003 0.00057
Cl5 -0.00003 -0.00007 0.00069
Cl6 -0.00060 -0.00086 0.00126
Rb1 -0.00052 0.00024 0.00169
Rb2 0.00000 0.00005 -0.00053
Rb3 0.00023 0.00014 -0.00074
Rb4 0.00003 -0.00006 -0.00047
Rb5 0.00011 -0.00035 0.00170
Rb6 0.00009 0.00007 -0.00036
Er1 -0.00020 -0.00007 -0.00047
Er2 0.00014 -0.00040 -0.00112
Er3 0.00027 0.00029 -0.00049
Er4 0.00011 0.00068 0.00108

O10 moved by 0.00115 0.00083 -0.01493; energy -73491.846155
O1 0.00038 0.00049 -0.00029
O2 0.00010 -0.00003 0.00005
O3 0.00049 0.00007 -0.00073
O4 0.00039 0.00001 0.00110
O5 -0.00067 0.00015 -0.00017
O6 -0.00021 -0.00022 -0.00044
O7 -0.15015 -0.00714 -1.12811
O8 -0.00040 0.00040 -0.00234
O9 0.00035 -0.00033 -0.00166
O10 0.14875 0.00752 1.13369
O11 0.00037 0.00005 0.00198
O12 0.00049 -0.00009 -0.00033
O13 0.00014 0.00036 -0.00030
O14 -0.00025 -0.00035 0.00017
O15 -0.00026 -0.00012 0.00030
O16 0.00063 0.00130 0.00232
O17 -0.00076 -0.00037 -0.00122
O18 -0.00019 0.00035 -0.00046
O19 0.00036 -0.00123 0.00886
O20 -0.00024 -0.00059 0.00039
O21 -0.00092 -0.00146 -0.00217
O22 0.00013 0.00076 -0.00983
O23 0.00041 0.00062 -0.00040
O24 0.00014 0.00017 0.00084
Cl1 0.00016 -0.00001 -0.00045
Cl2 -0.00078 -0.00069 0.00011
Cl3 0.00001 0.00007 -0.00027
Cl4 0.00000 0.00001 -0.00038
Cl5 0.00003 -0.00002 -0.00033
Cl6 0.00060 0.00073 -0.00126
Rb1 0.00050 0.00006 -0.00120
Rb2 0.00008 0.00003 0.00049
Rb3 0.00016 0.00010 0.00030
Rb4 -0.00007 -0.00010 0.00048
Rb5 -0.00031 -0.00034 -0.00109
Rb6 0.00019 0.00007 0.00062
Er1 0.00079 0.00026 0.00072
Er2 -0.00078 0.00063 0.00046
Er3 0.00089 -0.00028 0.00040
Er4 -0.00055 -0.00089 0.00024

O11 moved by 0.01500 -0.00004 0.00019; energy -73491.854329
O1 0.00031 0.00051 -0.00009
O2 0.00014 -0.00001 0.00003
O3 0.00007 0.00028 -0.00031
O4 -0.00005 -0.00033 0.00204
O5 -0.00030 0.00065 -0.00102
O6 -0.00025 -0.00005 0.00007
O7 -0.00010 -0.00049 0.00161
O8 0.00392 -0.01044 0.05293
O9 0.00016 -0.00026 -0.00081
O10 0.00101 0.00061 -0.00194
O11 -0.00641 0.00999 -0.05482
O12 0.00092 -0.00021 -0.00047
O13 0.00013 0.00030 -0.00013
O14 -0.00026 -0.00049 0.00016
O15 -0.00007 -0.00015 0.00004
O16 0.00094 0.00177 0.00283
O17 -0.00043 -0.00060 -0.00043
O18 -0.00004 -0.00007 0.00004
O19 -0.00056 0.00021 -0.00031
O20 0.00030 -0.00058 0.00043
O21 -0.00077 -0.00122 -0.00206
O22 0.00102 0.00029 0.00161
O23 -0.00030 0.00012 -0.00044
O24 0.00012 0.00017 0.00043
Cl1 0.00024 0.00001 -0.00007
Cl2 -0.00025 -0.00007 0.00017
Cl3 0.00002 0.00008 0.00026
Cl4 -0.00006 -0.00001 0.00007
Cl5 0.00000 -0.00004 0.00016
Cl6 0.00001 0.00000 -0.00001
Rb1 0.00002 0.00006 -0.00007
Rb2 0.00004 0.00004 0.00000
Rb3 0.00020 0.00012 -0.00021
Rb4 -0.00003 -0.00008 0.00003
Rb5 -0.00010 -0.00027 0.00020
Rb6 0.00012 0.00008 0.00016
Er1 0.00039 0.00011 0.00011
Er2 -0.00039 0.00019 -0.00031
Er3 0.00064 -0.00003 -0.00008
Er4 -0.00033 -0.00025 0.00031

O11 moved by -0.01500 0.00004 -0.00019; energy -73491.854341
O1 0.00032 0.00055 -0.00015
O2 0.00017 0.00005 0.00000
O3 -0.00001 0.00021 -0.00044
O4 -0.00071 0.00055 0.00053
O5 -0.00123 0.00019 0.00139
O6 -0.00028 -0.00001 -0.00003
O7 0.00055 -0.00002 0.00146
O8 -0.00287 0.00787 -0.04011
O9 0.00009 -0.00013 -0.00132
O10 -0.00118 -0.00153 -0.00118
O11 0.00483 -0.00729 0.04146
O12 0.00055 -0.00007 -0.00026
O13 0.00014 0.00028 -0.00017
O14 -0.00022 -0.00054 0.00012
O15 -0.00016 -0.00007 -0.00014
O16 0.00028 0.00076 0.00170
O17 -0.00042 -0.00066 -0.00052
O18 -0.00011 -0.00014 -0.00007
O19 0.00088 -0.00067 -0.00156
O20 0.00009 -0.00025 0.00032
O21 -0.00082 -0.00139 -0.00252
O22 -0.00082 0.00176 -0.00002
O23 0.00007 0.00017 -0.00022
O24 0.00012 0.00016 0.00041
Cl1 0.00020 -0.00001 -0.00016
Cl2 -0.00006 0.00023 -0.00038
Cl3 0.00002 0.00008 0.00016
Cl4 -0.00004 -0.00001 -0.00001
Cl5 0.00000 -0.00004 0.00007
Cl6 -0.00005 -0.00012 0.00020
Rb1 -0.00012 0.00026 0.00030
Rb2 0.00005 0.00004 0.00009
Rb3 0.00019 0.00012 -0.00011
Rb4 -0.00003 -0.00008 0.00011
Rb5 -0.00007 -0.00042 0.00021
Rb6 0.00016 0.00006 0.00022
Er1 0.00046 0.00018 0.00000
Er2 -0.00040 0.00014 -0.00016
Er3 0.00067 -0.00006 0.00010
Er4 -0.00026 -0.00012 0.00075

O11 moved by -0.00239 0.01481 0.00013; energy -73491.854103
O1 0.00030 0.00049 -0.00021
O2 0.00012 0.00001 0.00000
O3 0.00012 0.00028 -0.00035
O4 -0.00083 0.00060 0.00040
O5 -0.00059 0.00018 0.00026
O6 -0.00023 -0.00005 -0.00011
O7 -0.00001 -0.00039 0.00105
O8 -0.00691 0.03301 -0.18427
O9 0.00003 -0.00015 -0.00134
O10 0.00080 0.00008 -0.00128
O11 0.00589 -0.03757 0.18560
O12 0.00059 -0.00006 -0.00040
O13 0.00011 0.00029 -0.00017
O14 -0.00026 -0.00046 0.00010
O15 -0.00013 -0.00009 -0.00004
O16 0.00105 0.00195 0.00301
O17 -0.00040 -0.00076 -0.00047
O18 -0.00003 -0.00007 -0.00011
O19 0.00079 0.00007 0.00056
O20 -0.00048 0.00209 0.00084
O21 -0.00069 -0.00125 -0.00197
O22 -0.00005 0.00077 -0.00139
O23 0.00047 0.00083 -0.00061
O24 0.00012 0.00014 0.00038
Cl1 0.00021 0.00000 -0.00022
Cl2 -0.00002 0.00030 0.00003
Cl3 0.00003 0.00008 0.00009
Cl4 -0.00004 -0.00001 -0.00006
Cl5 0.00001 -0.00004 0.00000
Cl6 -0.00030 -0.00024 -0.00056
Rb1 -0.00023 0.00030 -0.00008
Rb2 0.00005 0.00003 0.00016
Rb3 0.00019 0.00011 -0.00004
Rb4 -0.00003 -0.00008 0.00017
Rb5 -0.00005 -0.00041 -0.00002
Rb6 0.00015 0.00007 0.00028
Er1 0.00021 0.00004 0.00036
Er2 -0.00037 0.00011 -0.00011
Er3 0.00071 -0.00007 0.00018
Er4 -0.00031 -0.00012 0.00040

O11 moved by 0.00239 -0.01481 -0.00013; energy -73491.854066
O1 0.00033 0.00057 -0.00003
O2 0.00018 0.00003 0.00004
O3 -0.00006 0.00020 -0.00041
O4 0.00007 -0.00039 0.00218
O5 -0.00094 0.00067 0.00005
O6 -0.00029 -0.00001 0.00016
O7 0.00045 -0.00013 0.00200
O8 0.00740 -0.03949 0.19260
O9 0.00023 -0.00024 -0.00079
O10 -0.00095 -0.00096 -0.00183
O11 -0.00712 0.04418 -0.19440
O12 0.00089 -0.00022 -0.00034
O13 0.00015 0.00028 -0.00013
O14 -0.00022 -0.00057 0.00018
O15 -0.00010 -0.00013 -0.00006
O16 0.00019 0.00058 0.00152
O17 -0.00046 -0.00049 -0.00049
O18 -0.00012 -0.00013 0.00009
O19 -0.00043 -0.00053 -0.00231
O20 0.00084 -0.00301 -0.00020
O21 -0.00091 -0.00136 -0.00261
O22 0.00035 0.00120 0.00294
O23 -0.00067 -0.00038 -0.00005
O24 0.00012 0.00019 0.00046
Cl1 0.00023 0.00001 0.00000
Cl2 -0.00029 -0.00014 -0.00024
Cl3 0.00002 0.00008 0.00034
Cl4 -0.00005 -0.00001 0.00013
Cl5 0.00000 -0.00005 0.00023
Cl6 0.00026 0.00013 0.00075
Rb1 0.00012 0.00003 0.00033
Rb2 0.00004 0.00004 -0.00007
Rb3 0.00020 0.00012 -0.00028
Rb4 -0.00002 -0.00008 -0.00004
Rb5 -0.00012 -0.00028 0.00043
Rb6 0.00014 0.00007 0.00010
Er1 0.00063 0.00025 -0.00025
Er2 -0.00042 0.00023 -0.00037
Er3 0.00059 -0.00001 -0.00017
Er4 -0.00027 -0.00026 0.00066

O11 moved by -0.00115 -0.00083 0.01493; energy -73491.846536
O1 0.00036 0.00056 0.00019
O2 0.00022 0.00001 0.00009
O3 -0.00023 0.00037 -0.00093
O4 0.00041 -0.00081 0.00188
O5 -0.00273 0.00060 0.00219
O6 -0.00028 -0.00007 0.00055
O7 0.00042 -0.00031 0.00343
O8 0.03084 -0.18635 1.01493
O9 0.00016 -0.00008 -0.00039
O10 -0.00026 -0.00028 -0.00359
O11 -0.03100 0.18666 -1.02531
O12 0.00176 -0.00060 -0.00068
O13 0.00018 0.00030 -0.00010
O14 -0.00025 -0.00060 0.00019
O15 0.00015 -0.00041 -0.00021
O16 0.00112 0.00197 0.00320
O17 -0.00036 -0.00065 -0.00061
O18 0.00001 -0.00007 0.00044
O19 -0.00098 -0.00021 -0.01155
O20 0.00001 -0.00107 0.00036
O21 -0.00062 -0.00110 -0.00206
O22 0.00031 0.00121 0.01215
O23 0.00010 0.00094 -0.00014
O24 0.00012 0.00016 0.00047
Cl1 0.00023 0.00006 0.00039
Cl2 -0.00135 -0.00131 0.00023
Cl3 0.00002 0.00007 0.00081
Cl4 -0.00007 -0.00006 0.00052
Cl5 -0.00002 -0.00006 0.00065
Cl6 0.00114 0.00088 0.00160
Rb1 0.00001 -0.00030 0.00287
Rb2 0.00000 0.00004 -0.00051
Rb3 0.00021 0.00010 -0.00072
Rb4 0.00002 -0.00007 -0.00045
Rb5 -0.00005 0.00001 0.00158
Rb6 0.00011 0.00012 -0.00032
Er1 0.00066 0.00030 -0.00025
Er2 -0.00025 0.00053 -0.00078
Er3 -0.00002 0.00018 -0.00076
Er4 -0.00011 -0.00066 0.00077

O11 moved by 0.00115 0.00083 -0.01493; energy -73491.845994
O1 0.00027 0.00048 -0.00042
O2 0.00009 0.00003 -0.00007
O3 0.00028 0.00012 0.00005
O4 -0.00116 0.00101 0.00071
O5 0.00112 0.00027 -0.00183
O6 -0.00023 -0.00001 -0.00040
O7 0.00004 -0.00019 -0.00038
O8 -0.03800 0.20982 -1.12405
O9 0.00009 -0.00031 -0.00174
O10 0.00012 -0.00060 0.00048
O11 0.03704 -0.20983 1.13369
O12 -0.00027 0.00031 -0.00004
O13 0.00010 0.00028 -0.00021
O14 -0.00023 -0.00042 0.00006
O15 -0.00034 0.00013 0.00002
O16 0.00012 0.00057 0.00133
O17 -0.00049 -0.00061 -0.00033
O18 -0.00013 -0.00011 -0.00038
O19 0.00148 -0.00035 0.01013
O20 0.00036 0.00029 0.00033
O21 -0.00095 -0.00148 -0.00248
O22 0.00027 0.00073 -0.01087
O23 -0.00031 -0.00072 -0.00050
O24 0.00012 0.00017 0.00034
Cl1 0.00021 -0.00006 -0.00051
Cl2 0.00099 0.00147 -0.00059
Cl3 0.00003 0.00008 -0.00027
Cl4 -0.00003 0.00004 -0.00034
Cl5 0.00002 -0.00002 -0.00031
Cl6 -0.00114 -0.00100 -0.00156
Rb1 -0.00015 0.00067 -0.00247
Rb2 0.00008 0.00003 0.00048
Rb3 0.00018 0.00014 0.00029
Rb4 -0.00006 -0.00009 0.00048
Rb5 -0.00011 -0.00073 -0.00099
Rb6 0.00017 0.00002 0.00059
Er1 0.00008 -0.00006 0.00053
Er2 -0.00045 -0.00012 0.00020
Er3 0.00110 -0.00021 0.00062
Er4 -0.00032 0.00023 0.00050

O12 moved by 0.01500 -0.00004 0.00019; energy -73491.847259
O1 0.00031 0.00053 -0.00015
O2 0.00015 0.00002 0.00001
O3 0.00003 0.00024 -0.00039
O4 0.00123 0.00036 -0.00060
O5 0.96070 -0.43349 -0.20048
O6 -0.00026 -0.00002 -0.00002
O7 0.00024 -0.00014 0.00142
O8 -0.00039 0.00012 -0.00142
O9 0.00186 0.00139 0.00100
O10 0.00000 -0.00040 -0.00126
O11 0.00006 0.00001 0.00099
O12 -0.96535 0.43145 0.20211
O13 0.00013 0.00029 -0.00017
O14 -0.00024 -0.00051 0.00013
O15 -0.00012 -0.00010 -0.00005
O16 0.00052 0.00053 0.00126
O17 -0.00018 -0.00047 -0.00065
O18 -0.00007 -0.00009 -0.00006
O19 0.00036 -0.00053 -0.00030
O20 0.00021 -0.00041 0.00039
O21 -0.00021 -0.00080 -0.00129
O22 0.00020 0.00093 0.00101
O23 -0.00014 0.00015 -0.00036
O24 0.00031 0.00084 0.00060
Cl1 0.00109 0.00037 -0.00069
Cl2 -0.00009 0.00010 -0.00012
Cl3 0.00001 0.00008 0.00021
Cl4 -0.00062 -0.00006 -0.00034
Cl5 0.00001 -0.00003 0.00009
Cl6 -0.00006 -0.00006 0.00005
Rb1 -0.00011 0.00017 0.00013
Rb2 0.00006 0.00003 0.00010
Rb3 0.00040 0.00015 -0.00044
Rb4 -0.00004 -0.00008 0.00014
Rb5 -0.00005 -0.00033 0.00018
Rb6 -0.00039 -0.00032 -0.00147
Er1 0.00041 0.00015 0.00009
Er2 -0.00040 0.00017 -0.00017
Er3 0.00066 -0.00006 0.00005
Er4 -0.00029 -0.00018 0.00055

O12 moved by -0.01500 0.00004 -0.00019; energy -73491.847623
O1 0.00032 0.00053 -0.00011
O2 0.00015 0.00002 0.00002
O3 0.00003 0.00024 -0.00038
O4 -0.00209 -0.00019 0.00305
O5 -0.88469 0.38885 0.17945
O6 -0.00027 -0.00004 0.00005
O7 0.00021 -0.00037 0.00159
O8 -0.00019 -0.00028 0.00103
O9 -0.00183 -0.00177 -0.00306
O10 -0.00013 -0.00047 -0.00178
O11 -0.00028 0.00028 -0.00106
O12 0.88954 -0.38619 -0.18135
O13 0.00014 0.00029 -0.00015
O14 -0.00024 -0.00051 0.00014
O15 -0.00011 -0.00011 -0.00006
O16 0.00065 0.00194 0.00324
O17 -0.00067 -0.00079 -0.00025
O18 -0.00009 -0.00010 0.00000
O19 0.00002 0.00005 -0.00132
O20 0.00019 -0.00041 0.00035
O21 -0.00137 -0.00178 -0.00327
O22 0.00014 0.00105 0.00044
O23 -0.00010 0.00013 -0.00031
O24 -0.00006 -0.00049 0.00019
Cl1 -0.00065 -0.00033 0.00044
Cl2 -0.00021 0.00008 -0.00011
Cl3 0.00003 0.00007 0.00020
Cl4 0.00052 0.00002 0.00036
Cl5 -0.00001 -0.00005 0.00013
Cl6 0.00001 -0.00007 0.00009
Rb1 0.00001 0.00016 0.00008
Rb2 0.00004 0.00004 0.00000
Rb3 -0.00001 0.00009 0.00010
Rb4 -0.00001 -0.00009 0.00002
Rb5 -0.00012 -0.00036 0.00023
Rb6 0.00072 0.00046 0.00180
Er1 0.00041 0.00014 0.00006
Er2 -0.00038 0.00017 -0.00028
Er3 0.00064 -0.00003 0.00000
Er4 -0.00028 -0.00018 0.00055

O12 moved by -0.00239 0.01481 0.00013; energy -73491.851847
O1 0.00031 0.00053 -0.00008
O2 0.00015 0.00002 0.00004
O3 0.00003 0.00025 -0.00032
O4 0.00004 -0.00015 0.00128
O5 -0.54271 0.24807 0.11130
O6 -0.00026 -0.00003 0.00011
O7 0.00023 -0.00022 0.00143
O8 -0.00022 -0.00019 0.00048
O9 0.00136 0.00049 -0.00153
O10 -0.00014 -0.00065 -0.00164
O11 -0.00021 0.00025 -0.00068
O12 0.54087 -0.25324 -0.11181
O13 0.00013 0.00028 -0.00013
O14 -0.00024 -0.00051 0.00017
O15 -0.00010 -0.00012 0.00000
O16 0.00084 0.00151 0.00287
O17 0.00003 0.00130 0.00025
O18 -0.00007 -0.00012 0.00007
O19 0.00009 -0.00001 -0.00150
O20 0.00018 -0.00040 0.00035
O21 -0.00138 -0.00134 -0.00276
O22 0.00007 0.00100 0.00045
O23 -0.00010 0.00012 -0.00030
O24 0.00060 0.00230 -0.00032
Cl1 -0.00024 0.00035 -0.00053
Cl2 -0.00019 0.00008 -0.00005
Cl3 0.00004 0.00008 0.00030
Cl4 0.00036 0.00004 0.00021
Cl5 -0.00001 -0.00005 0.00018
Cl6 0.00000 -0.00006 0.00014
Rb1 -0.00001 0.00016 0.00004
Rb2 0.00003 0.00005 -0.00004
Rb3 0.00000 0.00006 0.00002
Rb4 -0.00001 -0.00008 -0.00001
Rb5 -0.00011 -0.00035 0.00017
Rb6 0.00022 0.00050 0.00196
Er1 0.00042 0.00014 -0.00003
Er2 -0.00038 0.00017 -0.00036
Er3 0.00064 -0.00003 -0.00011
Er4 -0.00029 -0.00018 0.00045

O12 moved by 0.00239 -0.01481 -0.00013; energy -73491.851846
O1 0.00032 0.00053 -0.00017
O2 0.00015 0.00002 0.00000
O3 0.00003 0.00023 -0.00043
O4 -0.00079 0.00040 0.00126
O5 0.56759 -0.24488 -0.11666
O6 -0.00026 -0.00003 -0.00007
O7 0.00021 -0.00029 0.00159
O8 -0.00033 0.00003 -0.00085
O9 -0.00118 -0.00084 -0.00057
O10 0.00002 -0.00022 -0.00143
O11 -0.00004 0.00005 0.00056
O12 -0.56581 0.25046 0.11666
O13 0.00013 0.00029 -0.00018
O14 -0.00023 -0.00051 0.00011
O15 -0.00013 -0.00010 -0.00010
O16 0.00037 0.00100 0.00165
O17 -0.00085 -0.00246 -0.00127
O18 -0.00008 -0.00009 -0.00010
O19 0.00028 -0.00046 -0.00015
O20 0.00021 -0.00041 0.00039
O21 -0.00023 -0.00125 -0.00182
O22 0.00026 0.00097 0.00101
O23 -0.00014 0.00016 -0.00036
O24 -0.00033 -0.00187 0.00120
Cl1 0.00070 -0.00039 0.00033
Cl2 -0.00010 0.00011 -0.00016
Cl3 0.00001 0.00007 0.00012
Cl4 -0.00046 -0.00006 -0.00014
Cl5 0.00001 -0.00003 0.00005
Cl6 -0.00005 -0.00007 0.00002
Rb1 -0.00010 0.00018 0.00016
Rb2 0.00006 0.00003 0.00013
Rb3 0.00039 0.00018 -0.00034
Rb4 -0.00004 -0.00008 0.00016
Rb5 -0.00006 -0.00034 0.00022
Rb6 0.00006 -0.00038 -0.00153
Er1 0.00041 0.00014 0.00015
Er2 -0.00041 0.00017 -0.00011
Er3 0.00067 -0.00006 0.00013
Er4 -0.00029 -0.00018 0.00061

O12 moved by -0.00115 -0.00083 0.01493; energy -73491.853833
O1 0.00031 0.00053 -0.00011
O2 0.00015 0.00002 0.00003
O3 0.00003 0.00024 -0.00035
O4 0.00023 -0.00006 0.00154
O5 -0.24118 0.10697 0.05372
O6 -0.00026 -0.00002 0.00003
O7 0.00026 -0.00014 0.00154
O8 -0.00023 -0.00013 0.00042
O9 -0.00098 -0.00043 -0.00196
O10 -0.00011 -0.00073 -0.00160
O11 -0.00025 0.00012 -0.00046
O12 0.24298 -0.10595 -0.06152
O13 0.00013 0.00028 -0.00015
O14 -0.00024 -0.00052 0.00015
O15 -0.00011 -0.00011 -0.00002
O16 0.00074 0.00134 0.00261
O17 -0.00081 -0.00141 -0.00028
O18 -0.00007 -0.00011 0.00000
O19 0.00027 -0.00052 0.00122
O20 0.00020 -0.00042 0.00036
O21 -0.00112 -0.00118 -0.00244
O22 0.00028 0.00064 0.00144
O23 -0.00011 0.00015 -0.00033
O24 0.00030 0.00083 0.00047
Cl1 -0.00014 -0.00069 0.00077
Cl2 -0.00015 0.00008 -0.00010
Cl3 0.00005 0.00009 0.00033
Cl4 0.00012 -0.00009 0.00009
Cl5 0.00000 -0.00005 0.00009
Cl6 -0.00002 -0.00006 0.00008
Rb1 -0.00004 0.00016 0.00008
Rb2 0.00004 0.00005 0.00005
Rb3 0.00023 -0.00001 0.00010
Rb4 -0.00002 -0.00008 0.00005
Rb5 -0.00009 -0.00034 0.00018
Rb6 -0.00083 0.00143 0.00386
Er1 0.00041 0.00014 0.00004
Er2 -0.00039 0.00017 -0.00025
Er3 0.00064 -0.00005 -0.00005
Er4 -0.00029 -0.00018 0.00049

O12 moved by 0.00115 0.00083 -0.01493; energy -73491.853884
O1 0.00032 0.00052 -0.00014
O2 0.00016 0.00002 0.00001
O3 0.00003 0.00024 -0.00040
O4 -0.00102 0.00027 0.00103
O5 0.23416 -0.10424 -0.04593
O6 -0.00027 -0.00004 0.00001
O7 0.00019 -0.00038 0.00149
O8 -0.00029 -0.00003 -0.00077
O9 0.00127 0.00006 -0.00020
O10 -0.00001 -0.00015 -0.00149
O11 -0.00003 0.00019 0.00031
O12 -0.23592 0.10363 0.05333
O13 0.00014 0.00029 -0.00016
O14 -0.00023 -0.00051 0.00013
O15 -0.00012 -0.00011 -0.00008
O16 0.00046 0.00119 0.00191
O17 -0.00004 0.00018 -0.00067
O18 -0.00009 -0.00009 -0.00004
O19 0.00008 0.00008 -0.00302
O20 0.00019 -0.00040 0.00038
O21 -0.00046 -0.00144 -0.00215
O22 0.00003 0.00136 -0.00002
O23 -0.00012 0.00013 -0.00033
O24 -0.00007 -0.00051 0.00034
Cl1 0.00055 0.00069 -0.00098
Cl2 -0.00014 0.00010 -0.00012
Cl3 0.00000 0.00006 0.00009
Cl4 -0.00020 0.00008 0.00001
Cl5 0.00001 -0.00004 0.00014
Cl6 -0.00003 -0.00007 0.00008
Rb1 -0.00006 0.00017 0.00012
Rb2 0.00005 0.00003 0.00005
Rb3 0.00015 0.00025 -0.00042
Rb4 -0.00004 -0.00008 0.00010
Rb5 -0.00008 -0.00035 0.00022
Rb6 0.00104 -0.00119 -0.00327
Er1 0.00042 0.00014 0.00009
Er2 -0.00040 0.00017 -0.00022
Er3 0.00067 -0.00004 0.00008
Er4 -0.00030 -0.00018 0.00058

O13 moved by 0.01500 -0.00004 0.00019; energy -73491.853602
O1 -0.00074 -0.00475 -0.00018
O2 -0.00177 -0.00278 0.00016
O3 0.02921 0.00749 -0.00915
O4 -0.00039 0.00011 0.00128
O5 -0.00076 0.00042 0.00016
O6 0.00719 -0.00082 -0.00069
O7 0.00020 -0.00027 0.00152
O8 -0.00025 -0.00006 -0.00023
O9 0.00013 -0.00020 -0.00106
O10 -0.00005 -0.00043 -0.00154
O11 -0.00014 0.00013 -0.00003
O12 0.00072 -0.00014 -0.00036
O13 -0.10339 -0.03341 -0.06759
O14 0.03172 0.03745 0.06679
O15 0.00966 0.00165 0.00035
O16 0.00061 0.00126 0.00226
O17 -0.00043 -0.00063 -0.00047
O18 0.02601 0.00709 0.00299
O19 0.00019 -0.00024 -0.00081
O20 0.00016 -0.00036 0.00034
O21 -0.00080 -0.00130 -0.00229
O22 0.00015 0.00099 0.00073
O23 -0.00007 0.00011 -0.00028
O24 0.00012 0.00017 0.00041
Cl1 0.00020 0.00001 -0.00019
Cl2 -0.00001 -0.00016 -0.00140
Cl3 -0.00006 0.00033 -0.00069
Cl4 -0.00003 -0.00001 0.00012
Cl5 0.00083 0.00023 0.00179
Cl6 0.00015 -0.00085 0.00129
Rb1 0.00009 0.00001 0.00060
Rb2 -0.00001 0.00044 0.00109
Rb3 0.00016 0.00010 -0.00023
Rb4 -0.00064 0.00036 -0.00131
Rb5 0.00020 -0.00086 -0.00075
Rb6 0.00016 0.00009 0.00029
Er1 0.00505 -0.01090 0.00684
Er2 0.00083 -0.00053 -0.00128
Er3 0.00386 -0.00881 0.00236
Er4 -0.00808 0.00906 -0.00075

O13 moved by -0.01500 0.00004 -0.00019; energy -73491.853597
O1 0.00141 0.00581 -0.00013
O2 0.00207 0.00286 -0.00020
O3 -0.02926 -0.00708 0.00864
O4 -0.00039 0.00011 0.00129
O5 -0.00077 0.00043 0.00016
O6 -0.00770 0.00078 0.00063
O7 0.00024 -0.00025 0.00150
O8 -0.00028 -0.00010 -0.00014
O9 0.00013 -0.00019 -0.00107
O10 -0.00007 -0.00044 -0.00154
O11 -0.00012 0.00017 -0.00011
O12 0.00073 -0.00013 -0.00036
O13 0.10374 0.03526 0.06597
O14 -0.03362 -0.03881 -0.06718
O15 -0.01007 -0.00172 -0.00051
O16 0.00061 0.00126 0.00226
O17 -0.00043 -0.00063 -0.00048
O18 -0.02563 -0.00707 -0.00308
O19 0.00018 -0.00023 -0.00083
O20 0.00023 -0.00045 0.00040
O21 -0.00079 -0.00130 -0.00229
O22 0.00019 0.00099 0.00073
O23 -0.00016 0.00017 -0.00038
O24 0.00012 0.00016 0.00041
Cl1 0.00024 -0.00001 -0.00003
Cl2 -0.00026 0.00034 0.00121
Cl3 0.00009 -0.00020 0.00112
Cl4 -0.00007 -0.00001 -0.00005
Cl5 -0.00086 -0.00033 -0.00162
Cl6 -0.00023 0.00072 -0.00109
Rb1 -0.00021 0.00033 -0.00042
Rb2 0.00013 -0.00038 -0.00104
Rb3 0.00023 0.00014 -0.00010
Rb4 0.00056 -0.00051 0.00143
Rb5 -0.00033 0.00021 0.00121
Rb6 0.00013 0.00005 0.00009
Er1 -0.00214 0.00991 -0.00548
Er2 -0.00226 0.00014 0.00093
Er3 -0.00209 0.00914 -0.00222
Er4 0.00668 -0.00915 0.00242

O13 moved by -0.00239 0.01481 0.00013; energy -73491.853567
O1 -0.00540 0.01533 0.00213
O2 -0.00231 0.01733 -0.00100
O3 -0.00632 -0.00674 -0.00469
O4 -0.00039 0.00011 0.00128
O5 -0.00076 0.00042 0.00016
O6 0.00398 0.00678 0.00182
O7 0.00025 -0.00024 0.00159
O8 -0.00028 -0.00010 -0.00019
O9 0.00013 -0.00020 -0.00106
O10 -0.00008 -0.00045 -0.00162
O11 -0.00012 0.00016 -0.00007
O12 0.00073 -0.00014 -0.00036
O13 -0.01754 -0.11212 -0.09071
O14 0.03190 0.05422 0.10046
O15 0.00350 0.00915 -0.00312
O16 0.00061 0.00126 0.00225
O17 -0.00043 -0.00063 -0.00047
O18 -0.00353 -0.00656 0.00150
O19 0.00018 -0.00023 -0.00081
O20 0.00024 -0.00042 0.00044
O21 -0.00080 -0.00130 -0.00229
O22 0.00017 0.00097 0.00072
O23 -0.00015 0.00016 -0.00037
O24 0.00012 0.00017 0.00041
Cl1 0.00021 0.00005 -0.00008
Cl2 -0.00037 -0.00010 0.00081
Cl3 0.00061 0.00055 -0.00116
Cl4 -0.00002 -0.00007 -0.00013
Cl5 0.00019 0.00094 0.00243
Cl6 0.00034 0.00080 -0.00150
Rb1 0.00005 -0.00026 0.00087
Rb2 0.00041 0.00021 -0.00123
Rb3 0.00016 0.00005 -0.00024
Rb4 0.00075 0.00006 0.00149
Rb5 -0.00076 -0.00047 -0.00145
Rb6 0.00015 0.00013 0.00036
Er1 -0.00253 0.01765 -0.00416
Er2 -0.00295 0.00521 -0.00421
Er3 -0.00770 -0.00652 0.00306
Er4 0.00773 0.00479 -0.00079

O13 moved by 0.00239 -0.01481 -0.00013; energy -73491.853554
O1 0.00578 -0.01358 -0.00244
O2 0.00267 -0.01757 0.00111
O3 0.00664 0.00733 0.00386
O4 -0.00039 0.00011 0.00129
O5 -0.00076 0.00042 0.00016
O6 -0.00459 -0.00672 -0.00188
O7 0.00020 -0.00028 0.00143
O8 -0.00025 -0.00006 -0.00018
O9 0.00013 -0.00019 -0.00107
O10 -0.00005 -0.00043 -0.00146
O11 -0.00014 0.00014 -0.00008
O12 0.00072 -0.00013 -0.00035
O13 0.01671 0.11367 0.08773
O14 -0.03146 -0.05634 -0.09839
O15 -0.00375 -0.00933 0.00306
O16 0.00061 0.00126 0.00226
O17 -0.00043 -0.00063 -0.00048
O18 0.00329 0.00626 -0.00162
O19 0.00019 -0.00024 -0.00083
O20 0.00015 -0.00040 0.00029
O21 -0.00079 -0.00131 -0.00230
O22 0.00016 0.00101 0.00074
O23 -0.00008 0.00012 -0.00029
O24 0.00012 0.00016 0.00042
Cl1 0.00023 -0.00005 -0.00015
Cl2 0.00008 0.00028 -0.00102
Cl3 -0.00058 -0.00043 0.00159
Cl4 -0.00007 0.00006 0.00021
Cl5 -0.00018 -0.00106 -0.00227
Cl6 -0.00039 -0.00089 0.00165
Rb1 -0.00016 0.00059 -0.00068
Rb2 -0.00031 -0.00016 0.00133
Rb3 0.00023 0.00019 -0.00009
Rb4 -0.00082 -0.00019 -0.00136
Rb5 0.00061 -0.00019 0.00189
Rb6 0.00013 0.00001 0.00001
Er1 0.00438 -0.01792 0.00479
Er2 0.00139 -0.00616 0.00382
Er3 0.00946 0.00734 -0.00297
Er4 -0.00871 -0.00471 0.00228

O13 moved by -0.00115 -0.00083 0.01493; energy -73491.852554
O1 0.00328 -0.00558 -0.00283
O2 0.00063 -0.00166 -0.00037
O3 -0.00516 -0.00051 0.00330
O4 -0.00042 0.00013 0.00142
O5 -0.00077 0.00042 0.00015
O6 -0.00306 -0.00253 -0.00282
O7 0.00019 -0.00025 0.00130
O8 -0.00031 -0.00007 -0.00028
O9 0.00012 -0.00020 -0.00119
O10 -0.00002 -0.00045 -0.00136
O11 -0.00011 0.00013 -0.00002
O12 0.00072 -0.00011 -0.00035
O13 -0.05636 -0.09335 -0.25626
O14 0.06049 0.10868 0.22085
O15 -0.00131 0.00141 -0.00534
O16 0.00062 0.00128 0.00232
O17 -0.00041 -0.00062 -0.00040
O18 -0.00774 -0.00161 -0.00668
O19 0.00017 -0.00022 -0.00077
O20 0.00028 -0.00045 0.00045
O21 -0.00077 -0.00132 -0.00236
O22 0.00017 0.00097 0.00066
O23 -0.00018 0.00019 -0.00037
O24 0.00011 0.00015 0.00035
Cl1 0.00026 -0.00002 0.00056
Cl2 -0.00102 0.00060 0.00028
Cl3 -0.00098 -0.00132 0.00153
Cl4 -0.00010 0.00001 0.00074
Cl5 0.00100 0.00134 0.00191
Cl6 -0.00012 -0.00128 0.00001
Rb1 -0.00011 0.00047 0.00002
Rb2 0.00096 -0.00066 -0.00109
Rb3 0.00023 0.00016 -0.00079
Rb4 -0.00104 0.00071 -0.00077
Rb5 -0.00132 -0.00193 -0.00151
Rb6 0.00013 0.00003 -0.00058
Er1 0.00726 -0.00790 0.01472
Er2 0.00108 0.00122 0.01189
Er3 0.00226 0.00613 0.00912
Er4 0.00131 -0.00199 0.01460

O13 moved by 0.00115 0.00083 -0.01493; energy -73491.852621
O1 -0.00259 0.00648 0.00258
O2 -0.00035 0.00174 0.00035
O3 0.00499 0.00094 -0.00396
O4 -0.00035 0.00010 0.00114
O5 -0.00075 0.00043 0.00017
O6 0.00258 0.00249 0.00287
O7 0.00025 -0.00027 0.00170
O8 -0.00022 -0.00009 -0.00010
O9 0.00013 -0.00019 -0.00094
O10 -0.00010 -0.00043 -0.00170
O11 -0.00015 0.00017 -0.00012
O12 0.00073 -0.00016 -0.00036
O13 0.05119 0.08441 0.24258
O14 -0.05558 -0.10067 -0.20763
O15 0.00114 -0.00153 0.00510
O16 0.00061 0.00124 0.00219
O17 -0.00045 -0.00064 -0.00055
O18 0.00753 0.00134 0.00660
O19 0.00020 -0.00025 -0.00087
O20 0.00011 -0.00036 0.00028
O21 -0.00082 -0.00128 -0.00222
O22 0.00016 0.00101 0.00080
O23 -0.00006 0.00009 -0.00029
O24 0.00013 0.00018 0.00048
Cl1 0.00018 0.00002 -0.00077
Cl2 0.00071 -0.00042 -0.00050
Cl3 0.00104 0.00150 -0.00115
Cl4 0.00000 -0.00002 -0.00066
Cl5 -0.00094 -0.00135 -0.00166
Cl6 0.00004 0.00116 0.00010
Rb1 -0.00001 -0.00015 0.00020
Rb2 -0.00087 0.00074 0.00119
Rb3 0.00015 0.00008 0.00044
Rb4 0.00097 -0.00086 0.00090
Rb5 0.00112 0.00121 0.00186
Rb6 0.00015 0.00011 0.00095
Er1 -0.00622 0.00812 -0.01459
Er2 -0.00165 -0.00062 -0.01219
Er3 -0.00094 -0.00615 -0.00899
Er4 -0.00204 0.00186 -0.01314

O14 moved by 0.01500 -0.00004 0.00019; energy -73491.853242
O1 -0.00172 -0.00292 0.00149
O2 -0.00092 -0.00586 0.00259
O3 0.01132 0.00778 0.00415
O4 -0.00038 0.00011 0.00125
O5 -0.00076 0.00042 0.00016
O6 0.00863 -0.00035 -0.00665
O7 0.00019 -0.00027 0.00150
O8 -0.00024 -0.00007 -0.00017
O9 0.00013 -0.00020 -0.00104
O10 -0.00004 -0.00042 -0.00152
O11 -0.00015 0.00013 -0.00008
O12 0.00073 -0.00014 -0.00036
O13 0.03350 0.03833 0.06546
O14 -0.15094 -0.01574 -0.04581
O15 0.01307 -0.00706 0.00068
O16 0.00061 0.00125 0.00224
O17 -0.00043 -0.00063 -0.00049
O18 0.02106 0.00335 -0.00512
O19 0.00020 -0.00025 -0.00087
O20 0.00020 -0.00039 0.00038
O21 -0.00080 -0.00130 -0.00228
O22 0.00015 0.00100 0.00080
O23 -0.00011 0.00013 -0.00032
O24 0.00012 0.00017 0.00043
Cl1 0.00019 -0.00001 -0.00032
Cl2 0.00064 -0.00066 -0.00225
Cl3 -0.00043 -0.00038 -0.00119
Cl4 -0.00003 -0.00001 -0.00006
Cl5 0.00025 0.00109 0.00149
Cl6 0.00012 -0.00199 0.00264
Rb1 -0.00044 -0.00055 0.00106
Rb2 0.00015 -0.00007 0.00108
Rb3 0.00015 0.00011 -0.00013
Rb4 -0.00064 0.00036 -0.00075
Rb5 0.00156 0.00130 0.00363
Rb6 0.00015 0.00008 0.00043
Er1 0.02031 -0.01742 0.00161
Er2 -0.00612 -0.00294 -0.00126
Er3 0.02014 0.00823 -0.02206
Er4 0.03056 -0.00426 -0.00027

O14 moved by -0.01500 0.00004 -0.00019; energy -73491.853241
O1 0.00235 0.00411 -0.00186
O2 0.00128 0.00578 -0.00255
O3 -0.01145 -0.00753 -0.00496
O4 -0.00039 0.00012 0.00131
O5 -0.00077 0.00042 0.00016
O6 -0.00904 0.00021 0.00650
O7 0.00026 -0.00024 0.00152
O8 -0.00029 -0.00010 -0.00019
O9 0.00013 -0.00020 -0.00110
O10 -0.00009 -0.00045 -0.00155
O11 -0.00011 0.00017 -0.00006
O12 0.00073 -0.00013 -0.00035
O13 -0.03188 -0.03751 -0.06514
O14 0.15206 0.01468 0.04737
O15 -0.01367 0.00730 -0.00075
O16 0.00061 0.00126 0.00227
O17 -0.00042 -0.00063 -0.00046
O18 -0.02089 -0.00355 0.00466
O19 0.00017 -0.00022 -0.00078
O20 0.00018 -0.00041 0.00035
O21 -0.00079 -0.00131 -0.00230
O22 0.00019 0.00098 0.00067
O23 -0.00012 0.00014 -0.00034
O24 0.00012 0.00016 0.00040
Cl1 0.00025 0.00001 0.00010
Cl2 -0.00086 0.00082 0.00203
Cl3 0.00047 0.00053 0.00161
Cl4 -0.00007 -0.00001 0.00012
Cl5 -0.00023 -0.00116 -0.00126
Cl6 -0.00021 0.00188 -0.00248
Rb1 0.00031 0.00088 -0.00088
Rb2 -0.00004 0.00014 -0.00099
Rb3 0.00024 0.00013 -0.00019
Rb4 0.00057 -0.00052 0.00090
Rb5 -0.00167 -0.00188 -0.00302
Rb6 0.00013 0.00006 -0.00004
Er1 -0.01797 0.01579 -0.00188
Er2 0.00512 0.00309 0.00089
Er3 -0.01862 -0.00764 0.02156
Er4 -0.03563 0.00480 0.00082

O14 moved by -0.00239 0.01481 0.00013; energy -73491.853306
O1 -0.00277 0.00842 -0.00090
O2 -0.00496 0.01488 -0.00619
O3 -0.00221 -0.00308 0.00122
O4 -0.00039 0.00011 0.00128
O5 -0.00076 0.00042 0.00016
O6 -0.00583 0.01950 0.01200
O7 0.00028 -0.00024 0.00170
O8 -0.00027 -0.00014 -0.00009
O9 0.00013 -0.00020 -0.00106
O10 -0.00012 -0.00046 -0.00171
O11 -0.00011 0.00021 -0.00015
O12 0.00072 -0.00014 -0.00036
O13 0.03160 0.05617 0.10063
O14 0.00841 -0.14274 -0.08347
O15 0.00080 0.00790 -0.00054
O16 0.00061 0.00125 0.00225
O17 -0.00043 -0.00063 -0.00048
O18 -0.00287 -0.00876 0.00010
O19 0.00017 -0.00022 -0.00077
O20 0.00024 -0.00038 0.00042
O21 -0.00079 -0.00130 -0.00229
O22 0.00017 0.00097 0.00067
O23 -0.00014 0.00015 -0.00036
O24 0.00012 0.00017 0.00042
Cl1 0.00021 0.00004 -0.00007
Cl2 -0.00079 -0.00006 0.00161
Cl3 -0.00006 0.00002 -0.00200
Cl4 -0.00003 -0.00006 -0.00005
Cl5 0.00103 0.00073 0.00186
Cl6 -0.00316 0.00364 -0.00494
Rb1 -0.00061 -0.00076 0.00060
Rb2 0.00037 0.00019 -0.00068
Rb3 0.00017 0.00007 -0.00033
Rb4 0.00003 0.00008 0.00091
Rb5 0.00155 0.00219 0.00409
Rb6 0.00015 0.00012 0.00031
Er1 -0.01542 0.02129 -0.00826
Er2 -0.00135 -0.00742 0.00455
Er3 0.01049 0.01682 -0.02149
Er4 -0.01419 0.01123 0.00142

O14 moved by 0.00239 -0.01481 -0.00013; energy -73491.853321
O1 0.00327 -0.00709 0.00059
O2 0.00514 -0.01467 0.00611
O3 0.00236 0.00365 -0.00193
O4 -0.00039 0.00011 0.00128
O5 -0.00077 0.00042 0.00016
O6 0.00538 -0.01983 -0.01222
O7 0.00017 -0.00028 0.00132
O8 -0.00026 -0.00002 -0.00029
O9 0.00013 -0.00019 -0.00107
O10 0.00000 -0.00042 -0.00136
O11 -0.00016 0.00009 0.00001
O12 0.00073 -0.00013 -0.00036
O13 -0.03215 -0.05441 -0.10301
O14 -0.01053 0.14115 0.08763
O15 -0.00098 -0.00817 0.00046
O16 0.00061 0.00126 0.00226
O17 -0.00043 -0.00063 -0.00048
O18 0.00272 0.00860 -0.00010
O19 0.00020 -0.00025 -0.00088
O20 0.00015 -0.00043 0.00031
O21 -0.00079 -0.00131 -0.00229
O22 0.00016 0.00101 0.00079
O23 -0.00008 0.00013 -0.00030
O24 0.00012 0.00016 0.00041
Cl1 0.00023 -0.00004 -0.00016
Cl2 0.00050 0.00024 -0.00183
Cl3 0.00010 0.00011 0.00240
Cl4 -0.00007 0.00004 0.00012
Cl5 -0.00103 -0.00080 -0.00163
Cl6 0.00315 -0.00370 0.00516
Rb1 0.00050 0.00109 -0.00041
Rb2 -0.00027 -0.00012 0.00078
Rb3 0.00022 0.00017 0.00001
Rb4 -0.00009 -0.00024 -0.00077
Rb5 -0.00161 -0.00279 -0.00342
Rb6 0.00014 0.00002 0.00007
Er1 0.01859 -0.02311 0.00787
Er2 0.00047 0.00776 -0.00500
Er3 -0.00824 -0.01585 0.02020
Er4 0.01280 -0.01158 -0.00036

O14 moved by -0.00115 -0.00083 0.01493; energy -73491.852328
O1 0.00232 -0.00016 -0.00347
O2 0.00064 0.00206 -0.00229
O3 -0.00607 -0.00227 -0.00813
O4 -0.00044 0.00014 0.00154
O5 -0.00078 0.00042 0.00015
O6 -0.00139 -0.01069 -0.00586
O7 0.00023 -0.00025 0.00153
O8 -0.00032 -0.00002 -0.00035
O9 0.00012 -0.00021 -0.00129
O10 -0.00004 -0.00045 -0.00158
O11 -0.00011 0.00010 0.00000
O12 0.00071 -0.00010 -0.00035
O13 0.05710 0.09843 0.20765
O14 -0.02904 -0.07872 -0.27968
O15 -0.00224 0.00347 -0.00800
O16 0.00062 0.00129 0.00236
O17 -0.00039 -0.00061 -0.00033
O18 -0.00691 0.00204 -0.00305
O19 0.00016 -0.00022 -0.00096
O20 0.00045 -0.00054 0.00074
O21 -0.00076 -0.00134 -0.00240
O22 0.00016 0.00096 0.00085
O23 -0.00034 0.00029 -0.00057
O24 0.00011 0.00014 0.00030
Cl1 0.00024 0.00000 0.00103
Cl2 -0.00248 0.00129 0.00085
Cl3 -0.00027 -0.00035 0.00153
Cl4 -0.00009 -0.00004 0.00113
Cl5 0.00146 0.00230 0.00188
Cl6 0.00348 -0.00504 0.00296
Rb1 0.00081 0.00119 -0.00028
Rb2 0.00063 -0.00023 -0.00097
Rb3 0.00020 0.00014 -0.00148
Rb4 -0.00064 0.00060 -0.00019
Rb5 0.00272 0.00363 0.00981
Rb6 0.00015 0.00005 -0.00101
Er1 -0.00696 0.00477 0.01535
Er2 -0.00141 -0.00103 0.01226
Er3 -0.01636 -0.01759 0.04529
Er4 0.00468 -0.00343 0.01514

O14 moved by 0.00115 0.00083 -0.01493; energy -73491.852256
O1 -0.00174 0.00119 0.00317
O2 -0.00028 -0.00219 0.00236
O3 0.00614 0.00276 0.00740
O4 -0.00033 0.00009 0.00102
O5 -0.00074 0.00043 0.00017
O6 0.00082 0.01101 0.00610
O7 0.00021 -0.00026 0.00148
O8 -0.00021 -0.00014 -0.00003
O9 0.00013 -0.00019 -0.00083
O10 -0.00008 -0.00042 -0.00148
O11 -0.00015 0.00020 -0.00015
O12 0.00073 -0.00017 -0.00037
O13 -0.06230 -0.10665 -0.22085
O14 0.03210 0.08432 0.29389
O15 0.00205 -0.00384 0.00794
O16 0.00060 0.00123 0.00215
O17 -0.00047 -0.00065 -0.00062
O18 0.00679 -0.00231 0.00306
O19 0.00020 -0.00025 -0.00068
O20 -0.00006 -0.00027 -0.00001
O21 -0.00083 -0.00127 -0.00217
O22 0.00017 0.00102 0.00060
O23 0.00011 -0.00002 -0.00008
O24 0.00013 0.00020 0.00053
Cl1 0.00020 0.00000 -0.00126
Cl2 0.00214 -0.00108 -0.00105
Cl3 0.00033 0.00052 -0.00108
Cl4 -0.00001 0.00003 -0.00106
Cl5 -0.00146 -0.00239 -0.00165
Cl6 -0.00349 0.00482 -0.00275
Rb1 -0.00091 -0.00085 0.00051
Rb2 -0.00055 0.00031 0.00107
Rb3 0.00019 0.00010 0.00116
Rb4 0.00059 -0.00078 0.00033
Rb5 -0.00268 -0.00403 -0.00891
Rb6 0.00014 0.00009 0.00138
Er1 0.00776 -0.00444 -0.01524
Er2 0.00076 0.00153 -0.01293
Er3 0.01899 0.01924 -0.04702
Er4 -0.00502 0.00311 -0.01405

O15 moved by 0.01500 -0.00004 0.00019; energy -73491.853220
O1 0.02112 0.00114 -0.00518
O2 0.02605 0.00069 -0.00574
O3 -0.01590 -0.01409 0.00247
O4 -0.00040 0.00012 0.00135
O5 -0.00077 0.00042 0.00016
O6 -0.00254 -0.02202 0.01643
O7 0.00023 -0.00025 0.00135
O8 -0.00034 -0.00005 -0.00042
O9 0.00013 -0.00019 -0.00113
O10 -0.00007 -0.00045 -0.00139
O11 -0.00009 0.00014 0.00017
O12 0.00073 -0.00012 -0.00035
O13 0.01000 0.00542 -0.00041
O14 0.01315 0.00250 -0.00094
O15 -0.15479 0.04036 -0.01677
O16 0.00061 0.00127 0.00228
O17 -0.00042 -0.00063 -0.00043
O18 -0.01868 0.00367 -0.00297
O19 0.00014 -0.00021 -0.00077
O20 0.00017 -0.00046 0.00031
O21 -0.00078 -0.00131 -0.00231
O22 0.00027 0.00099 0.00062
O23 -0.00012 0.00015 -0.00037
O24 0.00011 0.00016 0.00037
Cl1 0.00028 -0.00003 0.00023
Cl2 0.00180 -0.00231 0.00688
Cl3 -0.00070 0.00023 0.00636
Cl4 -0.00014 0.00004 0.00017
Cl5 0.00006 0.00011 -0.00352
Cl6 0.00104 -0.00102 -0.00039
Rb1 0.00142 -0.00010 -0.00196
Rb2 -0.00025 0.00012 0.00010
Rb3 0.00030 0.00020 -0.00019
Rb4 0.00015 0.00014 0.00143
Rb5 0.00091 -0.00098 -0.00003
Rb6 0.00009 0.00000 -0.00031
Er1 -0.00381 0.01016 0.00154
Er2 0.02869 0.01040 -0.00203
Er3 0.02292 0.00410 0.01027
Er4 0.06939 -0.03831 -0.00480

O15 moved by -0.01500 0.00004 -0.00019; energy -73491.853233
O1 -0.02037 -0.00002 0.00483
O2 -0.02552 -0.00053 0.00563
O3 0.01582 0.01406 -0.00316
O4 -0.00037 0.00011 0.00122
O5 -0.00076 0.00042 0.00016
O6 0.00238 0.02208 -0.01643
O7 0.00021 -0.00027 0.00167
O8 -0.00019 -0.00011 0.00005
O9 0.00013 -0.00020 -0.00100
O10 -0.00006 -0.00043 -0.00169
O11 -0.00017 0.00016 -0.00032
O12 0.00073 -0.00015 -0.00037
O13 -0.00976 -0.00500 0.00008
O14 -0.01368 -0.00360 0.00119
O15 0.15259 -0.03653 0.01993
O16 0.00061 0.00125 0.00223
O17 -0.00044 -0.00063 -0.00052
O18 0.01866 -0.00352 0.00318
O19 0.00022 -0.00027 -0.00087
O20 0.00023 -0.00035 0.00043
O21 -0.00081 -0.00129 -0.00227
O22 0.00006 0.00099 0.00084
O23 -0.00011 0.00013 -0.00029
O24 0.00013 0.00018 0.00046
Cl1 0.00016 0.00003 -0.00046
Cl2 -0.00214 0.00250 -0.00708
Cl3 0.00077 -0.00007 -0.00604
Cl4 0.00005 -0.00006 -0.00010
Cl5 -0.00006 -0.00019 0.00377
Cl6 -0.00109 0.00090 0.00058
Rb1 -0.00150 0.00048 0.00220
Rb2 0.00033 -0.00004 -0.00003
Rb3 0.00009 0.00003 -0.00013
Rb4 -0.00018 -0.00030 -0.00129
Rb5 -0.00123 0.00022 0.00057
Rb6 0.00020 0.00015 0.00070
Er1 0.00448 -0.01002 -0.00132
Er2 -0.02900 -0.00898 0.00086
Er3 -0.02399 -0.00514 -0.01250
Er4 -0.06642 0.03399 0.00538

O15 moved by -0.00239 0.01481 0.00013; energy -73491.852921
O1 0.00037 -0.00774 0.00259
O2 0.00292 -0.00544 -0.00035
O3 0.00043 0.04914 0.00307
O4 -0.00037 0.00010 0.00119
O5 -0.00076 0.00043 0.00017
O6 -0.02254 0.01521 -0.02843
O7 0.00023 -0.00030 0.00153
O8 -0.00024 -0.00008 0.00016
O9 0.00013 -0.00019 -0.00098
O10 -0.00006 -0.00042 -0.00155
O11 -0.00017 0.00017 -0.00037
O12 0.00073 -0.00014 -0.00036
O13 0.00027 0.00894 0.00195
O14 -0.00931 0.00585 0.00365
O15 0.05855 -0.18733 0.00445
O16 0.00061 0.00125 0.00223
O17 -0.00044 -0.00064 -0.00055
O18 0.00600 0.03145 0.02812
O19 0.00022 -0.00027 -0.00091
O20 0.00008 -0.00039 0.00025
O21 -0.00081 -0.00130 -0.00226
O22 0.00012 0.00106 0.00084
O23 -0.00002 0.00010 -0.00022
O24 0.00012 0.00017 0.00048
Cl1 0.00025 -0.00010 -0.00055
Cl2 -0.00252 0.00111 -0.00645
Cl3 0.00003 -0.00069 0.00172
Cl4 -0.00005 0.00010 -0.00009
Cl5 0.00077 0.00033 -0.00516
Cl6 -0.00097 0.00115 0.00113
Rb1 -0.00154 -0.00078 -0.00418
Rb2 0.00017 -0.00103 -0.00010
Rb3 0.00025 0.00022 0.00036
Rb4 0.00050 0.00049 -0.00125
Rb5 -0.00029 0.00253 -0.00036
Rb6 0.00014 -0.00001 0.00039
Er1 0.01133 -0.02987 0.00103
Er2 0.00195 0.02460 -0.01350
Er3 -0.00110 0.03815 0.00232
Er4 -0.04498 0.05415 0.01005

O15 moved by 0.00239 -0.01481 -0.00013; energy -73491.852908
O1 0.00025 0.00881 -0.00284
O2 -0.00265 0.00541 0.00039
O3 -0.00034 -0.04815 -0.00379
O4 -0.00041 0.00012 0.00137
O5 -0.00077 0.00042 0.00016
O6 0.02179 -0.01549 0.02801
O7 0.00022 -0.00022 0.00148
O8 -0.00029 -0.00008 -0.00056
O9 0.00013 -0.00020 -0.00115
O10 -0.00006 -0.00045 -0.00152
O11 -0.00009 0.00013 0.00025
O12 0.00072 -0.00013 -0.00036
O13 0.00010 -0.00830 -0.00224
O14 0.00918 -0.00688 -0.00343
O15 -0.06514 0.18920 -0.00132
O16 0.00061 0.00126 0.00228
O17 -0.00041 -0.00062 -0.00040
O18 -0.00634 -0.03192 -0.02887
O19 0.00015 -0.00021 -0.00070
O20 0.00029 -0.00041 0.00046
O21 -0.00078 -0.00131 -0.00232
O22 0.00021 0.00092 0.00059
O23 -0.00019 0.00017 -0.00042
O24 0.00012 0.00016 0.00035
Cl1 0.00019 0.00010 0.00033
Cl2 0.00222 -0.00089 0.00627
Cl3 0.00000 0.00085 -0.00121
Cl4 -0.00005 -0.00012 0.00017
Cl5 -0.00077 -0.00042 0.00533
Cl6 0.00091 -0.00128 -0.00097
Rb1 0.00144 0.00119 0.00442
Rb2 -0.00008 0.00111 0.00018
Rb3 0.00014 0.00002 -0.00069
Rb4 -0.00055 -0.00067 0.00137
Rb5 0.00008 -0.00325 0.00082
Rb6 0.00015 0.00015 -0.00002
Er1 -0.01036 0.03020 -0.00078
Er2 -0.00112 -0.02190 0.01141
Er3 0.00197 -0.03838 -0.00259
Er4 0.04953 -0.05897 -0.00937

O15 moved by -0.00115 -0.00083 0.01493; energy -73491.853369
O1 -0.00597 0.00029 -0.00339
O2 0.00084 0.00240 -0.00543
O3 0.00318 0.00030 -0.01851
O4 -0.00049 0.00016 0.00173
O5 -0.00081 0.00042 0.00014
O6 0.02028 -0.02483 0.01369
O7 0.00036 -0.00020 0.00193
O8 -0.00042 -0.00003 -0.00019
O9 0.00012 -0.00021 -0.00147
O10 -0.00014 -0.00052 -0.00197
O11 -0.00003 0.00017 -0.00016
O12 0.00072 -0.00007 -0.00034
O13 -0.00022 -0.00360 -0.00560
O14 -0.00012 -0.00141 -0.00790
O15 -0.00600 0.00792 -0.13537
O16 0.00062 0.00131 0.00244
O17 -0.00036 -0.00059 -0.00021
O18 -0.00199 0.02624 -0.00084
O19 0.00007 -0.00014 -0.00032
O20 0.00063 -0.00071 0.00092
O21 -0.00073 -0.00136 -0.00249
O22 0.00025 0.00084 0.00020
O23 -0.00049 0.00041 -0.00087
O24 0.00010 0.00011 0.00020
Cl1 0.00027 0.00006 0.00201
Cl2 0.00575 -0.00533 0.00461
Cl3 -0.00020 0.00037 0.00311
Cl4 -0.00013 -0.00011 0.00195
Cl5 -0.00047 -0.00025 0.00275
Cl6 -0.00077 0.00161 -0.00480
Rb1 -0.00146 -0.00411 -0.00047
Rb2 -0.00044 0.00040 -0.00207
Rb3 0.00022 0.00011 -0.00224
Rb4 0.00060 -0.00044 -0.00173
Rb5 0.00131 0.00013 0.00637
Rb6 0.00014 0.00007 -0.00189
Er1 -0.00290 0.00186 0.02618
Er2 -0.00713 -0.01331 0.04652
Er3 0.01099 0.00037 0.04790
Er4 -0.01524 0.01166 0.03573

O15 moved by 0.00115 0.00083 -0.01493; energy -73491.853360
O1 0.00669 0.00076 0.00315
O2 -0.00058 -0.00241 0.00551
O3 -0.00306 0.00010 0.01770
O4 -0.00029 0.00006 0.00083
O5 -0.00072 0.00043 0.00018
O6 -0.02131 0.02531 -0.01383
O7 0.00008 -0.00032 0.00107
O8 -0.00012 -0.00014 -0.00020
O9 0.00013 -0.00018 -0.00065
O10 0.00002 -0.00036 -0.00109
O11 -0.00023 0.00013 0.00004
O12 0.00073 -0.00020 -0.00038
O13 0.00049 0.00423 0.00531
O14 -0.00046 0.00045 0.00820
O15 0.00768 -0.00960 0.13711
O16 0.00060 0.00121 0.00207
O17 -0.00050 -0.00066 -0.00075
O18 0.00187 -0.02670 0.00100
O19 0.00029 -0.00033 -0.00130
O20 -0.00029 -0.00006 -0.00025
O21 -0.00086 -0.00124 -0.00209
O22 0.00008 0.00114 0.00124
O23 0.00032 -0.00017 0.00028
O24 0.00014 0.00022 0.00064
Cl1 0.00017 -0.00006 -0.00221
Cl2 -0.00596 0.00543 -0.00480
Cl3 0.00024 -0.00022 -0.00263
Cl4 0.00003 0.00009 -0.00186
Cl5 0.00047 0.00017 -0.00248
Cl6 0.00071 -0.00173 0.00489
Rb1 0.00136 0.00446 0.00082
Rb2 0.00053 -0.00033 0.00214
Rb3 0.00017 0.00013 0.00190
Rb4 -0.00066 0.00028 0.00185
Rb5 -0.00174 -0.00098 -0.00553
Rb6 0.00015 0.00007 0.00225
Er1 0.00361 -0.00155 -0.02606
Er2 0.00738 0.01555 -0.04817
Er3 -0.01168 -0.00115 -0.04955
Er4 0.01448 -0.01185 -0.03425

O16 moved by 0.01500 -0.00004 0.00019; energy -73491.853704
O1 0.00031 0.00053 -0.00011
O2 0.00015 0.00002 0.00002
O3 0.00003 0.00024 -0.00036
O4 -0.00031 -0.00027 0.00135
O5 -0.00044 0.00050 0.00005
O6 -0.00026 -0.00003 0.00005
O7 0.00022 -0.00029 0.00153
O8 -0.00026 -0.00012 -0.00017
O9 0.00019 -0.00014 -0.00113
O10 -0.00003 -0.00040 -0.00155
O11 0.00019 0.00064 0.00049
O12 0.00067 0.00008 -0.00020
O13 0.00013 0.00028 -0.00015
O14 -0.00024 -0.00051 0.00015
O15 -0.00011 -0.00011 -0.00005
O16 -0.08656 -0.14653 -0.26433
O17 0.00006 -0.00097 -0.00305
O18 -0.00008 -0.00011 0.00001
O19 0.00124 -0.00060 -0.00100
O20 0.00026 -0.00050 0.00058
O21 0.08351 0.14742 0.26333
O22 0.00003 0.00104 0.00024
O23 0.00019 -0.00018 0.00015
O24 0.00050 -0.00044 0.00222
Cl1 0.00038 0.00036 0.00012
Cl2 -0.00016 0.00012 -0.00010
Cl3 0.00002 0.00008 0.00021
Cl4 -0.00020 -0.00023 0.00012
Cl5 0.00000 -0.00005 0.00012
Cl6 -0.00003 -0.00008 0.00009
Rb1 -0.00006 0.00020 0.00008
Rb2 0.00005 0.00005 0.00002
Rb3 0.00020 0.00010 0.00003
Rb4 -0.00003 -0.00009 0.00005
Rb5 -0.00009 -0.00037 0.00018
Rb6 0.00013 0.00026 0.00079
Er1 0.00042 0.00014 0.00004
Er2 -0.00040 0.00016 -0.00026
Er3 0.00066 -0.00004 -0.00002
Er4 -0.00030 -0.00017 0.00052

O16 moved by -0.01500 0.00004 -0.00019; energy -73491.853643
O1 0.00032 0.00053 -0.00014
O2 0.00015 0.00002 0.00001
O3 0.00003 0.00024 -0.00041
O4 -0.00046 0.00052 0.00123
O5 -0.00111 0.00033 0.00028
O6 -0.00027 -0.00003 0.00000
O7 0.00022 -0.00023 0.00150
O8 -0.00027 -0.00004 -0.00020
O9 0.00007 -0.00026 -0.00102
O10 -0.00009 -0.00048 -0.00153
O11 -0.00046 -0.00035 -0.00064
O12 0.00082 -0.00038 -0.00050
O13 0.00013 0.00029 -0.00016
O14 -0.00024 -0.00051 0.00012
O15 -0.00012 -0.00011 -0.00008
O16 0.09619 0.14966 0.27005
O17 -0.00098 -0.00025 0.00221
O18 -0.00008 -0.00010 -0.00003
O19 -0.00083 0.00010 -0.00066
O20 0.00013 -0.00031 0.00016
O21 -0.09336 -0.15063 -0.26911
O22 0.00031 0.00094 0.00121
O23 -0.00042 0.00046 -0.00082
O24 -0.00035 0.00080 -0.00147
Cl1 0.00005 -0.00038 -0.00037
Cl2 -0.00013 0.00006 -0.00011
Cl3 0.00003 0.00007 0.00021
Cl4 0.00011 0.00022 -0.00004
Cl5 0.00000 -0.00003 0.00011
Cl6 -0.00003 -0.00005 0.00006
Rb1 -0.00005 0.00014 0.00013
Rb2 0.00005 0.00003 0.00008
Rb3 0.00019 0.00014 -0.00036
Rb4 -0.00002 -0.00008 0.00010
Rb5 -0.00008 -0.00032 0.00022
Rb6 0.00015 -0.00013 -0.00041
Er1 0.00042 0.00014 0.00011
Er2 -0.00040 0.00017 -0.00020
Er3 0.00066 -0.00005 0.00004
Er4 -0.00029 -0.00020 0.00057

O16 moved by -0.00239 0.01481 0.00013; energy -73491.852833
O1 0.00031 0.00053 -0.00009
O2 0.00015 0.00002 0.00003
O3 0.00003 0.00025 -0.00032
O4 0.00003 0.00016 0.00025
O5 -0.00029 0.00060 0.00007
O6 -0.00026 -0.00002 0.00009
O7 0.00021 -0.00031 0.00156
O8 -0.00028 -0.00012 -0.00009
O9 -0.00036 0.00194 -0.00013
O10 -0.00004 -0.00038 -0.00158
O11 0.00030 0.00083 0.00061
O12 0.00006 -0.00003 -0.00035
O13 0.00013 0.00028 -0.00014
O14 -0.00024 -0.00052 0.00016
O15 -0.00011 -0.00011 -0.00001
O16 -0.13184 -0.22705 -0.40671
O17 -0.00027 -0.00063 -0.00228
O18 -0.00008 -0.00012 0.00005
O19 -0.00008 -0.00016 -0.00031
O20 -0.00002 -0.00033 -0.00013
O21 0.13275 0.22237 0.40580
O22 0.00015 0.00101 0.00046
O23 -0.00056 0.00071 -0.00106
O24 -0.00001 0.00047 0.00268
Cl1 0.00036 0.00051 0.00018
Cl2 -0.00013 0.00011 -0.00007
Cl3 0.00001 0.00009 0.00026
Cl4 -0.00034 -0.00031 0.00016
Cl5 0.00000 -0.00005 0.00014
Cl6 -0.00004 -0.00008 0.00013
Rb1 -0.00008 0.00018 0.00005
Rb2 0.00005 0.00005 0.00000
Rb3 0.00024 0.00006 0.00011
Rb4 -0.00003 -0.00009 0.00001
Rb5 -0.00007 -0.00035 0.00016
Rb6 -0.00008 0.00038 0.00030
Er1 0.00043 0.00014 -0.00002
Er2 -0.00039 0.00016 -0.00031
Er3 0.00065 -0.00004 -0.00008
Er4 -0.00030 -0.00017 0.00047

O16 moved by 0.00239 -0.01481 -0.00013; energy -73491.852769
O1 0.00032 0.00053 -0.00016
O2 0.00015 0.00002 0.00000
O3 0.00003 0.00024 -0.00044
O4 -0.00080 0.00004 0.00229
O5 -0.00126 0.00026 0.00026
O6 -0.00027 -0.00004 -0.00004
O7 0.00023 -0.00021 0.00147
O8 -0.00025 -0.00004 -0.00027
O9 0.00060 -0.00241 -0.00193
O10 -0.00008 -0.00049 -0.00151
O11 -0.00058 -0.00054 -0.00078
O12 0.00144 -0.00026 -0.00037
O13 0.00014 0.00029 -0.00017
O14 -0.00023 -0.00051 0.00011
O15 -0.00012 -0.00010 -0.00011
O16 0.12721 0.23441 0.39887
O17 -0.00057 -0.00063 0.00130
O18 -0.00008 -0.00009 -0.00007
O19 0.00044 -0.00031 -0.00135
O20 0.00039 -0.00048 0.00085
O21 -0.12846 -0.22972 -0.39799
O22 0.00018 0.00098 0.00103
O23 0.00033 -0.00042 0.00037
O24 0.00023 -0.00013 -0.00181
Cl1 0.00007 -0.00052 -0.00042
Cl2 -0.00016 0.00007 -0.00014
Cl3 0.00003 0.00007 0.00016
Cl4 0.00025 0.00029 -0.00009
Cl5 0.00000 -0.00003 0.00009
Cl6 -0.00001 -0.00005 0.00003
Rb1 -0.00003 0.00015 0.00015
Rb2 0.00004 0.00002 0.00009
Rb3 0.00015 0.00018 -0.00043
Rb4 -0.00002 -0.00007 0.00014
Rb5 -0.00010 -0.00034 0.00024
Rb6 0.00035 -0.00024 0.00004
Er1 0.00042 0.00014 0.00016
Er2 -0.00041 0.00017 -0.00015
Er3 0.00067 -0.00004 0.00010
Er4 -0.00029 -0.00020 0.00063

O16 moved by -0.00115 -0.00083 0.01493; energy -73491.849041
O1 0.00030 0.00053 -0.00002
O2 0.00015 0.00001 0.00007
O3 0.00003 0.00026 -0.00017
O4 -0.00033 -0.00023 0.00114
O5 -0.00032 0.00017 0.00008
O6 -0.00025 -0.00002 0.00023
O7 0.00028 -0.00020 0.00149
O8 -0.00019 -0.00005 0.00013
O9 0.00022 -0.00042 -0.00046
O10 -0.00009 -0.00047 -0.00159
O11 0.00036 0.00089 0.00086
O12 -0.00026 0.00031 -0.00007
O13 0.00013 0.00028 -0.00010
O14 -0.00025 -0.00052 0.00024
O15 -0.00010 -0.00013 0.00013
O16 -0.25445 -0.43527 -0.76879
O17 -0.00007 -0.00094 -0.00440
O18 -0.00005 -0.00013 0.00016
O19 -0.00036 0.00000 0.00028
O20 0.00040 -0.00055 0.00067
O21 0.25358 0.43415 0.76250
O22 0.00017 0.00095 0.00006
O23 0.00041 -0.00052 0.00063
O24 -0.00008 0.00065 0.00500
Cl1 0.00060 0.00105 0.00076
Cl2 -0.00013 0.00014 0.00001
Cl3 0.00001 0.00008 0.00034
Cl4 -0.00041 -0.00051 -0.00010
Cl5 -0.00001 -0.00006 0.00024
Cl6 -0.00005 -0.00010 0.00023
Rb1 -0.00010 0.00022 -0.00006
Rb2 0.00003 0.00006 -0.00015
Rb3 0.00027 0.00002 0.00024
Rb4 -0.00004 -0.00010 -0.00008
Rb5 -0.00007 -0.00037 0.00004
Rb6 0.00022 0.00066 0.00126
Er1 0.00044 0.00014 -0.00024
Er2 -0.00036 0.00016 -0.00052
Er3 0.00063 -0.00003 -0.00026
Er4 -0.00030 -0.00015 0.00026

O16 moved by 0.00115 0.00083 -0.01493; energy -73491.849196
O1 0.00033 0.00053 -0.00024
O2 0.00016 0.00003 -0.00004
O3 0.00003 0.00022 -0.00060
O4 -0.00046 0.00048 0.00149
O5 -0.00113 0.00066 0.00023
O6 -0.00028 -0.00004 -0.00020
O7 0.00016 -0.00032 0.00154
O8 -0.00034 -0.00011 -0.00051
O9 0.00005 -0.00003 -0.00173
O10 -0.00004 -0.00040 -0.00149
O11 -0.00064 -0.00061 -0.00102
O12 0.00162 -0.00054 -0.00064
O13 0.00014 0.00029 -0.00022
O14 -0.00022 -0.00051 0.00003
O15 -0.00014 -0.00008 -0.00025
O16 0.23116 0.39724 0.72501
O17 -0.00072 -0.00037 0.00344
O18 -0.00010 -0.00007 -0.00021
O19 0.00075 -0.00048 -0.00195
O20 -0.00003 -0.00025 0.00004
O21 -0.23075 -0.39623 -0.71861
O22 0.00015 0.00103 0.00144
O23 -0.00067 0.00083 -0.00134
O24 0.00035 -0.00031 -0.00418
Cl1 -0.00017 -0.00107 -0.00098
Cl2 -0.00016 0.00004 -0.00025
Cl3 0.00004 0.00006 0.00007
Cl4 0.00036 0.00052 0.00009
Cl5 0.00001 -0.00002 -0.00002
Cl6 -0.00001 -0.00002 -0.00009
Rb1 -0.00001 0.00011 0.00027
Rb2 0.00006 0.00001 0.00025
Rb3 0.00013 0.00021 -0.00060
Rb4 -0.00001 -0.00006 0.00025
Rb5 -0.00010 -0.00032 0.00037
Rb6 0.00009 -0.00051 -0.00091
Er1 0.00039 0.00014 0.00040
Er2 -0.00042 0.00018 0.00008
Er3 0.00068 -0.00006 0.00031
Er4 -0.00027 -0.00021 0.00084

O17 moved by 0.01500 -0.00004 0.00019; energy -73491.854317
O1 0.00031 0.00053 -0.00008
O2 0.00015 0.00002 0.00004
O3 0.00003 0.00025 -0.00028
O4 -0.00040 -0.00001 0.00269
O5 -0.00077 0.00016 0.00015
O6 -0.00026 -0.00003 0.00011
O7 0.00026 -0.00024 0.00179
O8 -0.00027 -0.00007 -0.00020
O9 0.00039 0.00022 -0.00087
O10 0.00046 -0.00096 -0.00119
O11 -0.00014 0.00018 -0.00001
O12 0.00098 0.00035 -0.00069
O13 0.00013 0.00028 -0.00013
O14 -0.00024 -0.00051 0.00019
O15 -0.00011 -0.00012 0.00004
O16 0.00114 0.00147 0.00264
O17 -0.00812 -0.00314 -0.00645
O18 -0.00006 -0.00011 0.00005
O19 0.00028 -0.00012 -0.00063
O20 -0.00015 -0.00035 0.00066
O21 0.00027 -0.00172 -0.00206
O22 0.00019 0.00106 0.00082
O23 0.00166 0.00004 -0.00223
O24 0.00372 0.00244 0.00493
Cl1 0.00005 0.00013 0.00007
Cl2 -0.00014 0.00009 -0.00005
Cl3 0.00002 0.00007 0.00028
Cl4 -0.00005 0.00001 -0.00005
Cl5 0.00000 -0.00004 0.00022
Cl6 -0.00003 -0.00007 0.00015
Rb1 -0.00007 0.00017 0.00004
Rb2 0.00003 0.00003 -0.00004
Rb3 0.00024 0.00019 0.00009
Rb4 -0.00003 -0.00008 0.00003
Rb5 -0.00008 -0.00034 0.00014
Rb6 0.00015 0.00012 0.00007
Er1 0.00042 0.00014 -0.00008
Er2 -0.00037 0.00017 -0.00037
Er3 0.00064 -0.00004 -0.00010
Er4 -0.00029 -0.00017 0.00041

O17 moved by -0.01500 0.00004 -0.00019; energy -73491.854330
O1 0.00032 0.00053 -0.00017
O2 0.00015 0.00002 -0.00001
O3 0.00003 0.00023 -0.00046
O4 -0.00034 0.00030 0.00010
O5 -0.00075 0.00069 0.00017
O6 -0.00026 -0.00003 -0.00006
O7 0.00018 -0.00028 0.00123
O8 -0.00027 -0.00009 -0.00017
O9 -0.00007 -0.00054 -0.00141
O10 -0.00059 0.00010 -0.00191
O11 -0.00013 0.00012 -0.00013
O12 0.00048 -0.00064 -0.00002
O13 0.00014 0.00029 -0.00018
O14 -0.00023 -0.00051 0.00009
O15 -0.00012 -0.00009 -0.00013
O16 0.00017 0.00106 0.00199
O17 0.00721 0.00212 0.01924
O18 -0.00009 -0.00009 -0.00008
O19 0.00009 -0.00036 -0.00102
O20 0.00057 -0.00047 0.00007
O21 -0.00184 -0.00098 -0.00259
O22 0.00015 0.00092 0.00065
O23 -0.00189 0.00025 0.00148
O24 -0.00370 -0.00241 -0.01783
Cl1 0.00040 -0.00014 -0.00031
Cl2 -0.00015 0.00009 -0.00017
Cl3 0.00002 0.00008 0.00015
Cl4 -0.00006 -0.00002 0.00012
Cl5 0.00001 -0.00004 0.00002
Cl6 -0.00002 -0.00006 0.00001
Rb1 -0.00004 0.00017 0.00016
Rb2 0.00006 0.00004 0.00013
Rb3 0.00015 0.00006 -0.00041
Rb4 -0.00003 -0.00009 0.00011
Rb5 -0.00009 -0.00035 0.00025
Rb6 0.00013 0.00002 0.00029
Er1 0.00041 0.00014 0.00019
Er2 -0.00041 0.00016 -0.00010
Er3 0.00067 -0.00005 0.00012
Er4 -0.00029 -0.00019 0.00065

O17 moved by -0.00239 0.01481 0.00013; energy -73491.854315
O1 0.00031 0.00053 -0.00011
O2 0.00015 0.00002 0.00002
O3 0.00003 0.00024 -0.00035
O4 -0.00096 0.00083 0.00211
O5 -0.00058 0.00112 0.00042
O6 -0.00027 -0.00002 0.00005
O7 0.00016 -0.00026 0.00125
O8 -0.00026 -0.00010 -0.00019
O9 0.00154 0.00026 -0.00021
O10 -0.00063 0.00000 -0.00188
O11 -0.00010 0.00002 -0.00010
O12 0.00083 0.00164 -0.00095
O13 0.00013 0.00029 -0.00014
O14 -0.00024 -0.00051 0.00015
O15 -0.00011 -0.00011 -0.00003
O16 0.00018 0.00116 0.00189
O17 -0.00158 -0.00825 -0.03062
O18 -0.00008 -0.00011 0.00002
O19 0.00029 -0.00002 -0.00056
O20 0.00021 -0.00032 0.00049
O21 -0.00054 -0.00113 -0.00221
O22 0.00023 0.00106 0.00087
O23 -0.00038 -0.00009 -0.00003
O24 0.00079 0.00367 0.02922
Cl1 0.00029 0.00000 -0.00031
Cl2 -0.00015 0.00009 -0.00008
Cl3 0.00002 0.00008 0.00023
Cl4 0.00002 -0.00007 0.00018
Cl5 0.00001 -0.00004 0.00016
Cl6 -0.00003 -0.00006 0.00010
Rb1 -0.00005 0.00016 0.00008
Rb2 0.00006 0.00004 0.00005
Rb3 0.00023 0.00017 0.00006
Rb4 -0.00003 -0.00009 0.00003
Rb5 -0.00008 -0.00034 0.00018
Rb6 0.00018 0.00009 0.00009
Er1 0.00042 0.00014 0.00003
Er2 -0.00039 0.00017 -0.00028
Er3 0.00065 -0.00004 -0.00003
Er4 -0.00029 -0.00018 0.00050

O17 moved by 0.00239 -0.01481 -0.00013; energy -73491.854325
O1 0.00031 0.00053 -0.00014
O2 0.00015 0.00002 0.00001
O3 0.00003 0.00024 -0.00041
O4 0.00021 -0.00052 0.00064
O5 -0.00096 -0.00020 -0.00007
O6 -0.00026 -0.00003 0.00001
O7 0.00028 -0.00026 0.00177
O8 -0.00027 -0.00006 -0.00018
O9 -0.00116 -0.00061 -0.00205
O10 0.00050 -0.00088 -0.00123
O11 -0.00017 0.00029 -0.00004
O12 0.00058 -0.00205 0.00028
O13 0.00013 0.00029 -0.00016
O14 -0.00024 -0.00051 0.00012
O15 -0.00011 -0.00010 -0.00009
O16 0.00109 0.00138 0.00270
O17 0.00054 0.00817 0.04319
O18 -0.00008 -0.00010 -0.00004
O19 0.00007 -0.00046 -0.00109
O20 0.00021 -0.00050 0.00024
O21 -0.00107 -0.00151 -0.00244
O22 0.00011 0.00093 0.00059
O23 0.00010 0.00039 -0.00062
O24 -0.00042 -0.00454 -0.04199
Cl1 0.00017 -0.00001 0.00008
Cl2 -0.00014 0.00010 -0.00013
Cl3 0.00002 0.00007 0.00019
Cl4 -0.00012 0.00006 -0.00010
Cl5 0.00000 -0.00004 0.00007
Cl6 -0.00003 -0.00007 0.00006
Rb1 -0.00006 0.00017 0.00012
Rb2 0.00004 0.00003 0.00004
Rb3 0.00016 0.00008 -0.00039
Rb4 -0.00003 -0.00008 0.00011
Rb5 -0.00008 -0.00035 0.00022
Rb6 0.00010 0.00005 0.00027
Er1 0.00042 0.00014 0.00010
Er2 -0.00041 0.00016 -0.00019
Er3 0.00066 -0.00004 0.00004
Er4 -0.00029 -0.00019 0.00058

O17 moved by -0.00115 -0.00083 0.01493; energy -73491.845793
O1 0.00030 0.00052 0.00001
O2 0.00015 0.00001 0.00009
O3 0.00001 0.00028 -0.00012
O4 -0.00010 -0.00399 -0.01172
O5 -0.00047 -0.00016 0.00012
O6 -0.00028 -0.00005 0.00029
O7 0.00011 -0.00023 0.00102
O8 -0.00029 -0.00009 -0.00013
O9 -0.00153 0.00259 0.01290
O10 0.00041 -0.00071 -0.00080
O11 -0.00009 0.00018 -0.00022
O12 0.00049 0.00048 -0.00007
O13 0.00013 0.00029 -0.00009
O14 -0.00025 -0.00051 0.00027
O15 -0.00008 -0.00017 0.00019
O16 -0.00203 -0.00093 -0.00206
O17 0.00064 -0.02946 -1.17129
O18 -0.00005 -0.00012 0.00018
O19 0.00034 0.00004 -0.00086
O20 -0.00060 0.00018 -0.00055
O21 0.00123 0.00117 0.00235
O22 0.00019 0.00103 0.00117
O23 -0.00087 -0.00049 0.00273
O24 0.00337 0.03001 1.16429
Cl1 -0.00132 0.00101 0.00032
Cl2 -0.00011 0.00004 0.00010
Cl3 0.00003 0.00005 0.00022
Cl4 0.00043 -0.00063 -0.00010
Cl5 -0.00002 -0.00006 0.00042
Cl6 -0.00004 -0.00005 0.00032
Rb1 -0.00009 0.00011 -0.00008
Rb2 0.00000 0.00004 -0.00020
Rb3 -0.00005 -0.00013 0.00032
Rb4 -0.00002 -0.00010 -0.00006
Rb5 -0.00003 -0.00029 0.00006
Rb6 0.00002 -0.00001 0.00207
Er1 0.00048 0.00014 -0.00036
Er2 -0.00037 0.00018 -0.00065
Er3 0.00065 0.00001 -0.00024
Er4 -0.00032 -0.00017 0.00018

O17 moved by 0.00115 0.00083 -0.01493; energy -73491.846369
O1 0.00033 0.00054 -0.00028
O2 0.00015 0.00004 -0.00006
O3 0.00005 0.00020 -0.00067
O4 -0.00085 0.00402 0.01400
O5 -0.00103 0.00098 0.00019
O6 -0.00025 -0.00002 -0.00032
O7 0.00036 -0.00031 0.00204
O8 -0.00024 -0.00007 -0.00021
O9 0.00156 -0.00321 -0.01478
O10 -0.00056 -0.00015 -0.00230
O11 -0.00018 0.00013 0.00006
O12 0.00094 -0.00070 -0.00064
O13 0.00014 0.00029 -0.00024
O14 -0.00022 -0.00051 -0.00001
O15 -0.00016 -0.00003 -0.00033
O16 0.00316 0.00347 0.00646
O17 -0.00317 0.02342 1.05673
O18 -0.00011 -0.00007 -0.00027
O19 0.00002 -0.00053 -0.00079
O20 0.00098 -0.00100 0.00128
O21 -0.00286 -0.00372 -0.00682
O22 0.00014 0.00095 0.00030
O23 0.00068 0.00076 -0.00341
O24 -0.00102 -0.02452 -1.04973
Cl1 0.00186 -0.00107 -0.00061
Cl2 -0.00019 0.00014 -0.00037
Cl3 0.00002 0.00010 0.00017
Cl4 -0.00055 0.00063 0.00016
Cl5 0.00003 -0.00002 -0.00022
Cl6 -0.00001 -0.00007 -0.00021
Rb1 -0.00002 0.00023 0.00032
Rb2 0.00010 0.00003 0.00034
Rb3 0.00042 0.00034 -0.00074
Rb4 -0.00004 -0.00007 0.00023
Rb5 -0.00014 -0.00040 0.00037
Rb6 0.00026 0.00016 -0.00173
Er1 0.00033 0.00016 0.00056
Er2 -0.00040 0.00016 0.00025
Er3 0.00065 -0.00012 0.00033
Er4 -0.00024 -0.00020 0.00094

O18 moved by 0.01500 -0.00004 0.00019; energy -73491.853218
O1 0.01369 0.00360 -0.00139
O2 0.01030 0.00515 -0.00045
O3 -0.00174 -0.02205 0.01603
O4 -0.00041 0.00012 0.00135
O5 -0.00078 0.00043 0.00016
O6 -0.01622 -0.01425 0.00280
O7 0.00025 -0.00022 0.00131
O8 -0.00031 -0.00013 -0.00028
O9 0.00013 -0.00020 -0.00114
O10 -0.00010 -0.00047 -0.00138
O11 -0.00010 0.00020 0.00001
O12 0.00073 -0.00013 -0.00035
O13 0.02593 0.00104 -0.00579
O14 0.02067 0.00009 -0.00508
O15 -0.01885 0.00325 -0.00344
O16 0.00061 0.00126 0.00228
O17 -0.00042 -0.00063 -0.00045
O18 -0.15438 0.03611 -0.01924
O19 0.00017 -0.00022 -0.00078
O20 0.00005 -0.00027 0.00015
O21 -0.00078 -0.00131 -0.00231
O22 0.00020 0.00096 0.00065
O23 0.00003 0.00002 -0.00012
O24 0.00011 0.00016 0.00039
Cl1 0.00032 -0.00006 0.00056
Cl2 -0.00091 0.00031 0.00609
Cl3 0.00180 -0.00211 0.00701
Cl4 -0.00024 -0.00013 -0.00058
Cl5 0.00076 -0.00079 -0.00016
Cl6 0.00018 0.00022 -0.00403
Rb1 -0.00044 0.00032 0.00039
Rb2 0.00147 -0.00021 -0.00214
Rb3 0.00035 0.00012 -0.00029
Rb4 0.00168 -0.00004 -0.00043
Rb5 0.00010 -0.00008 0.00176
Rb6 0.00006 -0.00004 -0.00051
Er1 0.02859 0.00982 -0.00070
Er2 -0.00434 0.01009 0.00128
Er3 0.06711 -0.03483 -0.00451
Er4 0.02468 0.00488 0.01345

O18 moved by -0.01500 0.00004 -0.00019; energy -73491.853211
O1 -0.01300 -0.00246 0.00117
O2 -0.00997 -0.00496 0.00052
O3 0.00144 0.02242 -0.01671
O4 -0.00037 0.00010 0.00121
O5 -0.00074 0.00042 0.00016
O6 0.01583 0.01471 -0.00282
O7 0.00019 -0.00030 0.00170
O8 -0.00022 -0.00003 -0.00009
O9 0.00013 -0.00019 -0.00099
O10 -0.00003 -0.00041 -0.00169
O11 -0.00017 0.00010 -0.00015
O12 0.00072 -0.00014 -0.00037
O13 -0.02590 -0.00061 0.00562
O14 -0.02127 -0.00117 0.00548
O15 0.01848 -0.00384 0.00310
O16 0.00061 0.00125 0.00223
O17 -0.00044 -0.00063 -0.00051
O18 0.15618 -0.04040 0.01594
O19 0.00020 -0.00026 -0.00087
O20 0.00032 -0.00053 0.00056
O21 -0.00081 -0.00129 -0.00227
O22 0.00014 0.00102 0.00081
O23 -0.00024 0.00025 -0.00051
O24 0.00013 0.00017 0.00044
Cl1 0.00012 0.00006 -0.00077
Cl2 0.00059 -0.00013 -0.00620
Cl3 -0.00171 0.00226 -0.00659
Cl4 0.00014 0.00011 0.00065
Cl5 -0.00075 0.00070 0.00037
Cl6 -0.00023 -0.00034 0.00415
Rb1 0.00034 0.00002 -0.00017
Rb2 -0.00141 0.00025 0.00218
Rb3 0.00004 0.00012 -0.00003
Rb4 -0.00158 -0.00005 0.00042
Rb5 -0.00029 -0.00062 -0.00136
Rb6 0.00022 0.00018 0.00088
Er1 -0.02823 -0.01063 0.00152
Er2 0.00374 -0.00962 -0.00184
Er3 -0.06937 0.03873 0.00501
Er4 -0.02284 -0.00426 -0.01012

O18 moved by -0.00239 0.01481 0.00013; energy -73491.852891
O1 -0.00900 0.00680 0.00354
O2 -0.00025 0.00867 0.00212
O3 -0.02225 0.01583 -0.02807
O4 -0.00037 0.00011 0.00122
O5 -0.00075 0.00042 0.00016
O6 0.00013 0.04817 0.00339
O7 0.00031 -0.00023 0.00208
O8 -0.00028 -0.00010 -0.00018
O9 0.00013 -0.00020 -0.00101
O10 -0.00012 -0.00046 -0.00205
O11 -0.00010 0.00017 -0.00005
O12 0.00073 -0.00015 -0.00037
O13 0.00305 -0.00506 -0.00054
O14 -0.00027 -0.00879 0.00291
O15 0.00619 0.03172 0.02911
O16 0.00061 0.00124 0.00222
O17 -0.00044 -0.00064 -0.00050
O18 0.06507 -0.19125 0.00122
O19 0.00017 -0.00021 -0.00059
O20 0.00040 -0.00060 0.00072
O21 -0.00081 -0.00128 -0.00225
O22 0.00018 0.00094 0.00046
O23 -0.00036 0.00032 -0.00069
O24 0.00013 0.00018 0.00043
Cl1 0.00022 0.00017 -0.00009
Cl2 -0.00014 -0.00061 0.00155
Cl3 -0.00215 0.00107 -0.00614
Cl4 -0.00009 -0.00014 -0.00058
Cl5 -0.00071 0.00104 0.00097
Cl6 0.00079 0.00051 -0.00539
Rb1 0.00020 -0.00105 -0.00019
Rb2 -0.00142 -0.00064 -0.00408
Rb3 0.00017 -0.00004 -0.00008
Rb4 0.00008 0.00271 -0.00038
Rb5 0.00050 0.00037 -0.00120
Rb6 0.00012 0.00024 0.00089
Er1 0.00194 0.02312 -0.01158
Er2 0.01008 -0.02956 0.00063
Er3 -0.05007 0.05952 0.00959
Er4 -0.00163 0.03768 0.00284

O18 moved by 0.00239 -0.01481 -0.00013; energy -73491.852910
O1 0.00927 -0.00573 -0.00373
O2 0.00045 -0.00869 -0.00210
O3 0.02254 -0.01512 0.02778
O4 -0.00040 0.00011 0.00134
O5 -0.00077 0.00042 0.00016
O6 -0.00067 -0.04872 -0.00340
O7 0.00013 -0.00029 0.00091
O8 -0.00025 -0.00006 -0.00020
O9 0.00013 -0.00019 -0.00112
O10 0.00000 -0.00042 -0.00101
O11 -0.00017 0.00013 -0.00008
O12 0.00072 -0.00012 -0.00035
O13 -0.00274 0.00569 0.00022
O14 -0.00018 0.00774 -0.00263
O15 -0.00623 -0.03166 -0.02847
O16 0.00061 0.00127 0.00229
O17 -0.00042 -0.00062 -0.00045
O18 -0.05876 0.18896 -0.00450
O19 0.00020 -0.00026 -0.00104
O20 -0.00006 -0.00017 -0.00005
O21 -0.00078 -0.00132 -0.00233
O22 0.00015 0.00103 0.00099
O23 0.00018 -0.00008 0.00009
O24 0.00011 0.00015 0.00040
Cl1 0.00022 -0.00017 -0.00013
Cl2 -0.00014 0.00078 -0.00188
Cl3 0.00220 -0.00095 0.00652
Cl4 -0.00001 0.00013 0.00066
Cl5 0.00072 -0.00111 -0.00075
Cl6 -0.00082 -0.00063 0.00561
Rb1 -0.00031 0.00137 0.00042
Rb2 0.00150 0.00065 0.00413
Rb3 0.00022 0.00028 -0.00025
Rb4 -0.00009 -0.00286 0.00047
Rb5 -0.00067 -0.00105 0.00162
Rb6 0.00017 -0.00010 -0.00052
Er1 -0.00278 -0.02527 0.01335
Er2 -0.01100 0.02984 -0.00123
Er3 0.04618 -0.05509 -0.00918
Er4 0.00150 -0.03788 -0.00148

O18 moved by -0.00115 -0.00083 0.01493; energy -73491.853362
O1 0.00057 -0.00045 -0.00817
O2 0.00008 -0.00386 -0.00544
O3 0.02118 -0.02486 0.01309
O4 -0.00049 0.00015 0.00171
O5 -0.00080 0.00041 0.00014
O6 0.00282 0.00012 -0.01795
O7 0.00017 -0.00026 0.00088
O8 -0.00037 0.00004 -0.00069
O9 0.00012 -0.00020 -0.00147
O10 0.00002 -0.00046 -0.00100
O11 -0.00009 0.00006 0.00033
O12 0.00070 -0.00006 -0.00033
O13 0.00088 0.00268 -0.00596
O14 -0.00690 -0.00074 -0.00304
O15 -0.00188 0.02623 -0.00107
O16 0.00063 0.00132 0.00245
O17 -0.00036 -0.00059 -0.00025
O18 -0.00701 0.00961 -0.13680
O19 0.00013 -0.00019 -0.00053
O20 0.00007 -0.00030 0.00017
O21 -0.00072 -0.00137 -0.00251
O22 0.00020 0.00096 0.00039
O23 0.00007 0.00002 -0.00012
O24 0.00009 0.00010 0.00023
Cl1 0.00034 -0.00011 0.00214
Cl2 -0.00038 0.00037 0.00253
Cl3 0.00529 -0.00493 0.00462
Cl4 -0.00002 0.00012 0.00278
Cl5 -0.00047 0.00128 -0.00459
Cl6 -0.00052 -0.00033 0.00256
Rb1 -0.00060 0.00057 -0.00180
Rb2 -0.00146 -0.00386 -0.00075
Rb3 0.00030 0.00032 -0.00197
Rb4 0.00074 -0.00012 0.00576
Rb5 0.00063 -0.00067 -0.00149
Rb6 0.00020 -0.00008 -0.00233
Er1 -0.00778 -0.01620 0.04765
Er2 -0.00354 0.00171 0.02575
Er3 -0.01423 0.01223 0.03513
Er4 0.01235 0.00132 0.05006

O18 moved by 0.00115 0.00083 -0.01493; energy -73491.853371
O1 0.00016 0.00144 0.00789
O2 0.00023 0.00385 0.00545
O3 -0.02062 0.02482 -0.01367
O4 -0.00028 0.00007 0.00084
O5 -0.00073 0.00044 0.00018
O6 -0.00340 -0.00010 0.01804
O7 0.00027 -0.00026 0.00212
O8 -0.00016 -0.00020 0.00032
O9 0.00013 -0.00019 -0.00066
O10 -0.00014 -0.00042 -0.00205
O11 -0.00017 0.00025 -0.00046
O12 0.00075 -0.00021 -0.00039
O13 -0.00056 -0.00206 0.00560
O14 0.00634 -0.00028 0.00330
O15 0.00163 -0.02619 0.00077
O16 0.00059 0.00120 0.00206
O17 -0.00050 -0.00067 -0.00071
O18 0.00491 -0.00835 0.13503
O19 0.00024 -0.00029 -0.00112
O20 0.00030 -0.00050 0.00054
O21 -0.00086 -0.00124 -0.00207
O22 0.00013 0.00102 0.00107
O23 -0.00028 0.00024 -0.00051
O24 0.00015 0.00023 0.00061
Cl1 0.00010 0.00011 -0.00236
Cl2 0.00009 -0.00018 -0.00280
Cl3 -0.00533 0.00516 -0.00423
Cl4 -0.00008 -0.00014 -0.00272
Cl5 0.00047 -0.00136 0.00488
Cl6 0.00047 0.00020 -0.00244
Rb1 0.00049 -0.00023 0.00202
Rb2 0.00153 0.00391 0.00071
Rb3 0.00009 -0.00008 0.00165
Rb4 -0.00051 0.00012 -0.00605
Rb5 -0.00079 -0.00003 0.00190
Rb6 0.00008 0.00023 0.00272
Er1 0.00759 0.01457 -0.04637
Er2 0.00284 -0.00142 -0.02618
Er3 0.01575 -0.01250 -0.03548
Er4 -0.01097 -0.00097 -0.04733

O19 moved by 0.01500 -0.00004 0.00019; energy -73491.854342
O1 0.00032 0.00054 -0.00015
O2 0.00016 0.00003 0.00000
O3 0.00000 0.00022 -0.00042
O4 -0.00041 0.00009 0.00135
O5 -0.00064 0.00028 0.00043
O6 -0.00028 -0.00002 -0.00004
O7 -0.00020 -0.00030 0.00171
O8 0.00122 -0.00097 -0.00054
O9 0.00012 -0.00022 -0.00107
O10 0.00042 -0.00024 -0.00183
O11 -0.00080 0.00069 -0.00159
O12 0.00089 -0.00021 -0.00022
O13 0.00014 0.00028 -0.00017
O14 -0.00022 -0.00052 0.00012
O15 -0.00015 -0.00008 -0.00014
O16 0.00163 0.00118 0.00181
O17 -0.00033 -0.00050 -0.00030
O18 -0.00009 -0.00011 -0.00008
O19 -0.00542 0.00039 -0.01254
O20 0.00034 -0.00036 0.00030
O21 -0.00102 -0.00143 -0.00244
O22 0.00396 0.00082 0.01454
O23 -0.00049 0.00007 -0.00039
O24 0.00014 0.00023 0.00056
Cl1 0.00021 -0.00001 -0.00016
Cl2 -0.00020 0.00011 -0.00029
Cl3 0.00002 0.00007 0.00016
Cl4 -0.00004 0.00000 -0.00001
Cl5 0.00000 -0.00004 0.00007
Cl6 -0.00001 -0.00008 0.00010
Rb1 -0.00006 0.00017 0.00017
Rb2 0.00005 0.00003 0.00009
Rb3 0.00019 0.00012 -0.00012
Rb4 -0.00003 -0.00008 0.00012
Rb5 -0.00005 -0.00034 0.00009
Rb6 0.00016 0.00007 0.00024
Er1 0.00043 0.00015 0.00006
Er2 -0.00041 0.00015 -0.00015
Er3 0.00067 -0.00004 0.00010
Er4 -0.00029 -0.00014 0.00070

O19 moved by -0.01500 0.00004 -0.00019; energy -73491.854339
O1 0.00030 0.00052 -0.00009
O2 0.00014 0.00001 0.00004
O3 0.00005 0.00027 -0.00031
O4 -0.00037 0.00014 0.00121
O5 -0.00087 0.00056 -0.00011
O6 -0.00025 -0.00005 0.00008
O7 0.00065 -0.00023 0.00145
O8 -0.00159 0.00071 0.00030
O9 0.00014 -0.00017 -0.00106
O10 -0.00056 -0.00065 -0.00137
O11 0.00059 -0.00038 0.00121
O12 0.00054 -0.00006 -0.00048
O13 0.00013 0.00029 -0.00014
O14 -0.00025 -0.00050 0.00017
O15 -0.00008 -0.00013 0.00007
O16 -0.00044 0.00135 0.00275
O17 -0.00052 -0.00076 -0.00065
O18 -0.00006 -0.00008 0.00003
O19 0.00546 -0.00119 -0.00273
O20 0.00007 -0.00045 0.00044
O21 -0.00058 -0.00118 -0.00214
O22 -0.00355 0.00156 0.00054
O23 0.00024 0.00022 -0.00030
O24 0.00010 0.00010 0.00027
Cl1 0.00023 0.00001 -0.00007
Cl2 -0.00007 0.00006 0.00007
Cl3 0.00002 0.00008 0.00027
Cl4 -0.00006 -0.00001 0.00008
Cl5 0.00000 -0.00004 0.00017
Cl6 -0.00005 -0.00004 0.00007
Rb1 -0.00005 0.00017 0.00004
Rb2 0.00004 0.00004 0.00000
Rb3 0.00020 0.00012 -0.00020
Rb4 -0.00003 -0.00008 0.00003
Rb5 -0.00012 -0.00035 0.00031
Rb6 0.00012 0.00008 0.00015
Er1 0.00039 0.00014 0.00004
Er2 -0.00036 0.00020 -0.00033
Er3 0.00063 -0.00006 -0.00009
Er4 -0.00028 -0.00023 0.00033

O19 moved by -0.00239 0.01481 0.00013; energy -73491.854321
O1 0.00030 0.00051 -0.00009
O2 0.00014 0.00001 0.00004
O3 0.00005 0.00029 -0.00036
O4 -0.00044 0.00010 0.00138
O5 -0.00071 0.00050 -0.00011
O6 -0.00024 -0.00006 0.00009
O7 0.00003 0.00122 0.00227
O8 -0.00080 -0.00034 0.00039
O9 0.00012 -0.00022 -0.00109
O10 0.00013 -0.00096 -0.00080
O11 0.00043 0.00046 0.00008
O12 0.00042 0.00005 -0.00066
O13 0.00013 0.00029 -0.00014
O14 -0.00025 -0.00050 0.00016
O15 -0.00008 -0.00014 0.00009
O16 0.00010 0.00130 0.00256
O17 -0.00032 -0.00041 -0.00020
O18 -0.00005 -0.00006 0.00004
O19 0.00235 -0.00728 -0.04964
O20 0.00036 -0.00027 0.00033
O21 -0.00067 -0.00128 -0.00236
O22 -0.00178 0.00631 0.04693
O23 -0.00019 0.00011 -0.00037
O24 0.00020 0.00024 0.00058
Cl1 0.00022 0.00001 -0.00006
Cl2 0.00000 0.00006 0.00011
Cl3 0.00002 0.00008 0.00028
Cl4 -0.00005 -0.00002 0.00009
Cl5 0.00000 -0.00004 0.00019
Cl6 -0.00008 -0.00001 0.00011
Rb1 -0.00008 0.00017 0.00024
Rb2 0.00004 0.00004 -0.00002
Rb3 0.00019 0.00011 -0.00022
Rb4 -0.00002 -0.00008 0.00001
Rb5 -0.00007 -0.00031 0.00012
Rb6 0.00014 0.00008 0.00013
Er1 0.00038 0.00014 0.00007
Er2 -0.00034 0.00023 -0.00034
Er3 0.00059 -0.00008 -0.00011
Er4 -0.00024 -0.00026 0.00033

O19 moved by 0.00239 -0.01481 -0.00013; energy -73491.854336
O1 0.00033 0.00054 -0.00016
O2 0.00016 0.00003 0.00000
O3 0.00001 0.00020 -0.00039
O4 -0.00033 0.00012 0.00118
O5 -0.00080 0.00034 0.00044
O6 -0.00029 0.00000 -0.00005
O7 0.00044 -0.00190 0.00087
O8 0.00031 0.00017 -0.00062
O9 0.00013 -0.00017 -0.00104
O10 -0.00028 0.00001 -0.00250
O11 -0.00068 -0.00015 -0.00038
O12 0.00102 -0.00032 -0.00005
O13 0.00014 0.00028 -0.00017
O14 -0.00022 -0.00052 0.00012
O15 -0.00015 -0.00008 -0.00018
O16 0.00113 0.00122 0.00197
O17 -0.00053 -0.00084 -0.00075
O18 -0.00010 -0.00014 -0.00007
O19 -0.00188 0.00571 0.03460
O20 0.00005 -0.00055 0.00042
O21 -0.00092 -0.00133 -0.00223
O22 0.00183 -0.00304 -0.03204
O23 -0.00006 0.00019 -0.00031
O24 0.00004 0.00009 0.00025
Cl1 0.00022 -0.00001 -0.00017
Cl2 -0.00027 0.00011 -0.00033
Cl3 0.00002 0.00007 0.00014
Cl4 -0.00005 0.00000 -0.00002
Cl5 0.00001 -0.00004 0.00005
Cl6 0.00002 -0.00011 0.00006
Rb1 -0.00003 0.00016 -0.00003
Rb2 0.00005 0.00003 0.00011
Rb3 0.00020 0.00013 -0.00010
Rb4 -0.00003 -0.00008 0.00013
Rb5 -0.00010 -0.00038 0.00029
Rb6 0.00014 0.00006 0.00025
Er1 0.00045 0.00015 0.00006
Er2 -0.00044 0.00011 -0.00014
Er3 0.00071 -0.00002 0.00013
Er4 -0.00033 -0.00011 0.00073

O19 moved by -0.00115 -0.00083 0.01493; energy -73491.846431
O1 0.00027 0.00044 0.00004
O2 0.00009 0.00003 0.00003
O3 -0.00021 0.00038 -0.00090
O4 -0.00035 0.00025 0.00142
O5 -0.00086 0.00043 0.00024
O6 -0.00001 -0.00034 0.00065
O7 0.00163 -0.00010 0.01188
O8 -0.00028 -0.00180 0.01136
O9 0.00012 -0.00022 -0.00127
O10 -0.00138 -0.00148 -0.01121
O11 0.00059 0.00178 -0.01054
O12 0.00124 -0.00078 0.00181
O13 0.00015 0.00030 -0.00010
O14 -0.00029 -0.00045 -0.00004
O15 -0.00007 -0.00021 0.00043
O16 0.00037 0.00176 0.00341
O17 -0.00024 -0.00034 -0.00050
O18 -0.00002 0.00017 0.00034
O19 0.01000 -0.02856 -1.04703
O20 0.00144 -0.00092 0.00153
O21 -0.00097 -0.00171 -0.00310
O22 -0.01187 0.03038 1.03884
O23 -0.00132 0.00076 -0.00156
O24 0.00015 0.00020 0.00083
Cl1 0.00023 0.00002 0.00043
Cl2 0.00115 -0.00069 -0.00006
Cl3 0.00003 0.00008 0.00087
Cl4 -0.00006 -0.00003 0.00054
Cl5 -0.00004 -0.00007 0.00070
Cl6 -0.00046 0.00070 0.00009
Rb1 -0.00003 0.00008 0.00192
Rb2 -0.00001 0.00006 -0.00054
Rb3 0.00019 0.00012 -0.00074
Rb4 0.00002 -0.00008 -0.00045
Rb5 0.00001 -0.00007 0.00184
Rb6 0.00015 0.00008 -0.00034
Er1 0.00003 0.00023 0.00050
Er2 0.00033 0.00085 -0.00089
Er3 -0.00028 -0.00035 -0.00095
Er4 0.00053 -0.00093 0.00058

O19 moved by 0.00115 0.00083 -0.01493; energy -73491.845895
O1 0.00034 0.00059 -0.00027
O2 0.00020 0.00001 -0.00001
O3 0.00025 0.00013 -0.00003
O4 -0.00043 -0.00002 0.00116
O5 -0.00070 0.00042 0.00012
O6 -0.00044 0.00020 -0.00047
O7 -0.00120 -0.00025 -0.00900
O8 -0.00045 0.00170 -0.01196
O9 0.00013 -0.00017 -0.00089
O10 0.00124 0.00074 0.00828
O11 -0.00099 -0.00144 0.01065
O12 0.00027 0.00048 -0.00245
O13 0.00013 0.00028 -0.00020
O14 -0.00020 -0.00055 0.00024
O15 -0.00016 -0.00001 -0.00054
O16 0.00085 0.00077 0.00111
O17 -0.00060 -0.00090 -0.00044
O18 -0.00011 -0.00031 -0.00029
O19 -0.00861 0.03336 1.15833
O20 -0.00106 0.00007 -0.00081
O21 -0.00061 -0.00091 -0.00151
O22 0.01145 -0.03398 -1.15069
O23 0.00106 -0.00048 0.00091
O24 0.00009 0.00013 0.00000
Cl1 0.00021 -0.00002 -0.00052
Cl2 -0.00142 0.00087 -0.00033
Cl3 0.00002 0.00007 -0.00029
Cl4 -0.00004 0.00001 -0.00035
Cl5 0.00003 -0.00002 -0.00033
Cl6 0.00043 -0.00081 -0.00018
Rb1 -0.00003 0.00029 -0.00144
Rb2 0.00008 0.00002 0.00049
Rb3 0.00020 0.00012 0.00029
Rb4 -0.00006 -0.00009 0.00047
Rb5 -0.00023 -0.00067 -0.00118
Rb6 0.00013 0.00006 0.00059
Er1 0.00065 0.00002 -0.00010
Er2 -0.00091 -0.00036 0.00029
Er3 0.00132 0.00020 0.00076
Er4 -0.00089 0.00042 0.00066

O20 moved by 0.01500 -0.00004 0.00019; energy -73491.851012
O1 0.00031 0.00053 -0.00004
O2 0.00016 -0.00004 0.00011
O3 -0.00007 0.00031 0.00001
O4 -0.00037 0.00016 0.00150
O5 -0.00076 0.00043 0.00018
O6 -0.00035 0.00001 -0.00004
O7 0.00084 -0.00094 0.00083
O8 -0.00039 0.00023 0.00003
O9 0.00017 -0.00014 -0.00115
O10 0.00153 -0.00040 -0.00100
O11 -0.00003 -0.00048 -0.00031
O12 0.00074 -0.00015 -0.00035
O13 0.00010 0.00032 -0.00007
O14 -0.00024 -0.00047 0.00037
O15 -0.00014 -0.00022 0.00033
O16 0.00067 0.00105 0.00247
O17 -0.00078 -0.00067 -0.00132
O18 -0.00018 0.00009 -0.00009
O19 0.00030 -0.00008 0.00041
O20 -0.44483 0.30426 -0.48828
O21 -0.00078 -0.00127 -0.00230
O22 0.00023 0.00107 -0.00055
O23 0.44202 -0.30523 0.48813
O24 0.00023 0.00023 0.00142
Cl1 0.00020 0.00005 -0.00023
Cl2 0.00017 -0.00020 0.00059
Cl3 0.00000 0.00009 0.00006
Cl4 -0.00005 -0.00004 -0.00006
Cl5 0.00002 -0.00004 0.00002
Cl6 -0.00020 0.00009 0.00044
Rb1 0.00033 0.00077 -0.00127
Rb2 0.00007 0.00005 0.00017
Rb3 0.00019 0.00009 -0.00004
Rb4 -0.00006 -0.00010 0.00017
Rb5 0.00020 0.00047 0.00088
Rb6 0.00012 0.00012 0.00030
Er1 0.00108 0.00032 -0.00051
Er2 -0.00076 0.00023 -0.00010
Er3 0.00113 -0.00006 -0.00002
Er4 -0.00088 -0.00049 -0.00055

O20 moved by -0.01500 0.00004 -0.00019; energy -73491.851061
O1 0.00031 0.00050 -0.00022
O2 0.00014 0.00009 -0.00012
O3 0.00012 0.00019 -0.00109
O4 -0.00041 0.00006 0.00107
O5 -0.00076 0.00042 0.00014
O6 -0.00014 -0.00007 0.00021
O7 -0.00047 0.00043 0.00234
O8 -0.00012 -0.00044 -0.00029
O9 0.00008 -0.00024 -0.00098
O10 -0.00173 -0.00045 -0.00217
O11 -0.00025 0.00083 0.00008
O12 0.00071 -0.00011 -0.00036
O13 0.00017 0.00024 -0.00026
O14 -0.00025 -0.00054 -0.00020
O15 -0.00010 0.00002 -0.00072
O16 0.00054 0.00145 0.00202
O17 -0.00009 -0.00058 0.00035
O18 0.00012 -0.00034 0.00020
O19 0.00007 -0.00041 -0.00222
O20 0.43198 -0.28420 0.45593
O21 -0.00080 -0.00132 -0.00227
O22 0.00010 0.00092 0.00220
O23 -0.42894 0.28466 -0.45579
O24 0.00002 0.00010 -0.00058
Cl1 0.00025 -0.00004 0.00017
Cl2 -0.00040 0.00035 -0.00119
Cl3 0.00006 0.00006 0.00056
Cl4 -0.00005 0.00001 0.00029
Cl5 -0.00004 -0.00005 0.00037
Cl6 0.00018 -0.00020 -0.00061
Rb1 -0.00051 -0.00053 0.00188
Rb2 0.00000 0.00003 -0.00027
Rb3 0.00020 0.00015 -0.00045
Rb4 0.00004 -0.00006 -0.00019
Rb5 -0.00033 -0.00112 -0.00012
Rb6 0.00016 0.00003 -0.00008
Er1 -0.00064 -0.00018 0.00105
Er2 0.00024 0.00014 -0.00053
Er3 -0.00017 0.00002 -0.00014
Er4 0.00065 0.00019 0.00213

O20 moved by -0.00239 0.01481 0.00013; energy -73491.852190
O1 0.00031 0.00049 -0.00022
O2 0.00016 0.00006 -0.00008
O3 0.00001 0.00030 -0.00110
O4 -0.00038 0.00011 0.00109
O5 -0.00077 0.00042 0.00015
O6 -0.00016 -0.00006 0.00016
O7 -0.00020 -0.00013 0.00174
O8 -0.00045 0.00009 0.00062
O9 0.00006 -0.00025 -0.00107
O10 -0.00064 -0.00034 -0.00154
O11 -0.00031 0.00285 -0.00058
O12 0.00072 -0.00013 -0.00037
O13 0.00018 0.00027 -0.00022
O14 -0.00023 -0.00048 -0.00008
O15 -0.00016 -0.00008 -0.00056
O16 0.00051 0.00134 0.00206
O17 -0.00032 -0.00053 0.00023
O18 0.00011 -0.00036 0.00016
O19 0.00022 -0.00012 -0.00156
O20 0.34362 -0.24234 0.36975
O21 -0.00085 -0.00129 -0.00239
O22 0.00019 0.00101 0.00139
O23 -0.34287 0.23856 -0.37060
O24 0.00011 0.00011 -0.00021
Cl1 0.00023 -0.00003 0.00010
Cl2 -0.00032 0.00028 -0.00104
Cl3 0.00005 0.00006 0.00048
Cl4 -0.00004 0.00000 0.00023
Cl5 -0.00002 -0.00005 0.00031
Cl6 0.00016 -0.00013 -0.00053
Rb1 0.00019 0.00036 0.00071
Rb2 0.00001 0.00003 -0.00019
Rb3 0.00019 0.00014 -0.00038
Rb4 0.00003 -0.00006 -0.00013
Rb5 0.00034 -0.00032 0.00165
Rb6 0.00017 0.00004 -0.00002
Er1 -0.00048 -0.00021 0.00087
Er2 0.00010 0.00006 -0.00043
Er3 0.00003 0.00007 -0.00012
Er4 0.00045 0.00023 0.00184

O20 moved by 0.00239 -0.01481 -0.00013; energy -73491.852212
O1 0.00031 0.00055 -0.00004
O2 0.00014 -0.00001 0.00009
O3 0.00005 0.00019 0.00016
O4 -0.00040 0.00012 0.00147
O5 -0.00076 0.00042 0.00017
O6 -0.00034 0.00001 -0.00003
O7 0.00066 -0.00039 0.00140
O8 -0.00007 -0.00022 -0.00095
O9 0.00019 -0.00014 -0.00105
O10 0.00048 -0.00054 -0.00165
O11 0.00002 -0.00244 0.00046
O12 0.00072 -0.00014 -0.00035
O13 0.00009 0.00029 -0.00010
O14 -0.00025 -0.00053 0.00028
O15 -0.00006 -0.00012 0.00027
O16 0.00071 0.00117 0.00244
O17 -0.00054 -0.00073 -0.00120
O18 -0.00019 0.00009 -0.00009
O19 0.00015 -0.00036 -0.00019
O20 -0.35794 0.23905 -0.38745
O21 -0.00074 -0.00131 -0.00219
O22 0.00014 0.00095 0.00019
O23 0.35734 -0.23587 0.38831
O24 0.00014 0.00022 0.00104
Cl1 0.00022 0.00003 -0.00022
Cl2 0.00006 -0.00012 0.00057
Cl3 0.00000 0.00009 0.00007
Cl4 -0.00006 -0.00002 -0.00006
Cl5 0.00002 -0.00004 0.00002
Cl6 -0.00019 0.00002 0.00047
Rb1 -0.00034 -0.00008 -0.00029
Rb2 0.00006 0.00005 0.00016
Rb3 0.00020 0.00010 -0.00005
Rb4 -0.00006 -0.00010 0.00016
Rb5 -0.00049 -0.00034 -0.00096
Rb6 0.00012 0.00010 0.00030
Er1 0.00103 0.00038 -0.00049
Er2 -0.00071 0.00026 -0.00018
Er3 0.00106 -0.00011 0.00004
Er4 -0.00080 -0.00049 -0.00044

O20 moved by -0.00115 -0.00083 0.01493; energy -73491.850812
O1 0.00032 0.00053 -0.00004
O2 0.00016 -0.00004 0.00013
O3 0.00006 0.00021 0.00018
O4 -0.00040 0.00019 0.00152
O5 -0.00076 0.00041 0.00016
O6 -0.00037 0.00001 -0.00005
O7 0.00051 -0.00020 0.00216
O8 -0.00041 -0.00034 0.00014
O9 0.00012 -0.00019 -0.00127
O10 -0.00085 -0.00007 -0.00174
O11 -0.00008 0.00064 -0.00004
O12 0.00074 -0.00015 -0.00037
O13 0.00011 0.00035 -0.00007
O14 -0.00023 -0.00046 0.00046
O15 -0.00016 -0.00021 0.00040
O16 0.00082 0.00081 0.00256
O17 -0.00008 -0.00044 -0.00135
O18 -0.00023 0.00020 -0.00013
O19 0.00009 -0.00032 0.00018
O20 -0.46262 0.31073 -0.49957
O21 -0.00071 -0.00119 -0.00219
O22 0.00011 0.00092 -0.00014
O23 0.46399 -0.31309 0.49403
O24 -0.00007 0.00007 0.00094
Cl1 0.00021 0.00004 -0.00025
Cl2 -0.00099 0.00056 0.00194
Cl3 0.00000 0.00009 0.00004
Cl4 -0.00007 -0.00003 -0.00007
Cl5 0.00003 -0.00003 0.00000
Cl6 -0.00025 0.00009 0.00038
Rb1 -0.00056 -0.00024 0.00027
Rb2 0.00007 0.00005 0.00019
Rb3 0.00020 0.00010 0.00000
Rb4 -0.00007 -0.00010 0.00019
Rb5 0.00069 0.00095 0.00263
Rb6 0.00010 0.00011 0.00030
Er1 0.00126 0.00037 -0.00058
Er2 -0.00084 0.00030 -0.00010
Er3 0.00119 -0.00007 -0.00007
Er4 -0.00104 -0.00061 -0.00069

O20 moved by 0.00115 0.00083 -0.01493; energy -73491.850868
O1 0.00031 0.00050 -0.00023
O2 0.00015 0.00009 -0.00014
O3 0.00003 0.00028 -0.00129
O4 -0.00038 0.00003 0.00106
O5 -0.00077 0.00043 0.00016
O6 -0.00011 -0.00006 0.00026
O7 0.00003 -0.00032 0.00115
O8 -0.00010 0.00007 -0.00033
O9 0.00012 -0.00020 -0.00088
O10 0.00060 -0.00079 -0.00160
O11 -0.00020 -0.00021 -0.00026
O12 0.00070 -0.00011 -0.00035
O13 0.00017 0.00021 -0.00026
O14 -0.00025 -0.00054 -0.00032
O15 -0.00008 0.00003 -0.00086
O16 0.00040 0.00170 0.00194
O17 -0.00075 -0.00081 0.00035
O18 0.00022 -0.00051 0.00029
O19 0.00029 -0.00015 -0.00206
O20 0.42868 -0.29015 0.48231
O21 -0.00087 -0.00140 -0.00239
O22 0.00022 0.00106 0.00186
O23 -0.42981 0.29199 -0.47654
O24 0.00031 0.00025 -0.00011
Cl1 0.00023 -0.00003 0.00022
Cl2 0.00069 -0.00039 -0.00267
Cl3 0.00007 0.00006 0.00063
Cl4 -0.00004 0.00000 0.00034
Cl5 -0.00004 -0.00006 0.00043
Cl6 0.00024 -0.00018 -0.00066
Rb1 0.00039 0.00054 0.00036
Rb2 -0.00001 0.00003 -0.00033
Rb3 0.00019 0.00014 -0.00053
Rb4 0.00005 -0.00006 -0.00024
Rb5 -0.00094 -0.00167 -0.00194
Rb6 0.00018 0.00003 -0.00012
Er1 -0.00097 -0.00027 0.00120
Er2 0.00040 0.00003 -0.00059
Er3 -0.00030 0.00005 -0.00011
Er4 0.00089 0.00041 0.00238

O21 moved by 0.01500 -0.00004 0.00019; energy -73491.853642
O1 0.00031 0.00053 -0.00009
O2 0.00015 0.00002 0.00004
O3 0.00003 0.00025 -0.00031
O4 -0.00019 -0.00016 0.00111
O5 -0.00098 0.00052 0.00036
O6 -0.00026 -0.00002 0.00008
O7 0.00021 -0.00026 0.00145
O8 -0.00026 -0.00003 -0.00011
O9 0.00020 -0.00067 -0.00073
O10 -0.00006 -0.00049 -0.00142
O11 -0.00011 0.00027 0.00011
O12 0.00133 -0.00064 -0.00067
O13 0.00013 0.00028 -0.00014
O14 -0.00024 -0.00052 0.00018
O15 -0.00010 -0.00012 0.00002
O16 0.09315 0.15034 0.26919
O17 0.00058 -0.00020 0.00173
O18 -0.00006 -0.00011 0.00004
O19 -0.00004 -0.00015 -0.00103
O20 0.00021 -0.00047 0.00045
O21 -0.09615 -0.14954 -0.27123
O22 0.00021 0.00096 0.00105
O23 -0.00007 0.00014 -0.00028
O24 0.00016 0.00021 -0.00118
Cl1 0.00013 -0.00005 -0.00004
Cl2 -0.00015 0.00007 -0.00005
Cl3 0.00003 0.00009 0.00035
Cl4 0.00042 0.00049 -0.00052
Cl5 0.00000 -0.00004 0.00017
Cl6 -0.00002 -0.00005 0.00013
Rb1 -0.00004 0.00014 0.00006
Rb2 0.00004 0.00004 0.00001
Rb3 0.00013 0.00021 -0.00019
Rb4 -0.00002 -0.00008 0.00002
Rb5 -0.00008 -0.00033 0.00016
Rb6 0.00100 -0.00079 0.00133
Er1 0.00042 0.00015 -0.00004
Er2 -0.00038 0.00017 -0.00033
Er3 0.00064 -0.00005 -0.00011
Er4 -0.00029 -0.00018 0.00043

O21 moved by -0.01500 0.00004 -0.00019; energy -73491.853708
O1 0.00032 0.00053 -0.00016
O2 0.00016 0.00002 0.00000
O3 0.00003 0.00023 -0.00043
O4 -0.00059 0.00041 0.00147
O5 -0.00054 0.00033 -0.00004
O6 -0.00026 -0.00004 -0.00006
O7 0.00024 -0.00026 0.00157
O8 -0.00028 -0.00014 -0.00026
O9 0.00006 0.00027 -0.00142
O10 -0.00007 -0.00038 -0.00167
O11 -0.00016 0.00004 -0.00025
O12 0.00015 0.00034 -0.00004
O13 0.00014 0.00029 -0.00018
O14 -0.00023 -0.00051 0.00011
O15 -0.00013 -0.00010 -0.00011
O16 -0.08371 -0.14712 -0.26334
O17 -0.00149 -0.00104 -0.00268
O18 -0.00009 -0.00009 -0.00009
O19 0.00040 -0.00033 -0.00062
O20 0.00018 -0.00035 0.00029
O21 0.08631 0.14629 0.26530
O22 0.00013 0.00101 0.00043
O23 -0.00016 0.00014 -0.00038
O24 0.00011 0.00012 0.00196
Cl1 0.00030 0.00001 -0.00023
Cl2 -0.00015 0.00011 -0.00017
Cl3 0.00002 0.00006 0.00006
Cl4 -0.00053 -0.00052 0.00062
Cl5 0.00001 -0.00004 0.00005
Cl6 -0.00003 -0.00008 0.00002
Rb1 -0.00006 0.00019 0.00013
Rb2 0.00006 0.00003 0.00009
Rb3 0.00026 0.00003 -0.00014
Rb4 -0.00004 -0.00009 0.00012
Rb5 -0.00009 -0.00036 0.00023
Rb6 -0.00070 0.00090 -0.00090
Er1 0.00040 0.00014 0.00015
Er2 -0.00040 0.00016 -0.00013
Er3 0.00067 -0.00005 0.00014
Er4 -0.00029 -0.00018 0.00062

O21 moved by -0.00239 0.01481 0.00013; energy -73491.852777
O1 0.00032 0.00053 -0.00017
O2 0.00016 0.00002 0.00000
O3 0.00003 0.00023 -0.00045
O4 -0.00147 0.00275 0.00186
O5 -0.00117 0.00050 0.00011
O6 -0.00027 -0.00005 -0.00007
O7 0.00021 -0.00026 0.00149
O8 -0.00022 -0.00002 -0.00008
O9 0.00017 -0.00036 -0.00208
O10 -0.00010 -0.00049 -0.00142
O11 -0.00005 0.00020 0.00010
O12 0.00113 -0.00005 -0.00015
O13 0.00014 0.00029 -0.00018
O14 -0.00023 -0.00051 0.00010
O15 -0.00013 -0.00010 -0.00011
O16 0.12856 0.22972 0.39769
O17 -0.00098 -0.00059 0.00163
O18 -0.00009 -0.00008 -0.00011
O19 0.00009 -0.00024 -0.00120
O20 0.00022 -0.00038 0.00046
O21 -0.12720 -0.23333 -0.39610
O22 0.00021 0.00100 0.00109
O23 -0.00007 0.00007 -0.00027
O24 -0.00008 0.00035 -0.00203
Cl1 0.00043 0.00014 0.00044
Cl2 -0.00016 0.00007 -0.00017
Cl3 0.00003 0.00005 0.00006
Cl4 0.00036 0.00047 -0.00031
Cl5 0.00001 -0.00003 0.00008
Cl6 -0.00001 -0.00005 0.00001
Rb1 -0.00003 0.00014 0.00016
Rb2 0.00005 0.00002 0.00010
Rb3 0.00018 0.00015 -0.00052
Rb4 -0.00003 -0.00007 0.00015
Rb5 -0.00010 -0.00034 0.00026
Rb6 -0.00034 0.00014 -0.00120
Er1 0.00040 0.00014 0.00018
Er2 -0.00040 0.00018 -0.00013
Er3 0.00067 -0.00005 0.00016
Er4 -0.00028 -0.00019 0.00064

O21 moved by 0.00239 -0.01481 -0.00013; energy -73491.852841
O1 0.00031 0.00053 -0.00008
O2 0.00015 0.00002 0.00004
O3 0.00003 0.00025 -0.00030
O4 0.00065 -0.00243 0.00063
O5 -0.00034 0.00036 0.00021
O6 -0.00026 0.00000 0.00011
O7 0.00024 -0.00026 0.00154
O8 -0.00031 -0.00014 -0.00028
O9 0.00005 0.00000 -0.00002
O10 -0.00003 -0.00038 -0.00166
O11 -0.00021 0.00010 -0.00025
O12 0.00034 -0.00025 -0.00058
O13 0.00013 0.00028 -0.00013
O14 -0.00024 -0.00052 0.00018
O15 -0.00010 -0.00011 0.00001
O16 -0.13323 -0.22246 -0.40550
O17 0.00013 -0.00067 -0.00255
O18 -0.00007 -0.00012 0.00007
O19 0.00027 -0.00023 -0.00044
O20 0.00016 -0.00043 0.00027
O21 0.13160 0.22589 0.40386
O22 0.00012 0.00098 0.00039
O23 -0.00015 0.00020 -0.00038
O24 0.00030 -0.00002 0.00282
Cl1 0.00000 -0.00016 -0.00070
Cl2 -0.00013 0.00011 -0.00005
Cl3 0.00001 0.00010 0.00036
Cl4 -0.00047 -0.00048 0.00040
Cl5 0.00000 -0.00005 0.00015
Cl6 -0.00004 -0.00008 0.00014
Rb1 -0.00008 0.00019 0.00004
Rb2 0.00005 0.00006 -0.00001
Rb3 0.00021 0.00009 0.00020
Rb4 -0.00003 -0.00009 0.00000
Rb5 -0.00007 -0.00036 0.00014
Rb6 0.00061 0.00000 0.00156
Er1 0.00043 0.00014 -0.00005
Er2 -0.00039 0.00016 -0.00034
Er3 0.00064 -0.00004 -0.00013
Er4 -0.00030 -0.00017 0.00044

O21 moved by -0.00115 -0.00083 0.01493; energy -73491.849220
O1 0.00033 0.00053 -0.00026
O2 0.00016 0.00003 -0.00005
O3 0.00004 0.00021 -0.00064
O4 -0.00014 0.00007 0.00197
O5 -0.00123 0.00057 0.00029
O6 -0.00027 -0.00004 -0.00024
O7 0.00019 -0.00029 0.00161
O8 -0.00028 -0.00010 -0.00014
O9 -0.00004 -0.00033 -0.00141
O10 0.00001 -0.00029 -0.00167
O11 0.00009 0.00050 0.00015
O12 0.00160 -0.00040 -0.00043
O13 0.00014 0.00029 -0.00023
O14 -0.00022 -0.00051 0.00001
O15 -0.00014 -0.00007 -0.00029
O16 0.23042 0.39644 0.71848
O17 -0.00024 -0.00058 0.00386
O18 -0.00010 -0.00006 -0.00025
O19 0.00006 -0.00032 -0.00157
O20 0.00018 -0.00051 0.00045
O21 -0.23256 -0.39468 -0.72163
O22 0.00022 0.00103 0.00147
O23 0.00004 0.00016 -0.00017
O24 -0.00061 0.00000 -0.00389
Cl1 0.00021 -0.00027 -0.00007
Cl2 -0.00017 0.00003 -0.00030
Cl3 0.00004 0.00008 0.00008
Cl4 0.00005 0.00019 0.00067
Cl5 0.00001 -0.00002 -0.00008
Cl6 0.00000 -0.00002 -0.00012
Rb1 0.00000 0.00010 0.00029
Rb2 0.00004 0.00001 0.00026
Rb3 0.00014 0.00018 -0.00063
Rb4 -0.00001 -0.00006 0.00031
Rb5 -0.00010 -0.00032 0.00039
Rb6 0.00175 -0.00164 0.00195
Er1 0.00040 0.00014 0.00045
Er2 -0.00045 0.00018 0.00015
Er3 0.00069 -0.00006 0.00034
Er4 -0.00028 -0.00022 0.00089

O21 moved by 0.00115 0.00083 -0.01493; energy -73491.849065
O1 0.00030 0.00052 -0.00001
O2 0.00015 0.00001 0.00007
O3 0.00003 0.00027 -0.00017
O4 -0.00067 0.00020 0.00068
O5 -0.00023 0.00027 0.00002
O6 -0.00026 -0.00002 0.00025
O7 0.00025 -0.00023 0.00142
O8 -0.00024 -0.00006 -0.00021
O9 0.00031 -0.00010 -0.00081
O10 -0.00015 -0.00060 -0.00140
O11 -0.00035 -0.00019 -0.00029
O12 -0.00022 0.00016 -0.00028
O13 0.00013 0.00028 -0.00009
O14 -0.00025 -0.00051 0.00024
O15 -0.00009 -0.00013 0.00012
O16 -0.25379 -0.43457 -0.76264
O17 -0.00054 -0.00073 -0.00474
O18 -0.00006 -0.00014 0.00019
O19 0.00029 -0.00014 -0.00003
O20 0.00020 -0.00030 0.00028
O21 0.25534 0.43277 0.76562
O22 0.00011 0.00095 -0.00003
O23 -0.00026 0.00012 -0.00049
O24 0.00088 0.00034 0.00465
Cl1 0.00021 0.00023 -0.00016
Cl2 -0.00012 0.00015 0.00004
Cl3 0.00001 0.00006 0.00032
Cl4 -0.00009 -0.00017 -0.00066
Cl5 0.00000 -0.00006 0.00029
Cl6 -0.00006 -0.00011 0.00024
Rb1 -0.00011 0.00023 -0.00005
Rb2 0.00005 0.00005 -0.00014
Rb3 0.00026 0.00005 0.00024
Rb4 -0.00004 -0.00010 -0.00012
Rb5 -0.00006 -0.00038 0.00004
Rb6 -0.00137 0.00172 -0.00153
Er1 0.00044 0.00013 -0.00023
Er2 -0.00036 0.00015 -0.00055
Er3 0.00063 -0.00002 -0.00026
Er4 -0.00030 -0.00015 0.00027

O22 moved by 0.01500 -0.00004 0.00019; energy -73491.854337
O1 0.00030 0.00051 -0.00012
O2 0.00014 0.00001 0.00002
O3 0.00007 0.00025 -0.00032
O4 -0.00040 0.00009 0.00129
O5 -0.00091 0.00052 0.00013
O6 -0.00025 -0.00004 0.00005
O7 0.00076 -0.00015 0.00163
O8 0.00005 -0.00052 0.00115
O9 0.00012 -0.00019 -0.00106
O10 -0.00042 -0.00078 -0.00149
O11 0.00086 0.00006 0.00009
O12 0.00075 -0.00023 -0.00022
O13 0.00012 0.00029 -0.00015
O14 -0.00026 -0.00051 0.00013
O15 -0.00001 -0.00014 0.00003
O16 0.00047 0.00122 0.00225
O17 -0.00041 -0.00056 -0.00044
O18 -0.00005 -0.00009 0.00003
O19 0.00405 -0.00116 -0.00530
O20 0.00026 -0.00037 0.00032
O21 -0.00076 -0.00125 -0.00222
O22 -0.00630 0.00336 0.00252
O23 -0.00013 0.00016 -0.00023
O24 0.00012 0.00017 0.00042
Cl1 0.00023 0.00000 -0.00009
Cl2 0.00080 -0.00062 0.00136
Cl3 0.00002 0.00008 0.00024
Cl4 -0.00005 -0.00001 0.00005
Cl5 0.00000 -0.00004 0.00014
Cl6 0.00014 -0.00025 -0.00033
Rb1 -0.00005 0.00019 -0.00006
Rb2 0.00005 0.00004 0.00003
Rb3 0.00020 0.00012 -0.00018
Rb4 -0.00003 -0.00008 0.00005
Rb5 -0.00002 -0.00016 0.00005
Rb6 0.00014 0.00007 0.00018
Er1 0.00037 0.00011 0.00012
Er2 -0.00037 0.00017 -0.00030
Er3 0.00063 -0.00005 -0.00002
Er4 -0.00026 -0.00023 0.00035

O22 moved by -0.01500 0.00004 -0.00019; energy -73491.854332
O1 0.00033 0.00054 -0.00013
O2 0.00016 0.00003 0.00001
O3 -0.00001 0.00023 -0.00044
O4 -0.00038 0.00014 0.00128
O5 -0.00062 0.00033 0.00019
O6 -0.00028 -0.00001 0.00001
O7 -0.00030 -0.00040 0.00151
O8 -0.00048 0.00029 -0.00126
O9 0.00013 -0.00020 -0.00107
O10 0.00028 -0.00011 -0.00171
O11 -0.00099 0.00022 -0.00038
O12 0.00069 -0.00004 -0.00049
O13 0.00015 0.00028 -0.00016
O14 -0.00022 -0.00052 0.00014
O15 -0.00022 -0.00008 -0.00015
O16 0.00076 0.00130 0.00227
O17 -0.00045 -0.00070 -0.00052
O18 -0.00011 -0.00012 -0.00004
O19 -0.00358 0.00032 -0.00998
O20 0.00016 -0.00045 0.00044
O21 -0.00084 -0.00136 -0.00236
O22 0.00632 -0.00089 0.01249
O23 -0.00011 0.00014 -0.00045
O24 0.00011 0.00016 0.00041
Cl1 0.00022 0.00000 -0.00013
Cl2 -0.00110 0.00082 -0.00161
Cl3 0.00002 0.00008 0.00019
Cl4 -0.00005 -0.00001 0.00002
Cl5 0.00000 -0.00004 0.00010
Cl6 -0.00020 0.00013 0.00049
Rb1 -0.00006 0.00014 0.00027
Rb2 0.00005 0.00004 0.00006
Rb3 0.00019 0.00012 -0.00015
Rb4 -0.00003 -0.00008 0.00009
Rb5 -0.00015 -0.00052 0.00035
Rb6 0.00015 0.00007 0.00020
Er1 0.00047 0.00017 0.00001
Er2 -0.00042 0.00016 -0.00018
Er3 0.00068 -0.00004 0.00003
Er4 -0.00032 -0.00014 0.00074

O22 moved by -0.00239 0.01481 0.00013; energy -73491.854346
O1 0.00033 0.00056 -0.00014
O2 0.00016 0.00004 0.00000
O3 -0.00002 0.00017 -0.00034
O4 -0.00040 0.00009 0.00127
O5 -0.00067 0.00038 0.00026
O6 -0.00029 0.00001 -0.00003
O7 -0.00005 -0.00049 0.00009
O8 -0.00041 0.00069 -0.00105
O9 0.00012 -0.00019 -0.00103
O10 0.00015 0.00003 -0.00135
O11 -0.00098 -0.00018 0.00011
O12 0.00067 -0.00011 -0.00073
O13 0.00014 0.00027 -0.00017
O14 -0.00022 -0.00054 0.00012
O15 -0.00013 -0.00003 -0.00020
O16 0.00068 0.00129 0.00222
O17 -0.00037 -0.00056 -0.00043
O18 -0.00011 -0.00015 -0.00007
O19 -0.00113 0.00372 0.03604
O20 0.00026 -0.00037 0.00031
O21 -0.00083 -0.00130 -0.00226
O22 0.00356 -0.00460 -0.03311
O23 -0.00022 0.00006 -0.00028
O24 0.00012 0.00018 0.00046
Cl1 0.00022 0.00000 -0.00016
Cl2 -0.00101 0.00048 -0.00132
Cl3 0.00002 0.00008 0.00016
Cl4 -0.00005 -0.00001 -0.00001
Cl5 0.00000 -0.00004 0.00007
Cl6 -0.00029 0.00022 0.00073
Rb1 -0.00008 0.00017 -0.00006
Rb2 0.00005 0.00004 0.00009
Rb3 0.00020 0.00012 -0.00012
Rb4 -0.00003 -0.00008 0.00011
Rb5 0.00003 -0.00017 0.00003
Rb6 0.00014 0.00007 0.00023
Er1 0.00044 0.00021 -0.00004
Er2 -0.00041 0.00011 -0.00019
Er3 0.00070 -0.00004 0.00012
Er4 -0.00034 -0.00008 0.00074

O22 moved by 0.00239 -0.01481 -0.00013; energy -73491.854308
O1 0.00029 0.00050 -0.00011
O2 0.00014 0.00000 0.00003
O3 0.00007 0.00031 -0.00041
O4 -0.00038 0.00013 0.00130
O5 -0.00085 0.00046 0.00006
O6 -0.00023 -0.00007 0.00008
O7 0.00053 -0.00010 0.00317
O8 -0.00008 -0.00089 0.00084
O9 0.00013 -0.00020 -0.00110
O10 -0.00029 -0.00104 -0.00187
O11 0.00076 0.00051 -0.00039
O12 0.00078 -0.00016 0.00002
O13 0.00013 0.00030 -0.00013
O14 -0.00026 -0.00049 0.00016
O15 -0.00010 -0.00018 0.00011
O16 0.00055 0.00123 0.00230
O17 -0.00049 -0.00070 -0.00053
O18 -0.00005 -0.00005 0.00004
O19 0.00175 -0.00567 -0.05111
O20 0.00016 -0.00045 0.00044
O21 -0.00077 -0.00131 -0.00233
O22 -0.00358 0.00836 0.04791
O23 -0.00003 0.00023 -0.00039
O24 0.00012 0.00015 0.00037
Cl1 0.00022 0.00000 -0.00007
Cl2 0.00072 -0.00031 0.00108
Cl3 0.00002 0.00008 0.00027
Cl4 -0.00005 -0.00001 0.00008
Cl5 0.00000 -0.00004 0.00017
Cl6 0.00024 -0.00035 -0.00057
Rb1 -0.00004 0.00016 0.00026
Rb2 0.00004 0.00004 0.00000
Rb3 0.00019 0.00012 -0.00020
Rb4 -0.00003 -0.00008 0.00003
Rb5 -0.00019 -0.00052 0.00037
Rb6 0.00014 0.00007 0.00015
Er1 0.00039 0.00007 0.00016
Er2 -0.00037 0.00023 -0.00029
Er3 0.00061 -0.00005 -0.00011
Er4 -0.00024 -0.00029 0.00032

O22 moved by -0.00115 -0.00083 0.01493; energy -73491.845929
O1 0.00036 0.00061 -0.00027
O2 0.00021 0.00002 -0.00003
O3 0.00021 0.00009 -0.00009
O4 -0.00034 0.00006 0.00105
O5 -0.00093 0.00048 0.00016
O6 -0.00047 0.00023 -0.00051
O7 -0.00129 0.00117 -0.00838
O8 -0.00238 0.00229 -0.01104
O9 0.00014 -0.00015 -0.00085
O10 0.00139 -0.00051 0.00912
O11 0.00043 -0.00198 0.01145
O12 0.00101 -0.00037 0.00038
O13 0.00014 0.00028 -0.00021
O14 -0.00018 -0.00055 0.00024
O15 -0.00022 0.00000 -0.00055
O16 0.00015 0.00089 0.00148
O17 -0.00035 -0.00049 -0.00002
O18 -0.00014 -0.00034 -0.00033
O19 -0.00627 0.03116 1.15086
O20 -0.00114 -0.00004 -0.00068
O21 -0.00048 -0.00090 -0.00149
O22 0.00886 -0.03131 -1.15350
O23 0.00115 -0.00044 0.00100
O24 0.00015 0.00022 0.00022
Cl1 0.00020 -0.00002 -0.00057
Cl2 -0.00037 0.00019 0.00078
Cl3 0.00002 0.00007 -0.00033
Cl4 -0.00003 0.00001 -0.00039
Cl5 0.00003 -0.00002 -0.00037
Cl6 0.00001 -0.00031 0.00079
Rb1 0.00003 0.00038 -0.00131
Rb2 0.00009 0.00002 0.00052
Rb3 0.00019 0.00012 0.00032
Rb4 -0.00006 -0.00009 0.00050
Rb5 -0.00054 -0.00118 -0.00025
Rb6 0.00014 0.00006 0.00060
Er1 0.00070 0.00007 -0.00018
Er2 -0.00097 -0.00039 0.00035
Er3 0.00138 0.00021 0.00081
Er4 -0.00090 0.00043 0.00077

O22 moved by 0.00115 0.00083 -0.01493; energy -73491.846475
O1 0.00025 0.00042 0.00005
O2 0.00007 0.00002 0.00005
O3 -0.00019 0.00043 -0.00085
O4 -0.00044 0.00017 0.00153
O5 -0.00063 0.00037 0.00018
O6 0.00003 -0.00038 0.00074
O7 0.00171 -0.00154 0.01118
O8 0.00166 -0.00241 0.01049
O9 0.00012 -0.00024 -0.00131
O10 -0.00153 -0.00023 -0.01196
O11 -0.00083 0.00234 -0.01139
O12 0.00047 0.00011 -0.00112
O13 0.00014 0.00030 -0.00008
O14 -0.00031 -0.00045 -0.00004
O15 0.00000 -0.00022 0.00047
O16 0.00108 0.00160 0.00297
O17 -0.00050 -0.00077 -0.00090
O18 0.00002 0.00022 0.00040
O19 0.00777 -0.02645 -1.03899
O20 0.00154 -0.00081 0.00141
O21 -0.00108 -0.00169 -0.00307
O22 -0.00946 0.02777 1.04113
O23 -0.00142 0.00072 -0.00166
O24 0.00009 0.00011 0.00058
Cl1 0.00024 0.00003 0.00050
Cl2 0.00013 -0.00003 -0.00120
Cl3 0.00003 0.00009 0.00096
Cl4 -0.00007 -0.00004 0.00062
Cl5 -0.00004 -0.00007 0.00078
Cl6 -0.00004 0.00022 -0.00090
Rb1 -0.00009 -0.00001 0.00187
Rb2 -0.00001 0.00006 -0.00061
Rb3 0.00020 0.00012 -0.00080
Rb4 0.00003 -0.00008 -0.00052
Rb5 0.00034 0.00047 0.00094
Rb6 0.00014 0.00008 -0.00039
Er1 -0.00004 0.00018 0.00059
Er2 0.00042 0.00091 -0.00100
Er3 -0.00039 -0.00038 -0.00106
Er4 0.00058 -0.00097 0.00045

O23 moved by 0.01500 -0.00004 0.00019; energy -73491.851044
O1 0.00031 0.00049 -0.00020
O2 0.00015 0.00008 -0.00011
O3 0.00007 0.00022 -0.00115
O4 -0.00033 0.00017 0.00121
O5 -0.00076 0.00042 0.00016
O6 -0.00013 -0.00008 0.00027
O7 0.00355 0.00080 0.00172
O8 -0.00017 -0.00058 -0.00018
O9 0.00005 -0.00023 -0.00099
O10 -0.00003 -0.00007 -0.00212
O11 -0.00033 0.00073 0.00009
O12 0.00070 -0.00011 -0.00035
O13 0.00019 0.00025 -0.00023
O14 -0.00023 -0.00052 -0.00017
O15 -0.00014 -0.00001 -0.00066
O16 0.00091 0.00082 0.00280
O17 0.00131 -0.00058 -0.00107
O18 0.00013 -0.00039 0.00026
O19 -0.00016 -0.00035 -0.00215
O20 0.42904 -0.28400 0.45682
O21 -0.00075 -0.00124 -0.00212
O22 0.00014 0.00089 0.00213
O23 -0.43441 0.28386 -0.45569
O24 -0.00017 0.00010 -0.00081
Cl1 0.00024 -0.00003 0.00022
Cl2 0.00023 -0.00001 -0.00218
Cl3 0.00006 0.00007 0.00062
Cl4 -0.00005 0.00001 0.00034
Cl5 -0.00004 -0.00005 0.00043
Cl6 0.00020 -0.00018 -0.00068
Rb1 -0.00021 -0.00012 0.00144
Rb2 0.00000 0.00003 -0.00032
Rb3 0.00020 0.00015 -0.00050
Rb4 0.00004 -0.00006 -0.00024
Rb5 0.00008 -0.00066 0.00136
Rb6 0.00016 0.00003 -0.00014
Er1 -0.00068 -0.00023 0.00102
Er2 0.00028 0.00012 -0.00060
Er3 -0.00020 0.00004 -0.00024
Er4 0.00074 0.00023 0.00217

O23 moved by -0.01500 0.00004 -0.00019; energy -73491.850992
O1 0.00031 0.00054 -0.00005
O2 0.00015 -0.00003 0.00011
O3 -0.00001 0.00027 0.00008
O4 -0.00045 0.00006 0.00135
O5 -0.00076 0.00043 0.00016
O6 -0.00036 0.00002 -0.00009
O7 -0.00300 -0.00126 0.00139
O8 -0.00034 0.00038 -0.00007
O9 0.00020 -0.00016 -0.00113
O10 -0.00006 -0.00078 -0.00107
O11 0.00005 -0.00037 -0.00033
O12 0.00075 -0.00015 -0.00036
O13 0.00009 0.00031 -0.00010
O14 -0.00025 -0.00048 0.00033
O15 -0.00010 -0.00019 0.00028
O16 0.00031 0.00167 0.00170
O17 -0.00221 -0.00069 0.00013
O18 -0.00018 0.00012 -0.00014
O19 0.00053 -0.00012 0.00038
O20 -0.44191 0.30406 -0.48934
O21 -0.00083 -0.00135 -0.00245
O22 0.00020 0.00111 -0.00053
O23 0.44739 -0.30450 0.48815
O24 0.00041 0.00023 0.00172
Cl1 0.00020 0.00004 -0.00028
Cl2 -0.00050 0.00017 0.00158
Cl3 0.00000 0.00009 0.00001
Cl4 -0.00005 -0.00003 -0.00010
Cl5 0.00002 -0.00003 -0.00003
Cl6 -0.00022 0.00008 0.00050
Rb1 0.00002 0.00035 -0.00082
Rb2 0.00007 0.00004 0.00021
Rb3 0.00019 0.00009 0.00000
Rb4 -0.00007 -0.00010 0.00021
Rb5 -0.00023 0.00001 -0.00059
Rb6 0.00013 0.00011 0.00035
Er1 0.00110 0.00036 -0.00048
Er2 -0.00078 0.00024 -0.00006
Er3 0.00115 -0.00007 0.00008
Er4 -0.00095 -0.00051 -0.00059

O23 moved by -0.00239 0.01481 0.00013; energy -73491.852186
O1 0.00031 0.00054 -0.00006
O2 0.00015 -0.00002 0.00009
O3 0.00003 0.00023 0.00008
O4 -0.00038 0.00043 0.00204
O5 -0.00077 0.00040 0.00018
O6 -0.00034 0.00001 -0.00006
O7 0.00059 0.00026 0.00155
O8 -0.00022 0.00360 -0.00036
O9 0.00026 0.00009 -0.00075
O10 0.00045 -0.00041 -0.00193
O11 -0.00014 0.00061 0.00075
O12 0.00074 -0.00016 -0.00035
O13 0.00010 0.00031 -0.00010
O14 -0.00025 -0.00050 0.00030
O15 -0.00010 -0.00015 0.00023
O16 0.00027 0.00183 0.00153
O17 -0.00082 -0.00089 -0.00100
O18 -0.00018 0.00009 -0.00011
O19 0.00015 -0.00028 -0.00008
O20 -0.35818 0.23544 -0.39003
O21 -0.00080 -0.00137 -0.00230
O22 0.00019 0.00093 0.00001
O23 0.35834 -0.24213 0.38934
O24 0.00022 0.00026 0.00111
Cl1 0.00022 0.00003 -0.00024
Cl2 -0.00040 0.00023 0.00124
Cl3 0.00000 0.00009 0.00005
Cl4 -0.00006 -0.00002 -0.00008
Cl5 0.00002 -0.00004 0.00000
Cl6 -0.00018 0.00002 0.00044
Rb1 0.00003 0.00050 -0.00104
Rb2 0.00007 0.00004 0.00018
Rb3 0.00020 0.00010 -0.00003
Rb4 -0.00006 -0.00010 0.00018
Rb5 -0.00011 -0.00011 -0.00009
Rb6 0.00012 0.00010 0.00032
Er1 0.00102 0.00034 -0.00042
Er2 -0.00072 0.00024 -0.00011
Er3 0.00108 -0.00008 0.00006
Er4 -0.00085 -0.00046 -0.00041

O23 moved by 0.00239 -0.01481 -0.00013; energy -73491.852171
O1 0.00031 0.00050 -0.00020
O2 0.00015 0.00007 -0.00008
O3 0.00004 0.00026 -0.00101
O4 -0.00040 -0.00019 0.00055
O5 -0.00076 0.00044 0.00014
O6 -0.00016 -0.00007 0.00019
O7 -0.00010 -0.00078 0.00159
O8 -0.00030 -0.00394 -0.00005
O9 -0.00001 -0.00048 -0.00136
O10 -0.00060 -0.00048 -0.00128
O11 -0.00014 -0.00038 -0.00090
O12 0.00071 -0.00011 -0.00036
O13 0.00018 0.00026 -0.00022
O14 -0.00023 -0.00051 -0.00009
O15 -0.00012 -0.00005 -0.00051
O16 0.00096 0.00066 0.00301
O17 -0.00003 -0.00037 0.00002
O18 0.00009 -0.00035 0.00018
O19 0.00021 -0.00020 -0.00168
O20 0.34383 -0.23872 0.37223
O21 -0.00079 -0.00123 -0.00228
O22 0.00014 0.00105 0.00157
O23 -0.34386 0.24525 -0.37142
O24 0.00003 0.00007 -0.00029
Cl1 0.00023 -0.00002 0.00012
Cl2 0.00012 -0.00006 -0.00169
Cl3 0.00005 0.00007 0.00050
Cl4 -0.00004 0.00000 0.00024
Cl5 -0.00003 -0.00005 0.00033
Cl6 0.00015 -0.00013 -0.00049
Rb1 -0.00018 -0.00022 0.00146
Rb2 0.00001 0.00003 -0.00021
Rb3 0.00019 0.00014 -0.00039
Rb4 0.00002 -0.00007 -0.00014
Rb5 -0.00004 -0.00055 0.00076
Rb6 0.00016 0.00004 -0.00004
Er1 -0.00045 -0.00016 0.00079
Er2 0.00010 0.00010 -0.00049
Er3 0.00002 0.00003 -0.00015
Er4 0.00049 0.00018 0.00180

O23 moved by -0.00115 -0.00083 0.01493; energy -73491.850860
O1 0.00031 0.00050 -0.00022
O2 0.00016 0.00009 -0.00011
O3 0.00007 0.00027 -0.00120
O4 -0.00031 0.00051 0.00180
O5 -0.00074 0.00043 0.00013
O6 -0.00016 -0.00003 0.00023
O7 -0.00062 -0.00104 0.00178
O8 0.00004 0.00068 0.00028
O9 0.00016 0.00008 -0.00055
O10 0.00027 -0.00032 -0.00151
O11 -0.00024 -0.00016 -0.00007
O12 0.00070 -0.00011 -0.00036
O13 0.00018 0.00024 -0.00020
O14 -0.00022 -0.00052 -0.00018
O15 -0.00016 0.00001 -0.00083
O16 0.00109 0.00058 0.00325
O17 -0.00250 -0.00065 0.00261
O18 0.00019 -0.00051 0.00027
O19 0.00019 -0.00025 -0.00212
O20 0.42901 -0.29094 0.47670
O21 -0.00074 -0.00123 -0.00213
O22 0.00026 0.00107 0.00214
O23 -0.42826 0.29203 -0.48356
O24 0.00036 0.00012 -0.00012
Cl1 0.00025 -0.00004 0.00017
Cl2 -0.00003 0.00004 -0.00147
Cl3 0.00006 0.00006 0.00058
Cl4 -0.00005 0.00001 0.00030
Cl5 -0.00003 -0.00005 0.00040
Cl6 0.00020 -0.00018 -0.00065
Rb1 -0.00018 -0.00043 0.00182
Rb2 0.00000 0.00003 -0.00029
Rb3 0.00020 0.00014 -0.00049
Rb4 0.00004 -0.00006 -0.00021
Rb5 0.00033 -0.00067 0.00151
Rb6 0.00016 0.00003 -0.00010
Er1 -0.00076 -0.00027 0.00101
Er2 0.00026 -0.00003 -0.00056
Er3 -0.00010 0.00011 -0.00013
Er4 0.00060 0.00045 0.00222

O23 moved by 0.00115 0.00083 -0.01493; energy -73491.850802
O1 0.00031 0.00053 -0.00004
O2 0.00014 -0.00003 0.00011
O3 0.00001 0.00022 0.00015
O4 -0.00045 -0.00026 0.00080
O5 -0.00079 0.00042 0.00019
O6 -0.00034 -0.00002 -0.00005
O7 0.00117 0.00055 0.00148
O8 -0.00056 -0.00095 -0.00049
O9 0.00009 -0.00047 -0.00157
O10 -0.00048 -0.00057 -0.00181
O11 -0.00004 0.00057 -0.00022
O12 0.00075 -0.00016 -0.00035
O13 0.00009 0.00032 -0.00012
O14 -0.00026 -0.00048 0.00033
O15 -0.00008 -0.00019 0.00041
O16 0.00016 0.00189 0.00129
O17 0.00153 -0.00060 -0.00341
O18 -0.00022 0.00020 -0.00014
O19 0.00018 -0.00023 0.00027
O20 -0.46277 0.31132 -0.49396
O21 -0.00084 -0.00136 -0.00245
O22 0.00007 0.00093 -0.00046
O23 0.46231 -0.31296 0.50069
O24 -0.00010 0.00021 0.00088
Cl1 0.00020 0.00004 -0.00024
Cl2 -0.00028 0.00014 0.00084
Cl3 0.00000 0.00009 0.00004
Cl4 -0.00006 -0.00003 -0.00008
Cl5 0.00002 -0.00004 -0.00001
Cl6 -0.00022 0.00009 0.00043
Rb1 -0.00001 0.00071 -0.00121
Rb2 0.00007 0.00005 0.00019
Rb3 0.00019 0.00010 0.00001
Rb4 -0.00006 -0.00010 0.00019
Rb5 -0.00052 0.00002 -0.00073
Rb6 0.00012 0.00011 0.00032
Er1 0.00113 0.00040 -0.00045
Er2 -0.00076 0.00035 -0.00009
Er3 0.00109 -0.00013 0.00001
Er4 -0.00085 -0.00066 -0.00063

O24 moved by 0.01500 -0.00004 0.00019; energy -73491.854326
O1 0.00032 0.00053 -0.00014
O2 0.00016 0.00002 0.00001
O3 0.00003 0.00024 -0.00039
O4 0.00069 0.00264 0.00091
O5 -0.00088 0.00040 0.00029
O6 -0.00027 -0.00004 -0.00002
O7 0.00017 -0.00023 0.00144
O8 -0.00026 -0.00008 -0.00017
O9 0.00090 -0.00088 -0.00296
O10 -0.00004 -0.00043 -0.00158
O11 -0.00013 0.00015 -0.00007
O12 0.00091 0.00034 -0.00013
O13 0.00014 0.00029 -0.00016
O14 -0.00023 -0.00051 0.00013
O15 -0.00012 -0.00011 -0.00006
O16 0.00112 0.00125 0.00216
O17 0.00342 0.00102 0.02288
O18 -0.00008 -0.00009 -0.00005
O19 0.00020 -0.00015 -0.00078
O20 0.00032 -0.00041 0.00020
O21 -0.00080 -0.00155 -0.00316
O22 0.00017 0.00099 0.00076
O23 -0.00044 0.00020 -0.00013
O24 -0.00755 -0.00352 -0.02010
Cl1 0.00121 -0.00070 -0.00121
Cl2 -0.00014 0.00009 -0.00013
Cl3 0.00002 0.00007 0.00016
Cl4 0.00009 -0.00021 0.00029
Cl5 0.00001 -0.00004 0.00013
Cl6 -0.00003 -0.00006 0.00006
Rb1 -0.00005 0.00016 0.00011
Rb2 0.00006 0.00003 0.00009
Rb3 0.00042 0.00058 0.00076
Rb4 -0.00003 -0.00008 0.00009
Rb5 -0.00008 -0.00034 0.00021
Rb6 0.00035 0.00029 0.00008
Er1 0.00041 0.00015 0.00009
Er2 -0.00039 0.00017 -0.00021
Er3 0.00066 -0.00005 0.00007
Er4 -0.00029 -0.00018 0.00055

O24 moved by -0.01500 0.00004 -0.00019; energy -73491.854326
O1 0.00031 0.00053 -0.00011
O2 0.00015 0.00002 0.00002
O3 0.00003 0.00024 -0.00035
O4 -0.00141 -0.00225 0.00179
O5 -0.00065 0.00045 0.00003
O6 -0.00026 -0.00002 0.00006
O7 0.00027 -0.00029 0.00159
O8 -0.00027 -0.00008 -0.00020
O9 -0.00055 0.00053 0.00062
O10 -0.00008 -0.00046 -0.00151
O11 -0.00014 0.00015 -0.00007
O12 0.00055 -0.00063 -0.00058
O13 0.00013 0.00029 -0.00014
O14 -0.00024 -0.00052 0.00015
O15 -0.00011 -0.00011 -0.00003
O16 0.00021 0.00128 0.00241
O17 -0.00387 -0.00198 -0.01010
O18 -0.00007 -0.00011 0.00002
O19 0.00016 -0.00033 -0.00087
O20 0.00009 -0.00041 0.00054
O21 -0.00083 -0.00112 -0.00153
O22 0.00016 0.00099 0.00070
O23 0.00018 0.00009 -0.00054
O24 0.00717 0.00334 0.00725
Cl1 -0.00078 0.00072 0.00101
Cl2 -0.00015 0.00010 -0.00009
Cl3 0.00003 0.00009 0.00027
Cl4 -0.00020 0.00020 -0.00023
Cl5 -0.00001 -0.00004 0.00010
Cl6 -0.00003 -0.00007 0.00009
Rb1 -0.00006 0.00017 0.00008
Rb2 0.00003 0.00004 0.00000
Rb3 -0.00003 -0.00033 -0.00105
Rb4 -0.00003 -0.00008 0.00005
Rb5 -0.00009 -0.00035 0.00018
Rb6 -0.00007 -0.00016 0.00029
Er1 0.00042 0.00014 0.00004
Er2 -0.00040 0.00016 -0.00026
Er3 0.00065 -0.00004 -0.00004
Er4 -0.00029 -0.00018 0.00052

O24 moved by -0.00239 0.01481 0.00013; energy -73491.854310
O1 0.00032 0.00053 -0.00015
O2 0.00015 0.00002 0.00000
O3 0.00003 0.00024 -0.00043
O4 0.00077 0.00109 0.00162
O5 -0.00093 0.00128 -0.00037
O6 -0.00027 -0.00004 -0.00003
O7 0.00030 -0.00028 0.00164
O8 -0.00026 -0.00009 -0.00018
O9 -0.00008 -0.00044 -0.00326
O10 -0.00006 -0.00045 -0.00154
O11 -0.00012 0.00012 -0.00008
O12 0.00132 0.00188 0.00042
O13 0.00014 0.00029 -0.00017
O14 -0.00023 -0.00051 0.00011
O15 -0.00012 -0.00010 -0.00011
O16 -0.00004 0.00150 0.00280
O17 0.00092 0.00423 0.04311
O18 -0.00008 -0.00009 -0.00007
O19 0.00025 -0.00017 -0.00078
O20 0.00026 -0.00046 0.00032
O21 -0.00076 -0.00112 -0.00240
O22 0.00017 0.00100 0.00078
O23 -0.00015 0.00023 -0.00041
O24 -0.00173 -0.01008 -0.04307
Cl1 -0.00046 0.00037 0.00067
Cl2 -0.00014 0.00009 -0.00015
Cl3 0.00002 0.00007 0.00014
Cl4 -0.00035 0.00038 -0.00051
Cl5 0.00001 -0.00003 0.00010
Cl6 -0.00003 -0.00006 0.00004
Rb1 -0.00006 0.00017 0.00013
Rb2 0.00005 0.00003 0.00010
Rb3 0.00061 0.00044 0.00076
Rb4 -0.00003 -0.00008 0.00013
Rb5 -0.00008 -0.00035 0.00023
Rb6 0.00027 0.00028 0.00001
Er1 0.00042 0.00014 0.00014
Er2 -0.00041 0.00017 -0.00015
Er3 0.00067 -0.00004 0.00011
Er4 -0.00029 -0.00019 0.00062

O24 moved by 0.00239 -0.01481 -0.00013; energy -73491.854312
O1 0.00031 0.00053 -0.00009
O2 0.00015 0.00002 0.00003
O3 0.00003 0.00025 -0.00033
O4 -0.00147 -0.00079 0.00111
O5 -0.00061 -0.00034 0.00067
O6 -0.00026 -0.00002 0.00009
O7 0.00015 -0.00024 0.00139
O8 -0.00027 -0.00007 -0.00019
O9 0.00039 0.00008 0.00092
O10 -0.00006 -0.00043 -0.00154
O11 -0.00014 0.00018 -0.00006
O12 0.00007 -0.00231 -0.00117
O13 0.00013 0.00028 -0.00014
O14 -0.00024 -0.00051 0.00016
O15 -0.00011 -0.00011 -0.00001
O16 0.00131 0.00104 0.00177
O17 -0.00197 -0.00423 -0.03050
O18 -0.00007 -0.00011 0.00005
O19 0.00012 -0.00030 -0.00086
O20 0.00015 -0.00036 0.00042
O21 -0.00082 -0.00152 -0.00225
O22 0.00017 0.00098 0.00069
O23 -0.00010 0.00006 -0.00025
O24 0.00201 0.00910 0.03039
Cl1 0.00091 -0.00038 -0.00088
Cl2 -0.00015 0.00009 -0.00006
Cl3 0.00003 0.00008 0.00028
Cl4 0.00026 -0.00040 0.00059
Cl5 0.00000 -0.00005 0.00012
Cl6 -0.00003 -0.00007 0.00012
Rb1 -0.00005 0.00017 0.00006
Rb2 0.00005 0.00005 0.00000
Rb3 -0.00020 -0.00020 -0.00105
Rb4 -0.00002 -0.00009 0.00001
Rb5 -0.00009 -0.00034 0.00016
Rb6 0.00000 -0.00015 0.00036
Er1 0.00043 0.00014 -0.00001
Er2 -0.00039 0.00016 -0.00031
Er3 0.00065 -0.00004 -0.00009
Er4 -0.00030 -0.00018 0.00047

O24 moved by -0.00115 -0.00083 0.01493; energy -73491.846391
O1 0.00033 0.00054 -0.00026
O2 0.00016 0.00004 -0.00005
O3 0.00005 0.00021 -0.00064
O4 -0.00339 0.00154 0.01538
O5 -0.00102 0.00084 0.00029
O6 -0.00026 -0.00001 -0.00030
O7 0.00026 -0.00023 0.00206
O8 -0.00023 -0.00007 -0.00024
O9 0.00298 -0.00143 -0.01358
O10 0.00008 -0.00062 -0.00196
O11 -0.00013 0.00012 -0.00002
O12 0.00087 -0.00101 -0.00038
O13 0.00014 0.00029 -0.00023
O14 -0.00022 -0.00051 0.00001
O15 -0.00016 -0.00004 -0.00030
O16 0.00234 0.00376 0.00704
O17 -0.00415 0.02229 1.04913
O18 -0.00011 -0.00008 -0.00025
O19 0.00032 -0.00007 -0.00040
O20 0.00112 -0.00086 0.00092
O21 -0.00232 -0.00392 -0.00668
O22 0.00018 0.00104 0.00056
O23 -0.00132 0.00061 -0.00082
O24 0.00212 -0.02362 -1.05383
Cl1 0.00111 -0.00054 0.00005
Cl2 -0.00020 0.00015 -0.00035
Cl3 0.00002 0.00011 0.00018
Cl4 -0.00036 0.00027 0.00056
Cl5 0.00004 -0.00002 -0.00006
Cl6 -0.00001 -0.00008 -0.00021
Rb1 -0.00002 0.00024 0.00029
Rb2 0.00012 0.00003 0.00035
Rb3 0.00152 0.00169 0.00252
Rb4 -0.00004 -0.00006 0.00020
Rb5 -0.00014 -0.00041 0.00032
Rb6 -0.00007 -0.00024 -0.00113
Er1 0.00032 0.00015 0.00052
Er2 -0.00037 0.00017 0.00017
Er3 0.00064 -0.00012 0.00029
Er4 -0.00024 -0.00019 0.00090

O24 moved by 0.00115 0.00083 -0.01493; energy -73491.845815
O1 0.00030 0.00052 -0.00003
O2 0.00015 0.00001 0.00006
O3 0.00001 0.00026 -0.00021
O4 0.00242 -0.00153 -0.01314
O5 -0.00048 -0.00003 0.00002
O6 -0.00026 -0.00005 0.00024
O7 0.00019 -0.00030 0.00096
O8 -0.00030 -0.00010 -0.00009
O9 -0.00292 0.00086 0.01173
O10 -0.00021 -0.00025 -0.00109
O11 -0.00014 0.00019 -0.00015
O12 0.00056 0.00079 -0.00033
O13 0.00013 0.00029 -0.00011
O14 -0.00025 -0.00052 0.00022
O15 -0.00008 -0.00016 0.00011
O16 -0.00124 -0.00124 -0.00268
O17 0.00177 -0.02828 -1.16386
O18 -0.00006 -0.00011 0.00013
O19 0.00005 -0.00041 -0.00127
O20 -0.00084 0.00010 -0.00027
O21 0.00071 0.00139 0.00225
O22 0.00016 0.00095 0.00093
O23 0.00114 -0.00040 0.00036
O24 0.00002 0.02900 1.16841
Cl1 -0.00049 0.00044 -0.00036
Cl2 -0.00009 0.00003 0.00006
Cl3 0.00003 0.00004 0.00019
Cl4 0.00021 -0.00026 -0.00049
Cl5 -0.00003 -0.00006 0.00023
Cl6 -0.00004 -0.00005 0.00029
Rb1 -0.00009 0.00008 -0.00002
Rb2 -0.00001 0.00004 -0.00017
Rb3 -0.00109 -0.00140 -0.00283
Rb4 -0.00002 -0.00010 0.00000
Rb5 -0.00002 -0.00028 0.00014
Rb6 0.00034 0.00038 0.00143
Er1 0.00049 0.00014 -0.00025
Er2 -0.00041 0.00017 -0.00050
Er3 0.00067 0.00001 -0.00015
Er4 -0.00033 -0.00018 0.00030

Cl1 moved by 0.01500 -0.00004 0.00019; energy -73491.854117
O1 0.00028 0.00055 -0.00011
O2 0.00013 0.00003 0.00003
O3 0.00007 0.00021 -0.00031
O4 -0.00075 0.00059 0.00304
O5 -0.00152 0.00099 0.00017
O6 0.00001 -0.00006 0.00018
O7 0.00022 -0.00026 0.00143
O8 -0.00027 -0.00008 -0.00019
O9 0.00152 -0.00092 -0.00186
O10 -0.00007 -0.00043 -0.00148
O11 -0.00012 0.00014 -0.00006
O12 0.00158 -0.00048 -0.00064
O13 0.00011 0.00027 -0.00011
O14 -0.00027 -0.00053 0.00017
O15 -0.00005 -0.00007 0.00004
O16 0.00077 0.00143 0.00268
O17 -0.00058 -0.00058 -0.00210
O18 0.00003 -0.00008 0.00013
O19 0.00017 -0.00024 -0.00081
O20 0.00017 -0.00040 0.00035
O21 -0.00088 -0.00109 -0.00229
O22 0.00017 0.00099 0.00071
O23 -0.00010 0.00013 -0.00030
O24 0.00111 -0.00038 0.00127
Cl1 -0.03552 0.00032 -0.00191
Cl2 -0.00015 0.00009 -0.00005
Cl3 -0.00035 -0.00023 0.00052
Cl4 0.00272 0.00224 0.00019
Cl5 0.00037 -0.00004 -0.00033
Cl6 -0.00003 -0.00007 0.00014
Rb1 -0.00005 0.00017 0.00004
Rb2 0.00065 0.00020 0.00121
Rb3 0.02873 0.00077 -0.00032
Rb4 -0.00034 -0.00025 0.00014
Rb5 -0.00008 -0.00034 0.00015
Rb6 0.00207 -0.00259 0.00036
Er1 0.00042 0.00016 -0.00015
Er2 -0.00050 0.00012 -0.00007
Er3 0.00063 -0.00009 -0.00025
Er4 -0.00031 -0.00018 0.00042

Cl1 moved by -0.01500 0.00004 -0.00019; energy -73491.854109
O1 0.00035 0.00050 -0.00014
O2 0.00017 0.00001 0.00000
O3 -0.00001 0.00028 -0.00043
O4 -0.00001 -0.00038 -0.00054
O5 0.00000 -0.00014 0.00015
O6 -0.00054 0.00001 -0.00015
O7 0.00023 -0.00026 0.00159
O8 -0.00026 -0.00008 -0.00018
O9 -0.00131 0.00056 -0.00026
O10 -0.00005 -0.00045 -0.00160
O11 -0.00015 0.00016 -0.00009
O12 -0.00014 0.00021 -0.00007
O13 0.00016 0.00030 -0.00020
O14 -0.00021 -0.00049 0.00011
O15 -0.00018 -0.00015 -0.00014
O16 0.00045 0.00109 0.00184
O17 -0.00028 -0.00068 0.00111
O18 -0.00018 -0.00012 -0.00017
O19 0.00020 -0.00023 -0.00084
O20 0.00023 -0.00041 0.00039
O21 -0.00071 -0.00152 -0.00230
O22 0.00016 0.00099 0.00076
O23 -0.00014 0.00015 -0.00036
O24 -0.00084 0.00069 -0.00043
Cl1 0.03613 -0.00021 0.00148
Cl2 -0.00014 0.00009 -0.00016
Cl3 0.00039 0.00038 -0.00012
Cl4 -0.00281 -0.00223 -0.00012
Cl5 -0.00036 -0.00004 0.00059
Cl6 -0.00003 -0.00006 0.00002
Rb1 -0.00005 0.00017 0.00015
Rb2 -0.00056 -0.00014 -0.00114
Rb3 -0.02849 -0.00066 0.00029
Rb4 0.00028 0.00008 -0.00001
Rb5 -0.00008 -0.00035 0.00024
Rb6 -0.00178 0.00275 0.00003
Er1 0.00041 0.00012 0.00028
Er2 -0.00028 0.00022 -0.00041
Er3 0.00068 0.00000 0.00028
Er4 -0.00027 -0.00019 0.00064

Cl1 moved by -0.00239 0.01481 0.00013; energy -73491.854188
O1 0.00034 0.00048 -0.00011
O2 0.00017 -0.00002 0.00003
O3 0.00002 0.00031 -0.00031
O4 -0.00019 -0.00008 0.00025
O5 -0.00080 0.00063 -0.00004
O6 -0.00014 -0.00039 0.00057
O7 0.00022 -0.00026 0.00151
O8 -0.00027 -0.00007 -0.00026
O9 -0.00074 0.00010 -0.00060
O10 -0.00005 -0.00045 -0.00153
O11 -0.00013 0.00015 -0.00001
O12 0.00093 0.00035 -0.00094
O13 0.00015 0.00034 -0.00017
O14 -0.00024 -0.00047 0.00015
O15 -0.00015 -0.00022 0.00002
O16 0.00094 0.00179 0.00330
O17 -0.00028 -0.00062 0.00082
O18 -0.00014 0.00006 -0.00013
O19 0.00018 -0.00023 -0.00080
O20 0.00024 -0.00043 0.00041
O21 -0.00081 -0.00119 -0.00254
O22 0.00017 0.00099 0.00071
O23 -0.00015 0.00016 -0.00038
O24 -0.00073 0.00053 -0.00024
Cl1 0.00610 -0.02508 -0.00103
Cl2 -0.00015 0.00010 -0.00007
Cl3 -0.00013 0.00116 -0.00086
Cl4 0.00171 0.00346 0.00016
Cl5 -0.00010 -0.00034 0.00024
Cl6 -0.00003 -0.00007 0.00012
Rb1 -0.00006 0.00018 0.00007
Rb2 -0.00013 0.00130 0.00138
Rb3 -0.00422 0.00107 -0.00025
Rb4 -0.00016 -0.00052 0.00012
Rb5 -0.00008 -0.00035 0.00016
Rb6 -0.00175 0.01736 0.00003
Er1 0.00047 0.00001 -0.00016
Er2 -0.00048 0.00018 -0.00048
Er3 0.00074 0.00026 0.00045
Er4 -0.00028 -0.00018 0.00049

Cl1 moved by 0.00239 -0.01481 -0.00013; energy -73491.854189
O1 0.00029 0.00058 -0.00014
O2 0.00014 0.00007 0.00001
O3 0.00004 0.00017 -0.00044
O4 -0.00058 0.00031 0.00231
O5 -0.00070 0.00021 0.00035
O6 -0.00039 0.00035 -0.00053
O7 0.00022 -0.00026 0.00152
O8 -0.00027 -0.00009 -0.00010
O9 0.00099 -0.00050 -0.00154
O10 -0.00008 -0.00043 -0.00155
O11 -0.00014 0.00015 -0.00013
O12 0.00051 -0.00061 0.00021
O13 0.00012 0.00023 -0.00014
O14 -0.00023 -0.00055 0.00013
O15 -0.00007 0.00001 -0.00012
O16 0.00028 0.00071 0.00120
O17 -0.00057 -0.00064 -0.00179
O18 -0.00001 -0.00027 0.00009
O19 0.00019 -0.00025 -0.00085
O20 0.00015 -0.00039 0.00033
O21 -0.00079 -0.00143 -0.00206
O22 0.00017 0.00099 0.00076
O23 -0.00008 0.00012 -0.00028
O24 0.00099 -0.00020 0.00107
Cl1 -0.00573 0.02515 0.00088
Cl2 -0.00014 0.00008 -0.00014
Cl3 0.00017 -0.00101 0.00131
Cl4 -0.00179 -0.00347 -0.00008
Cl5 0.00010 0.00026 -0.00002
Cl6 -0.00002 -0.00006 0.00005
Rb1 -0.00005 0.00016 0.00013
Rb2 0.00023 -0.00124 -0.00129
Rb3 0.00467 -0.00080 -0.00009
Rb4 0.00010 0.00035 0.00001
Rb5 -0.00008 -0.00034 0.00023
Rb6 0.00201 -0.01729 0.00036
Er1 0.00037 0.00028 0.00028
Er2 -0.00031 0.00015 0.00002
Er3 0.00057 -0.00035 -0.00044
Er4 -0.00030 -0.00018 0.00057

Cl1 moved by -0.00115 -0.00083 0.01493; energy -73491.854237
O1 0.00012 0.00043 0.00095
O2 0.00005 -0.00015 0.00054
O3 0.00005 0.00052 0.00177
O4 -0.00061 0.00035 0.00185
O5 -0.00038 -0.00007 0.00057
O6 0.00024 -0.00065 0.00344
O7 0.00018 -0.00026 0.00101
O8 -0.00035 0.00004 -0.00070
O9 0.00147 -0.00067 -0.00084
O10 0.00001 -0.00045 -0.00114
O11 -0.00010 0.00004 0.00037
O12 0.00007 -0.00065 0.00048
O13 0.00004 0.00030 0.00050
O14 -0.00045 -0.00051 0.00126
O15 0.00020 -0.00051 0.00204
O16 0.00081 0.00154 0.00306
O17 -0.00024 -0.00080 0.00004
O18 0.00055 -0.00001 0.00229
O19 0.00014 -0.00019 -0.00036
O20 0.00002 -0.00028 0.00015
O21 -0.00070 -0.00075 -0.00219
O22 0.00019 0.00096 0.00021
O23 0.00011 0.00000 -0.00013
O24 -0.00100 0.00078 0.00054
Cl1 0.00148 0.00029 -0.01908
Cl2 -0.00019 0.00012 0.00161
Cl3 0.00025 -0.00079 0.00132
Cl4 -0.00001 0.00009 -0.00370
Cl5 -0.00047 -0.00015 0.00122
Cl6 -0.00009 -0.00018 0.00182
Rb1 -0.00018 0.00026 -0.00141
Rb2 0.00033 0.00194 0.00801
Rb3 -0.00201 -0.00021 0.00410
Rb4 -0.00001 -0.00010 -0.00011
Rb5 -0.00004 -0.00032 -0.00124
Rb6 0.00009 -0.00051 0.00464
Er1 0.00076 -0.00001 -0.00371
Er2 -0.00037 0.00028 -0.00372
Er3 0.00044 0.00036 -0.00303
Er4 -0.00044 -0.00011 -0.00232

Cl1 moved by 0.00115 0.00083 -0.01493; energy -73491.854244
O1 0.00051 0.00062 -0.00120
O2 0.00025 0.00019 -0.00051
O3 0.00001 -0.00004 -0.00253
O4 -0.00016 -0.00013 0.00069
O5 -0.00114 0.00094 -0.00028
O6 -0.00076 0.00058 -0.00337
O7 0.00026 -0.00026 0.00200
O8 -0.00018 -0.00020 0.00033
O9 -0.00126 0.00030 -0.00129
O10 -0.00014 -0.00043 -0.00193
O11 -0.00016 0.00026 -0.00051
O12 0.00139 0.00042 -0.00124
O13 0.00022 0.00028 -0.00081
O14 -0.00002 -0.00051 -0.00099
O15 -0.00043 0.00030 -0.00216
O16 0.00041 0.00096 0.00143
O17 -0.00062 -0.00046 -0.00103
O18 -0.00070 -0.00019 -0.00231
O19 0.00023 -0.00028 -0.00128
O20 0.00036 -0.00052 0.00057
O21 -0.00090 -0.00189 -0.00239
O22 0.00015 0.00102 0.00125
O23 -0.00033 0.00027 -0.00051
O24 0.00128 -0.00047 0.00030
Cl1 -0.00109 -0.00043 0.01849
Cl2 -0.00011 0.00006 -0.00183
Cl3 -0.00020 0.00092 -0.00090
Cl4 -0.00009 -0.00011 0.00377
Cl5 0.00047 0.00007 -0.00100
Cl6 0.00003 0.00005 -0.00167
Rb1 0.00007 0.00007 0.00162
Rb2 -0.00016 -0.00173 -0.00732
Rb3 0.00238 0.00046 -0.00449
Rb4 -0.00005 -0.00007 0.00027
Rb5 -0.00013 -0.00037 0.00165
Rb6 0.00020 0.00066 -0.00427
Er1 0.00008 0.00028 0.00385
Er2 -0.00043 0.00005 0.00325
Er3 0.00087 -0.00044 0.00305
Er4 -0.00014 -0.00026 0.00342

Cl2 moved by 0.01500 -0.00004 0.00019; energy -73491.854065
O1 -0.00018 0.00031 -0.00048
O2 0.00006 0.00064 -0.00103
O3 -0.00115 0.00173 0.00203
O4 -0.00040 0.00012 0.00129
O5 -0.00083 0.00046 0.00016
O6 0.00037 -0.00038 0.00037
O7 0.00022 0.00004 0.00112
O8 0.00022 0.00050 0.00025
O9 0.00013 -0.00020 -0.00108
O10 0.00004 -0.00045 -0.00090
O11 -0.00021 0.00028 -0.00123
O12 0.00079 -0.00017 -0.00036
O13 0.00025 0.00009 -0.00103
O14 0.00051 -0.00101 -0.00216
O15 0.00190 -0.00231 0.00591
O16 0.00060 0.00127 0.00228
O17 -0.00042 -0.00063 -0.00043
O18 -0.00071 -0.00017 -0.00028
O19 0.00010 -0.00012 0.00048
O20 0.00049 -0.00054 -0.00042
O21 -0.00079 -0.00132 -0.00232
O22 0.00115 0.00024 0.00053
O23 0.00022 -0.00005 -0.00020
O24 0.00012 0.00017 0.00036
Cl1 0.00022 0.00000 -0.00013
Cl2 -0.04218 0.00281 -0.00311
Cl3 0.00003 0.00010 0.00021
Cl4 -0.00005 -0.00001 0.00000
Cl5 -0.00005 -0.00010 0.00015
Cl6 0.00162 0.00092 0.00004
Rb1 0.00176 -0.00283 -0.00014
Rb2 0.00001 0.00006 0.00008
Rb3 0.00019 0.00012 -0.00013
Rb4 0.00001 -0.00011 0.00010
Rb5 0.02853 0.00009 0.00060
Rb6 0.00014 0.00007 0.00021
Er1 -0.00171 0.00032 -0.00018
Er2 0.00118 0.00102 -0.00083
Er3 -0.00094 -0.00124 -0.00025
Er4 0.00871 0.00024 0.00057

Cl2 moved by -0.01500 0.00004 -0.00019; energy -73491.854071
O1 0.00079 0.00074 0.00024
O2 0.00023 -0.00060 0.00107
O3 0.00126 -0.00119 -0.00272
O4 -0.00038 0.00011 0.00127
O5 -0.00070 0.00039 0.00016
O6 -0.00089 0.00033 -0.00033
O7 0.00023 -0.00056 0.00191
O8 -0.00076 -0.00068 -0.00062
O9 0.00012 -0.00019 -0.00105
O10 -0.00017 -0.00043 -0.00218
O11 -0.00005 0.00002 0.00110
O12 0.00067 -0.00010 -0.00035
O13 0.00001 0.00047 0.00070
O14 -0.00099 -0.00003 0.00240
O15 -0.00206 0.00212 -0.00606
O16 0.00062 0.00124 0.00224
O17 -0.00043 -0.00063 -0.00052
O18 0.00062 -0.00001 0.00025
O19 0.00027 -0.00035 -0.00211
O20 -0.00012 -0.00026 0.00117
O21 -0.00080 -0.00129 -0.00226
O22 -0.00079 0.00171 0.00095
O23 -0.00045 0.00033 -0.00045
O24 0.00011 0.00016 0.00047
Cl1 0.00022 0.00000 -0.00010
Cl2 0.04152 -0.00294 0.00303
Cl3 0.00002 0.00005 0.00021
Cl4 -0.00005 -0.00001 0.00006
Cl5 0.00006 0.00002 0.00008
Cl6 -0.00168 -0.00105 0.00010
Rb1 -0.00185 0.00320 0.00035
Rb2 0.00008 0.00001 0.00001
Rb3 0.00020 0.00012 -0.00019
Rb4 -0.00007 -0.00006 0.00004
Rb5 -0.02841 -0.00055 -0.00043
Rb6 0.00014 0.00007 0.00017
Er1 0.00249 -0.00004 0.00032
Er2 -0.00195 -0.00069 0.00033
Er3 0.00224 0.00115 0.00029
Er4 -0.00933 -0.00060 0.00050

Cl2 moved by -0.00239 0.01481 0.00013; energy -73491.854125
O1 -0.00010 0.00035 -0.00056
O2 0.00045 0.00044 -0.00126
O3 0.00160 0.00597 0.00612
O4 -0.00039 0.00011 0.00126
O5 -0.00077 0.00043 0.00017
O6 -0.00040 0.00079 0.00002
O7 0.00035 0.00013 0.00120
O8 0.00046 0.00047 0.00022
O9 0.00012 -0.00019 -0.00104
O10 0.00000 -0.00046 -0.00084
O11 -0.00025 0.00035 -0.00126
O12 0.00073 -0.00014 -0.00036
O13 -0.00016 0.00010 0.00046
O14 -0.00113 -0.00069 0.00160
O15 -0.00266 0.00084 -0.00645
O16 0.00064 0.00128 0.00231
O17 -0.00043 -0.00063 -0.00053
O18 0.00033 -0.00071 0.00033
O19 0.00023 -0.00026 -0.00179
O20 -0.00013 -0.00024 0.00098
O21 -0.00082 -0.00133 -0.00235
O22 -0.00068 0.00137 0.00085
O23 -0.00027 0.00031 -0.00040
O24 0.00011 0.00016 0.00048
Cl1 0.00022 0.00001 -0.00006
Cl2 0.00943 -0.03327 -0.00165
Cl3 0.00005 0.00007 0.00019
Cl4 -0.00005 -0.00001 0.00008
Cl5 0.00001 -0.00002 0.00022
Cl6 0.00057 0.00217 -0.00013
Rb1 -0.00224 0.01670 0.00162
Rb2 0.00005 0.00002 -0.00004
Rb3 0.00019 0.00012 -0.00022
Rb4 -0.00002 -0.00003 0.00003
Rb5 -0.00403 0.00034 -0.00020
Rb6 0.00014 0.00008 0.00015
Er1 -0.00083 -0.00083 -0.00055
Er2 0.00015 -0.00264 -0.00028
Er3 0.00135 0.00116 0.00071
Er4 -0.00189 0.00769 0.00109

Cl2 moved by 0.00239 -0.01481 -0.00013; energy -73491.854122
O1 0.00072 0.00069 0.00032
O2 -0.00015 -0.00041 0.00129
O3 -0.00158 -0.00549 -0.00701
O4 -0.00038 0.00011 0.00130
O5 -0.00076 0.00042 0.00016
O6 -0.00012 -0.00085 0.00003
O7 0.00010 -0.00064 0.00182
O8 -0.00101 -0.00064 -0.00057
O9 0.00013 -0.00020 -0.00110
O10 -0.00013 -0.00042 -0.00222
O11 -0.00002 -0.00004 0.00112
O12 0.00072 -0.00013 -0.00035
O13 0.00042 0.00049 -0.00077
O14 0.00065 -0.00032 -0.00133
O15 0.00242 -0.00111 0.00632
O16 0.00058 0.00124 0.00220
O17 -0.00043 -0.00063 -0.00043
O18 -0.00043 0.00053 -0.00034
O19 0.00013 -0.00021 0.00016
O20 0.00051 -0.00057 -0.00023
O21 -0.00077 -0.00128 -0.00223
O22 0.00102 0.00061 0.00062
O23 0.00004 -0.00003 -0.00025
O24 0.00013 0.00017 0.00035
Cl1 0.00022 -0.00001 -0.00016
Cl2 -0.00943 0.03348 0.00144
Cl3 0.00000 0.00008 0.00024
Cl4 -0.00005 0.00000 0.00000
Cl5 -0.00001 -0.00006 0.00002
Cl6 -0.00061 -0.00229 0.00026
Rb1 0.00199 -0.01632 -0.00140
Rb2 0.00004 0.00005 0.00012
Rb3 0.00020 0.00012 -0.00010
Rb4 -0.00003 -0.00014 0.00011
Rb5 0.00376 -0.00106 0.00063
Rb6 0.00014 0.00006 0.00023
Er1 0.00166 0.00109 0.00071
Er2 -0.00094 0.00298 -0.00018
Er3 -0.00004 -0.00124 -0.00071
Er4 0.00126 -0.00807 0.00000

Cl2 moved by -0.00115 -0.00083 0.01493; energy -73491.854028
O1 -0.00103 -0.00197 0.00101
O2 -0.00079 -0.00162 0.00155
O3 0.00186 0.00854 0.00045
O4 -0.00047 0.00015 0.00168
O5 -0.00080 0.00042 0.00013
O6 0.00024 -0.00086 0.00188
O7 0.00066 0.00045 0.00251
O8 -0.00144 -0.00151 0.00044
O9 0.00013 -0.00021 -0.00144
O10 -0.00029 -0.00063 -0.00195
O11 0.00015 0.00031 0.00059
O12 0.00072 -0.00008 -0.00034
O13 -0.00115 0.00101 0.00022
O14 -0.00238 0.00092 0.00110
O15 0.00669 -0.00528 0.00471
O16 0.00061 0.00129 0.00238
O17 -0.00037 -0.00060 -0.00024
O18 0.00599 0.00260 0.00328
O19 0.00000 -0.00005 -0.00070
O20 0.00092 -0.00104 0.00261
O21 -0.00073 -0.00135 -0.00245
O22 0.00163 0.00004 0.00176
O23 -0.00190 0.00130 -0.00143
O24 0.00010 0.00012 0.00021
Cl1 0.00026 0.00003 0.00163
Cl2 0.00051 0.00033 -0.04693
Cl3 -0.00001 0.00006 0.00231
Cl4 -0.00010 -0.00008 0.00177
Cl5 -0.00002 -0.00012 0.00205
Cl6 0.00000 -0.00002 -0.00502
Rb1 0.00058 -0.00119 0.00610
Rb2 -0.00005 0.00006 -0.00182
Rb3 0.00021 0.00012 -0.00195
Rb4 0.00005 -0.00006 -0.00189
Rb5 -0.00279 -0.00115 0.00538
Rb6 0.00015 0.00006 -0.00159
Er1 -0.00101 -0.00140 0.00436
Er2 0.00001 0.00120 -0.00188
Er3 0.00000 0.00079 -0.00238
Er4 -0.00616 -0.00062 0.02198

Cl2 moved by 0.00115 0.00083 -0.01493; energy -73491.854017
O1 0.00168 0.00307 -0.00126
O2 0.00111 0.00169 -0.00154
O3 -0.00181 -0.00815 -0.00120
O4 -0.00030 0.00007 0.00088
O5 -0.00073 0.00043 0.00019
O6 -0.00075 0.00081 -0.00179
O7 -0.00021 -0.00094 0.00048
O8 0.00086 0.00130 -0.00084
O9 0.00013 -0.00018 -0.00068
O10 0.00016 -0.00025 -0.00108
O11 -0.00041 -0.00001 -0.00065
O12 0.00074 -0.00019 -0.00037
O13 0.00144 -0.00046 -0.00052
O14 0.00193 -0.00196 -0.00084
O15 -0.00703 0.00515 -0.00487
O16 0.00061 0.00122 0.00213
O17 -0.00049 -0.00066 -0.00071
O18 -0.00626 -0.00286 -0.00330
O19 0.00036 -0.00042 -0.00089
O20 -0.00064 0.00030 -0.00195
O21 -0.00086 -0.00126 -0.00213
O22 -0.00124 0.00191 -0.00032
O23 0.00173 -0.00107 0.00091
O24 0.00013 0.00021 0.00062
Cl1 0.00019 -0.00003 -0.00183
Cl2 -0.00069 0.00012 0.04914
Cl3 0.00006 0.00009 -0.00186
Cl4 0.00000 0.00006 -0.00168
Cl5 0.00003 0.00004 -0.00179
Cl6 -0.00005 -0.00011 0.00516
Rb1 -0.00069 0.00152 -0.00585
Rb2 0.00014 0.00001 0.00188
Rb3 0.00018 0.00011 0.00161
Rb4 -0.00010 -0.00011 0.00201
Rb5 0.00263 0.00044 -0.00489
Rb6 0.00014 0.00008 0.00194
Er1 0.00181 0.00167 -0.00427
Er2 -0.00076 -0.00087 0.00134
Er3 0.00127 -0.00088 0.00234
Er4 0.00568 0.00006 -0.02338

Cl3 moved by 0.01500 -0.00004 0.00019; energy -73491.854089
O1 0.00109 0.00006 -0.00233
O2 0.00026 -0.00015 -0.00079
O3 0.00065 -0.00011 -0.00003
O4 -0.00039 0.00011 0.00126
O5 -0.00076 0.00042 0.00016
O6 -0.00142 0.00143 0.00244
O7 0.00022 -0.00026 0.00149
O8 -0.00027 -0.00008 -0.00019
O9 0.00012 -0.00020 -0.00106
O10 -0.00006 -0.00044 -0.00152
O11 -0.00013 0.00015 -0.00007
O12 0.00071 -0.00012 -0.00033
O13 0.00006 0.00087 -0.00112
O14 -0.00069 -0.00069 -0.00019
O15 -0.00079 -0.00018 -0.00031
O16 0.00061 0.00125 0.00224
O17 -0.00043 -0.00063 -0.00047
O18 0.00167 -0.00216 0.00545
O19 0.00018 -0.00024 -0.00081
O20 0.00017 -0.00038 0.00033
O21 -0.00079 -0.00129 -0.00228
O22 0.00017 0.00099 0.00072
O23 -0.00009 0.00012 -0.00030
O24 0.00011 0.00016 0.00041
Cl1 -0.00015 -0.00023 0.00009
Cl2 -0.00014 0.00012 -0.00011
Cl3 -0.03900 0.00368 -0.00362
Cl4 0.00173 -0.00024 -0.00046
Cl5 0.00185 0.00102 0.00022
Cl6 -0.00008 -0.00013 0.00011
Rb1 -0.00009 0.00020 0.00014
Rb2 0.00180 -0.00324 0.00001
Rb3 -0.00069 -0.00038 0.00019
Rb4 0.02695 0.00039 0.00048
Rb5 -0.00004 -0.00037 0.00023
Rb6 0.00088 0.00015 0.00087
Er1 0.00190 0.00098 -0.00047
Er2 -0.00236 0.00040 -0.00054
Er3 0.00903 0.00037 -0.00002
Er4 -0.00182 -0.00137 0.00026

Cl3 moved by -0.01500 0.00004 -0.00019; energy -73491.854086
O1 -0.00046 0.00100 0.00212
O2 0.00005 0.00019 0.00083
O3 -0.00059 0.00059 -0.00073
O4 -0.00039 0.00011 0.00130
O5 -0.00077 0.00043 0.00016
O6 0.00085 -0.00154 -0.00242
O7 0.00023 -0.00026 0.00153
O8 -0.00027 -0.00008 -0.00018
O9 0.00013 -0.00020 -0.00107
O10 -0.00006 -0.00044 -0.00156
O11 -0.00013 0.00015 -0.00008
O12 0.00074 -0.00015 -0.00038
O13 0.00022 -0.00029 0.00082
O14 0.00023 -0.00033 0.00047
O15 0.00051 -0.00005 0.00017
O16 0.00062 0.00127 0.00228
O17 -0.00043 -0.00063 -0.00048
O18 -0.00189 0.00193 -0.00540
O19 0.00018 -0.00024 -0.00083
O20 0.00023 -0.00043 0.00041
O21 -0.00080 -0.00131 -0.00230
O22 0.00017 0.00099 0.00075
O23 -0.00015 0.00016 -0.00037
O24 0.00012 0.00017 0.00042
Cl1 0.00059 0.00023 -0.00031
Cl2 -0.00015 0.00007 -0.00010
Cl3 0.03938 -0.00316 0.00381
Cl4 -0.00182 0.00021 0.00050
Cl5 -0.00183 -0.00108 0.00004
Cl6 0.00003 0.00000 0.00004
Rb1 -0.00002 0.00014 0.00007
Rb2 -0.00172 0.00328 0.00006
Rb3 0.00109 0.00061 -0.00049
Rb4 -0.02729 -0.00084 -0.00013
Rb5 -0.00012 -0.00032 0.00017
Rb6 -0.00059 0.00000 -0.00044
Er1 -0.00107 -0.00070 0.00062
Er2 0.00160 -0.00007 0.00002
Er3 -0.00768 -0.00045 -0.00003
Er4 0.00124 0.00100 0.00080

Cl3 moved by -0.00239 0.01481 0.00013; energy -73491.854129
O1 -0.00054 0.00030 0.00130
O2 -0.00010 -0.00021 0.00059
O3 -0.00013 0.00108 -0.00034
O4 -0.00037 0.00010 0.00122
O5 -0.00078 0.00043 0.00015
O6 0.00139 0.00573 0.00687
O7 0.00022 -0.00026 0.00151
O8 -0.00027 -0.00008 -0.00019
O9 0.00012 -0.00018 -0.00101
O10 -0.00006 -0.00044 -0.00153
O11 -0.00013 0.00015 -0.00007
O12 0.00073 -0.00013 -0.00034
O13 0.00041 0.00073 -0.00132
O14 -0.00062 -0.00061 -0.00027
O15 0.00018 -0.00083 0.00027
O16 0.00062 0.00127 0.00227
O17 -0.00043 -0.00062 -0.00051
O18 -0.00238 0.00091 -0.00593
O19 0.00018 -0.00023 -0.00081
O20 0.00021 -0.00042 0.00039
O21 -0.00078 -0.00133 -0.00228
O22 0.00017 0.00099 0.00072
O23 -0.00013 0.00015 -0.00035
O24 0.00011 0.00016 0.00045
Cl1 0.00000 0.00107 -0.00096
Cl2 -0.00012 0.00008 -0.00010
Cl3 0.00944 -0.03264 -0.00416
Cl4 -0.00042 -0.00036 0.00056
Cl5 0.00063 0.00222 0.00011
Cl6 -0.00002 -0.00005 0.00020
Rb1 -0.00005 0.00015 0.00000
Rb2 -0.00248 0.01696 0.00121
Rb3 -0.00013 -0.00051 0.00041
Rb4 -0.00356 0.00084 -0.00034
Rb5 -0.00008 -0.00029 0.00014
Rb6 0.00010 0.00087 0.00204
Er1 0.00099 -0.00263 -0.00010
Er2 -0.00167 -0.00070 -0.00104
Er3 -0.00068 0.00733 0.00010
Er4 0.00041 0.00098 0.00122

Cl3 moved by 0.00239 -0.01481 -0.00013; energy -73491.854127
O1 0.00117 0.00074 -0.00154
O2 0.00041 0.00024 -0.00056
O3 0.00019 -0.00059 -0.00042
O4 -0.00040 0.00013 0.00134
O5 -0.00075 0.00041 0.00017
O6 -0.00188 -0.00577 -0.00666
O7 0.00022 -0.00026 0.00152
O8 -0.00026 -0.00009 -0.00017
O9 0.00014 -0.00021 -0.00112
O10 -0.00007 -0.00044 -0.00154
O11 -0.00013 0.00015 -0.00008
O12 0.00072 -0.00014 -0.00037
O13 -0.00015 -0.00014 0.00103
O14 0.00015 -0.00039 0.00054
O15 -0.00045 0.00059 -0.00041
O16 0.00061 0.00124 0.00224
O17 -0.00043 -0.00064 -0.00045
O18 0.00222 -0.00106 0.00594
O19 0.00019 -0.00024 -0.00084
O20 0.00018 -0.00040 0.00035
O21 -0.00081 -0.00128 -0.00230
O22 0.00017 0.00099 0.00075
O23 -0.00011 0.00013 -0.00032
O24 0.00013 0.00018 0.00038
Cl1 0.00044 -0.00106 0.00071
Cl2 -0.00017 0.00010 -0.00012
Cl3 -0.00971 0.03276 0.00449
Cl4 0.00032 0.00036 -0.00049
Cl5 -0.00063 -0.00231 0.00016
Cl6 -0.00003 -0.00008 -0.00005
Rb1 -0.00006 0.00018 0.00020
Rb2 0.00273 -0.01699 -0.00114
Rb3 0.00052 0.00075 -0.00072
Rb4 0.00362 -0.00097 0.00045
Rb5 -0.00009 -0.00040 0.00026
Rb6 0.00019 -0.00071 -0.00163
Er1 -0.00014 0.00290 0.00022
Er2 0.00087 0.00105 0.00053
Er3 0.00204 -0.00741 -0.00013
Er4 -0.00099 -0.00136 -0.00012

Cl3 moved by -0.00115 -0.00083 0.01493; energy -73491.853954
O1 -0.00193 0.00196 0.00092
O2 -0.00120 0.00071 0.00038
O3 0.00058 -0.00053 0.00162
O4 -0.00047 0.00013 0.00159
O5 -0.00088 0.00046 0.00015
O6 0.00181 0.00874 0.00135
O7 0.00017 -0.00025 0.00086
O8 -0.00037 0.00007 -0.00082
O9 0.00012 -0.00016 -0.00138
O10 0.00003 -0.00045 -0.00098
O11 -0.00009 0.00003 0.00046
O12 0.00073 -0.00005 -0.00023
O13 -0.00080 -0.00135 0.00118
O14 -0.00160 -0.00298 0.00125
O15 0.00614 0.00240 0.00343
O16 0.00061 0.00131 0.00240
O17 -0.00036 -0.00060 -0.00045
O18 0.00666 -0.00538 0.00452
O19 0.00012 -0.00018 -0.00025
O20 -0.00002 -0.00024 0.00010
O21 -0.00065 -0.00143 -0.00241
O22 0.00020 0.00095 0.00009
O23 0.00016 -0.00003 -0.00007
O24 0.00007 0.00009 0.00040
Cl1 0.00056 -0.00109 0.00100
Cl2 -0.00017 0.00004 0.00197
Cl3 -0.00015 -0.00275 -0.05791
Cl4 -0.00094 0.00065 0.00046
Cl5 0.00002 -0.00008 -0.00564
Cl6 -0.00007 -0.00017 0.00201
Rb1 -0.00019 0.00018 -0.00170
Rb2 0.00070 -0.00104 0.00680
Rb3 0.00084 0.00101 0.00006
Rb4 -0.00267 -0.00090 0.00650
Rb5 0.00003 -0.00024 -0.00170
Rb6 0.00043 0.00137 0.01037
Er1 0.00100 0.00101 -0.00181
Er2 -0.00219 -0.00150 0.00422
Er3 -0.00501 -0.00053 0.02323
Er4 -0.00122 0.00081 -0.00190

Cl3 moved by 0.00115 0.00083 -0.01493; energy -73491.853957
O1 0.00253 -0.00088 -0.00116
O2 0.00147 -0.00065 -0.00035
O3 -0.00052 0.00101 -0.00240
O4 -0.00030 0.00009 0.00097
O5 -0.00064 0.00039 0.00017
O6 -0.00231 -0.00869 -0.00133
O7 0.00028 -0.00026 0.00215
O8 -0.00017 -0.00023 0.00044
O9 0.00013 -0.00023 -0.00075
O10 -0.00015 -0.00042 -0.00208
O11 -0.00017 0.00027 -0.00060
O12 0.00072 -0.00022 -0.00048
O13 0.00106 0.00189 -0.00148
O14 0.00111 0.00191 -0.00098
O15 -0.00623 -0.00257 -0.00353
O16 0.00061 0.00121 0.00211
O17 -0.00050 -0.00066 -0.00051
O18 -0.00671 0.00508 -0.00452
O19 0.00024 -0.00029 -0.00139
O20 0.00039 -0.00055 0.00061
O21 -0.00094 -0.00118 -0.00217
O22 0.00014 0.00103 0.00136
O23 -0.00037 0.00030 -0.00056
O24 0.00017 0.00025 0.00043
Cl1 -0.00013 0.00111 -0.00121
Cl2 -0.00012 0.00014 -0.00220
Cl3 0.00017 0.00283 0.05657
Cl4 0.00086 -0.00067 -0.00037
Cl5 -0.00002 0.00000 0.00584
Cl6 0.00001 0.00004 -0.00187
Rb1 0.00008 0.00015 0.00191
Rb2 -0.00062 0.00112 -0.00671
Rb3 -0.00045 -0.00077 -0.00042
Rb4 0.00261 0.00076 -0.00641
Rb5 -0.00020 -0.00044 0.00210
Rb6 -0.00019 -0.00137 -0.01081
Er1 -0.00018 -0.00073 0.00201
Er2 0.00140 0.00181 -0.00460
Er3 0.00625 0.00061 -0.02073
Er4 0.00064 -0.00116 0.00303

Cl4 moved by 0.01500 -0.00004 0.00019; energy -73491.854101
O1 0.00036 0.00050 -0.00014
O2 0.00020 0.00001 0.00000
O3 0.00000 0.00026 -0.00039
O4 -0.00037 0.00009 0.00109
O5 -0.00004 0.00012 0.00004
O6 -0.00047 -0.00003 -0.00019
O7 0.00022 -0.00026 0.00156
O8 -0.00026 -0.00008 -0.00016
O9 0.00017 -0.00031 -0.00099
O10 -0.00006 -0.00044 -0.00158
O11 -0.00014 0.00015 -0.00009
O12 0.00015 0.00019 -0.00022
O13 0.00015 0.00032 -0.00019
O14 -0.00022 -0.00049 0.00012
O15 -0.00021 -0.00013 -0.00010
O16 0.00046 0.00094 0.00184
O17 -0.00043 -0.00056 0.00001
O18 -0.00027 -0.00018 0.00002
O19 0.00019 -0.00024 -0.00083
O20 0.00019 -0.00040 0.00035
O21 -0.00032 -0.00081 -0.00215
O22 0.00016 0.00099 0.00075
O23 -0.00011 0.00013 -0.00032
O24 0.00027 -0.00012 0.00013
Cl1 0.00298 0.00220 0.00021
Cl2 -0.00015 0.00009 -0.00014
Cl3 0.00180 0.00001 -0.00053
Cl4 -0.03736 0.00061 -0.00123
Cl5 -0.00016 -0.00034 0.00054
Cl6 -0.00003 -0.00006 0.00005
Rb1 -0.00005 0.00017 0.00012
Rb2 -0.00053 -0.00058 0.00083
Rb3 0.00208 -0.00259 -0.00008
Rb4 0.00101 -0.00002 0.00085
Rb5 -0.00008 -0.00035 0.00022
Rb6 0.03010 0.00113 0.00002
Er1 0.00041 0.00019 0.00018
Er2 -0.00026 0.00017 -0.00042
Er3 0.00088 -0.00009 0.00036
Er4 -0.00030 -0.00020 0.00053

Cl4 moved by -0.01500 0.00004 -0.00019; energy -73491.854103
O1 0.00027 0.00056 -0.00011
O2 0.00010 0.00003 0.00003
O3 0.00006 0.00022 -0.00036
O4 -0.00040 0.00014 0.00147
O5 -0.00149 0.00073 0.00028
O6 -0.00005 -0.00002 0.00024
O7 0.00022 -0.00026 0.00147
O8 -0.00027 -0.00008 -0.00020
O9 0.00008 -0.00008 -0.00114
O10 -0.00006 -0.00044 -0.00150
O11 -0.00012 0.00015 -0.00005
O12 0.00130 -0.00046 -0.00050
O13 0.00011 0.00026 -0.00011
O14 -0.00026 -0.00053 0.00016
O15 -0.00002 -0.00008 0.00001
O16 0.00076 0.00157 0.00266
O17 -0.00043 -0.00070 -0.00097
O18 0.00013 -0.00003 -0.00005
O19 0.00017 -0.00024 -0.00082
O20 0.00020 -0.00042 0.00039
O21 -0.00126 -0.00179 -0.00243
O22 0.00017 0.00099 0.00072
O23 -0.00012 0.00015 -0.00034
O24 -0.00003 0.00046 0.00070
Cl1 -0.00255 -0.00221 -0.00044
Cl2 -0.00015 0.00009 -0.00007
Cl3 -0.00176 0.00015 0.00100
Cl4 0.03722 -0.00076 0.00161
Cl5 0.00016 0.00026 -0.00033
Cl6 -0.00003 -0.00007 0.00011
Rb1 -0.00005 0.00017 0.00007
Rb2 0.00061 0.00066 -0.00075
Rb3 -0.00169 0.00282 -0.00024
Rb4 -0.00108 -0.00015 -0.00075
Rb5 -0.00008 -0.00034 0.00017
Rb6 -0.02973 -0.00084 0.00012
Er1 0.00044 0.00010 -0.00006
Er2 -0.00055 0.00016 -0.00004
Er3 0.00043 0.00000 -0.00036
Er4 -0.00029 -0.00017 0.00054

Cl4 moved by -0.00239 0.01481 0.00013; energy -73491.854202
O1 0.00027 0.00063 -0.00017
O2 0.00012 0.00009 0.00001
O3 0.00008 0.00014 -0.00045
O4 -0.00046 0.00022 0.00195
O5 -0.00078 0.00054 0.00027
O6 -0.00022 0.00017 -0.00026
O7 0.00022 -0.00026 0.00152
O8 -0.00026 -0.00009 -0.00013
O9 0.00015 -0.00011 -0.00158
O10 -0.00007 -0.00043 -0.00155
O11 -0.00013 0.00015 -0.00012
O12 0.00077 -0.00014 -0.00046
O13 0.00013 0.00022 -0.00013
O14 -0.00024 -0.00057 0.00013
O15 -0.00005 0.00001 -0.00009
O16 0.00042 0.00098 0.00177
O17 -0.00041 -0.00069 -0.00120
O18 -0.00017 -0.00025 0.00010
O19 0.00019 -0.00025 -0.00084
O20 0.00017 -0.00040 0.00035
O21 -0.00037 -0.00083 -0.00206
O22 0.00017 0.00099 0.00075
O23 -0.00009 0.00013 -0.00031
O24 -0.00011 0.00057 0.00074
Cl1 0.00198 0.00346 0.00027
Cl2 -0.00015 0.00009 -0.00015
Cl3 -0.00050 -0.00032 0.00095
Cl4 0.00655 -0.02326 -0.00165
Cl5 -0.00011 0.00087 -0.00061
Cl6 -0.00002 -0.00006 0.00004
Rb1 -0.00005 0.00016 0.00013
Rb2 -0.00040 -0.00067 0.00102
Rb3 -0.00188 0.01748 -0.00021
Rb4 -0.00010 0.00086 0.00124
Rb5 -0.00009 -0.00035 0.00023
Rb6 -0.00474 0.00092 -0.00004
Er1 0.00039 0.00026 0.00022
Er2 -0.00050 0.00017 0.00024
Er3 0.00057 -0.00027 -0.00034
Er4 -0.00030 -0.00018 0.00049

Cl4 moved by 0.00239 -0.01481 -0.00013; energy -73491.854201
O1 0.00036 0.00042 -0.00008
O2 0.00019 -0.00005 0.00003
O3 -0.00002 0.00034 -0.00028
O4 -0.00031 0.00000 0.00060
O5 -0.00074 0.00030 0.00005
O6 -0.00031 -0.00023 0.00030
O7 0.00022 -0.00026 0.00151
O8 -0.00027 -0.00008 -0.00023
O9 0.00011 -0.00028 -0.00054
O10 -0.00005 -0.00045 -0.00153
O11 -0.00013 0.00015 -0.00003
O12 0.00067 -0.00013 -0.00025
O13 0.00014 0.00036 -0.00018
O14 -0.00024 -0.00046 0.00016
O15 -0.00018 -0.00023 0.00002
O16 0.00080 0.00153 0.00273
O17 -0.00045 -0.00057 0.00022
O18 0.00002 0.00005 -0.00016
O19 0.00018 -0.00023 -0.00081
O20 0.00022 -0.00042 0.00039
O21 -0.00121 -0.00177 -0.00252
O22 0.00017 0.00099 0.00072
O23 -0.00014 0.00015 -0.00035
O24 0.00034 -0.00022 0.00010
Cl1 -0.00156 -0.00347 -0.00051
Cl2 -0.00015 0.00009 -0.00007
Cl3 0.00054 0.00046 -0.00054
Cl4 -0.00661 0.02330 0.00175
Cl5 0.00012 -0.00095 0.00088
Cl6 -0.00003 -0.00007 0.00012
Rb1 -0.00006 0.00017 0.00006
Rb2 0.00049 0.00073 -0.00094
Rb3 0.00230 -0.01722 -0.00008
Rb4 0.00004 -0.00104 -0.00113
Rb5 -0.00008 -0.00035 0.00015
Rb6 0.00496 -0.00080 0.00044
Er1 0.00043 0.00003 -0.00012
Er2 -0.00028 0.00017 -0.00074
Er3 0.00074 0.00018 0.00037
Er4 -0.00028 -0.00018 0.00056

Cl4 moved by -0.00115 -0.00083 0.01493; energy -73491.854234
O1 0.00025 0.00073 0.00146
O2 0.00028 0.00021 0.00083
O3 0.00003 0.00035 0.00170
O4 -0.00033 0.00002 0.00117
O5 -0.00037 0.00038 0.00030
O6 -0.00033 0.00034 0.00151
O7 0.00017 -0.00025 0.00095
O8 -0.00035 0.00004 -0.00072
O9 0.00009 0.00011 -0.00079
O10 0.00002 -0.00045 -0.00106
O11 -0.00010 0.00005 0.00036
O12 0.00042 -0.00004 -0.00035
O13 0.00021 0.00012 0.00055
O14 -0.00034 -0.00062 0.00122
O15 0.00000 -0.00024 0.00185
O16 0.00072 0.00144 0.00223
O17 -0.00051 -0.00050 -0.00062
O18 -0.00072 -0.00085 0.00264
O19 0.00013 -0.00019 -0.00038
O20 0.00005 -0.00029 0.00019
O21 -0.00142 -0.00181 -0.00173
O22 0.00019 0.00096 0.00023
O23 0.00008 0.00002 -0.00016
O24 0.00037 -0.00034 0.00093
Cl1 0.00009 -0.00019 -0.00387
Cl2 -0.00020 0.00011 0.00163
Cl3 -0.00059 0.00055 0.00064
Cl4 0.00156 -0.00055 -0.01981
Cl5 0.00017 -0.00056 0.00058
Cl6 -0.00006 -0.00014 0.00184
Rb1 -0.00016 0.00025 -0.00141
Rb2 0.00087 0.00108 0.00032
Rb3 0.00016 -0.00035 0.00437
Rb4 0.00078 0.00105 0.01234
Rb5 -0.00006 -0.00031 -0.00125
Rb6 -0.00191 -0.00023 0.00446
Er1 0.00044 0.00035 -0.00282
Er2 0.00045 -0.00013 -0.00336
Er3 0.00015 -0.00024 -0.00282
Er4 -0.00027 0.00012 -0.00306

Cl4 moved by 0.00115 0.00083 -0.01493; energy -73491.854238
O1 0.00038 0.00032 -0.00170
O2 0.00003 -0.00016 -0.00080
O3 0.00003 0.00013 -0.00246
O4 -0.00044 0.00020 0.00138
O5 -0.00117 0.00046 0.00001
O6 -0.00019 -0.00039 -0.00147
O7 0.00027 -0.00027 0.00207
O8 -0.00018 -0.00020 0.00034
O9 0.00017 -0.00051 -0.00134
O10 -0.00014 -0.00043 -0.00201
O11 -0.00017 0.00025 -0.00049
O12 0.00102 -0.00023 -0.00038
O13 0.00006 0.00045 -0.00085
O14 -0.00013 -0.00040 -0.00095
O15 -0.00023 0.00003 -0.00198
O16 0.00050 0.00107 0.00226
O17 -0.00034 -0.00076 -0.00035
O18 0.00055 0.00063 -0.00265
O19 0.00024 -0.00028 -0.00126
O20 0.00033 -0.00051 0.00053
O21 -0.00013 -0.00076 -0.00287
O22 0.00014 0.00102 0.00123
O23 -0.00029 0.00025 -0.00049
O24 -0.00014 0.00069 -0.00011
Cl1 0.00036 0.00021 0.00366
Cl2 -0.00009 0.00008 -0.00184
Cl3 0.00062 -0.00040 -0.00023
Cl4 -0.00175 0.00042 0.01906
Cl5 -0.00017 0.00048 -0.00037
Cl6 0.00001 0.00001 -0.00169
Rb1 0.00005 0.00008 0.00162
Rb2 -0.00077 -0.00100 -0.00020
Rb3 0.00022 0.00059 -0.00470
Rb4 -0.00078 -0.00112 -0.01135
Rb5 -0.00011 -0.00038 0.00165
Rb6 0.00222 0.00036 -0.00403
Er1 0.00040 -0.00007 0.00297
Er2 -0.00124 0.00045 0.00289
Er3 0.00115 0.00016 0.00285
Er4 -0.00031 -0.00048 0.00414

Cl5 moved by 0.01500 -0.00004 0.00019; energy -73491.854031
O1 0.00044 -0.00262 0.00316
O2 0.00037 0.00037 -0.00001
O3 0.00027 -0.00062 -0.00095
O4 -0.00039 0.00011 0.00128
O5 -0.00077 0.00043 0.00016
O6 0.01001 0.00220 -0.00763
O7 0.00023 -0.00026 0.00154
O8 -0.00026 -0.00008 -0.00017
O9 0.00012 -0.00021 -0.00103
O10 -0.00007 -0.00044 -0.00156
O11 -0.00013 0.00015 -0.00009
O12 0.00074 -0.00014 -0.00036
O13 0.00098 0.00063 0.00093
O14 -0.00001 0.00058 0.00170
O15 -0.00008 0.00064 -0.00046
O16 0.00061 0.00126 0.00225
O17 -0.00043 -0.00063 -0.00049
O18 0.00069 -0.00069 -0.00050
O19 0.00018 -0.00024 -0.00085
O20 0.00022 -0.00042 0.00040
O21 -0.00080 -0.00130 -0.00228
O22 0.00017 0.00099 0.00076
O23 -0.00014 0.00015 -0.00035
O24 0.00013 0.00017 0.00045
Cl1 0.00059 -0.00004 -0.00055
Cl2 -0.00020 0.00009 -0.00011
Cl3 0.00186 0.00100 0.00036
Cl4 -0.00020 -0.00016 0.00019
Cl5 -0.04697 0.00017 0.00607
Cl6 0.00006 -0.00002 -0.00001
Rb1 0.00000 0.00017 0.00019
Rb2 0.02921 0.00210 -0.00254
Rb3 0.00076 0.00030 0.00173
Rb4 0.00167 -0.00322 -0.00011
Rb5 -0.00019 -0.00039 0.00017
Rb6 -0.00006 -0.00009 0.00046
Er1 -0.00287 0.00135 0.00033
Er2 0.00447 0.00042 -0.00246
Er3 -0.00153 -0.00219 -0.00015
Er4 0.00129 0.00047 0.00067

Cl5 moved by -0.01500 0.00004 -0.00019; energy -73491.854031
O1 0.00016 0.00366 -0.00339
O2 -0.00009 -0.00033 0.00004
O3 -0.00017 0.00106 0.00019
O4 -0.00039 0.00012 0.00128
O5 -0.00076 0.00042 0.00016
O6 -0.01064 -0.00232 0.00788
O7 0.00022 -0.00026 0.00149
O8 -0.00027 -0.00008 -0.00020
O9 0.00013 -0.00018 -0.00110
O10 -0.00006 -0.00044 -0.00152
O11 -0.00013 0.00015 -0.00006
O12 0.00072 -0.00013 -0.00035
O13 -0.00072 -0.00006 -0.00124
O14 -0.00049 -0.00160 -0.00141
O15 -0.00012 -0.00081 0.00036
O16 0.00061 0.00126 0.00226
O17 -0.00043 -0.00063 -0.00046
O18 -0.00083 0.00049 0.00050
O19 0.00018 -0.00024 -0.00080
O20 0.00017 -0.00039 0.00034
O21 -0.00079 -0.00130 -0.00230
O22 0.00017 0.00099 0.00070
O23 -0.00009 0.00013 -0.00031
O24 0.00011 0.00016 0.00038
Cl1 -0.00014 0.00004 0.00030
Cl2 -0.00009 0.00009 -0.00010
Cl3 -0.00182 -0.00085 0.00008
Cl4 0.00011 0.00015 -0.00012
Cl5 0.04674 -0.00051 -0.00577
Cl6 -0.00012 -0.00011 0.00017
Rb1 -0.00010 0.00017 0.00001
Rb2 -0.02879 -0.00174 0.00238
Rb3 -0.00034 -0.00005 -0.00200
Rb4 -0.00171 0.00309 0.00024
Rb5 0.00002 -0.00030 0.00022
Rb6 0.00034 0.00023 -0.00007
Er1 0.00370 -0.00107 -0.00026
Er2 -0.00529 -0.00007 0.00199
Er3 0.00283 0.00211 0.00013
Er4 -0.00187 -0.00084 0.00039

Cl5 moved by -0.00239 0.01481 0.00013; energy -73491.854154
O1 -0.00138 0.00402 -0.00517
O2 -0.00054 0.00062 -0.00115
O3 0.00118 -0.00152 -0.00103
O4 -0.00039 0.00011 0.00130
O5 -0.00077 0.00043 0.00017
O6 0.00171 -0.00207 -0.00105
O7 0.00022 -0.00026 0.00153
O8 -0.00026 -0.00009 -0.00017
O9 0.00012 -0.00021 -0.00105
O10 -0.00007 -0.00044 -0.00155
O11 -0.00013 0.00015 -0.00009
O12 0.00073 -0.00014 -0.00036
O13 0.00028 0.00129 0.00111
O14 0.00083 0.00025 0.00238
O15 0.00001 0.00015 -0.00015
O16 0.00061 0.00125 0.00224
O17 -0.00043 -0.00063 -0.00049
O18 -0.00097 0.00094 0.00135
O19 0.00018 -0.00024 -0.00084
O20 0.00020 -0.00041 0.00037
O21 -0.00079 -0.00129 -0.00227
O22 0.00017 0.00099 0.00075
O23 -0.00012 0.00014 -0.00033
O24 0.00012 0.00018 0.00043
Cl1 0.00015 -0.00029 -0.00016
Cl2 -0.00019 0.00011 -0.00017
Cl3 0.00078 0.00236 0.00031
Cl4 -0.00030 0.00088 -0.00048
Cl5 0.00783 -0.02951 0.00447
Cl6 -0.00001 -0.00018 -0.00004
Rb1 -0.00004 0.00017 0.00023
Rb2 -0.00377 0.00072 -0.00035
Rb3 0.00021 0.00080 0.00126
Rb4 -0.00333 0.01745 0.00007
Rb5 -0.00012 -0.00046 0.00017
Rb6 0.00000 -0.00035 0.00040
Er1 -0.00031 0.00212 -0.00053
Er2 -0.00238 0.00803 -0.00161
Er3 0.00112 -0.00313 0.00062
Er4 -0.00017 -0.00195 0.00000

Cl5 moved by 0.00239 -0.01481 -0.00013; energy -73491.854156
O1 0.00203 -0.00298 0.00503
O2 0.00086 -0.00057 0.00121
O3 -0.00110 0.00197 0.00027
O4 -0.00038 0.00011 0.00127
O5 -0.00076 0.00042 0.00015
O6 -0.00215 0.00206 0.00105
O7 0.00022 -0.00026 0.00150
O8 -0.00027 -0.00008 -0.00020
O9 0.00013 -0.00019 -0.00108
O10 -0.00006 -0.00044 -0.00153
O11 -0.00013 0.00015 -0.00006
O12 0.00072 -0.00013 -0.00035
O13 -0.00001 -0.00072 -0.00141
O14 -0.00129 -0.00129 -0.00208
O15 -0.00021 -0.00030 0.00005
O16 0.00062 0.00127 0.00227
O17 -0.00043 -0.00063 -0.00046
O18 0.00078 -0.00115 -0.00133
O19 0.00018 -0.00024 -0.00081
O20 0.00019 -0.00041 0.00036
O21 -0.00080 -0.00131 -0.00231
O22 0.00017 0.00099 0.00072
O23 -0.00012 0.00014 -0.00033
O24 0.00012 0.00016 0.00040
Cl1 0.00029 0.00029 -0.00007
Cl2 -0.00010 0.00008 -0.00005
Cl3 -0.00072 -0.00221 0.00012
Cl4 0.00020 -0.00089 0.00053
Cl5 -0.00765 0.02927 -0.00431
Cl6 -0.00005 0.00005 0.00020
Rb1 -0.00006 0.00016 -0.00003
Rb2 0.00374 -0.00068 0.00044
Rb3 0.00018 -0.00055 -0.00153
Rb4 0.00311 -0.01746 0.00005
Rb5 -0.00005 -0.00023 0.00023
Rb6 0.00028 0.00049 -0.00001
Er1 0.00114 -0.00181 0.00067
Er2 0.00157 -0.00771 0.00111
Er3 0.00019 0.00300 -0.00065
Er4 -0.00040 0.00159 0.00104

Cl5 moved by -0.00115 -0.00083 0.01493; energy -73491.853940
O1 0.00294 -0.00419 0.00297
O2 0.00131 -0.00149 0.00009
O3 -0.00387 0.00550 0.00358
O4 -0.00051 0.00016 0.00175
O5 -0.00079 0.00041 0.00014
O6 -0.01197 -0.00239 -0.00006
O7 0.00017 -0.00026 0.00090
O8 -0.00036 0.00006 -0.00076
O9 0.00009 -0.00028 -0.00137
O10 0.00002 -0.00045 -0.00102
O11 -0.00009 0.00004 0.00041
O12 0.00070 -0.00007 -0.00038
O13 0.00175 0.00286 0.00178
O14 0.00104 0.00133 0.00186
O15 -0.00383 -0.00615 0.00199
O16 0.00061 0.00128 0.00239
O17 -0.00033 -0.00057 -0.00015
O18 -0.00030 0.00077 -0.00479
O19 0.00013 -0.00018 -0.00031
O20 0.00004 -0.00029 0.00017
O21 -0.00073 -0.00133 -0.00247
O22 0.00019 0.00095 0.00016
O23 0.00009 0.00001 -0.00014
O24 0.00014 0.00016 0.00027
Cl1 -0.00027 0.00007 0.00101
Cl2 -0.00013 0.00017 0.00182
Cl3 -0.00001 -0.00008 -0.00554
Cl4 0.00040 -0.00073 0.00053
Cl5 0.01052 0.00791 -0.05828
Cl6 -0.00017 -0.00024 0.00191
Rb1 -0.00024 0.00032 -0.00191
Rb2 -0.00170 -0.00111 0.00647
Rb3 0.00122 0.00107 0.01046
Rb4 -0.00027 -0.00051 0.00624
Rb5 0.00003 -0.00031 -0.00148
Rb6 0.00045 0.00043 -0.00031
Er1 0.00051 -0.00124 -0.00048
Er2 0.00277 -0.00335 0.02466
Er3 0.00010 0.00194 0.00810
Er4 0.00033 -0.00024 -0.00009

Cl5 moved by 0.00115 0.00083 -0.01493; energy -73491.853947
O1 -0.00226 0.00517 -0.00319
O2 -0.00098 0.00151 -0.00008
O3 0.00385 -0.00491 -0.00431
O4 -0.00026 0.00007 0.00081
O5 -0.00074 0.00044 0.00019
O6 0.01129 0.00231 0.00006
O7 0.00027 -0.00026 0.00211
O8 -0.00017 -0.00022 0.00039
O9 0.00017 -0.00011 -0.00075
O10 -0.00015 -0.00042 -0.00205
O11 -0.00017 0.00027 -0.00054
O12 0.00075 -0.00020 -0.00033
O13 -0.00145 -0.00223 -0.00203
O14 -0.00149 -0.00232 -0.00158
O15 0.00353 0.00581 -0.00211
O16 0.00061 0.00124 0.00212
O17 -0.00053 -0.00068 -0.00081
O18 0.00014 -0.00098 0.00469
O19 0.00024 -0.00029 -0.00133
O20 0.00033 -0.00051 0.00055
O21 -0.00086 -0.00128 -0.00211
O22 0.00014 0.00103 0.00130
O23 -0.00031 0.00026 -0.00051
O24 0.00010 0.00017 0.00056
Cl1 0.00072 -0.00006 -0.00122
Cl2 -0.00016 0.00001 -0.00204
Cl3 0.00006 0.00023 0.00596
Cl4 -0.00050 0.00072 -0.00044
Cl5 -0.00992 -0.00738 0.05659
Cl6 0.00011 0.00011 -0.00176
Rb1 0.00013 0.00001 0.00211
Rb2 0.00179 0.00116 -0.00633
Rb3 -0.00095 -0.00094 -0.01160
Rb4 0.00023 0.00033 -0.00610
Rb5 -0.00020 -0.00038 0.00188
Rb6 -0.00017 -0.00030 0.00067
Er1 0.00035 0.00151 0.00069
Er2 -0.00388 0.00325 -0.02265
Er3 0.00123 -0.00201 -0.00798
Er4 -0.00092 -0.00014 0.00124

Cl6 moved by 0.01500 -0.00004 0.00019; energy -73491.854019
O1 0.00057 0.00182 0.00169
O2 0.00105 0.00035 0.00114
O3 0.01118 0.00278 -0.00856
O4 -0.00038 0.00011 0.00128
O5 -0.00073 0.00040 0.00016
O6 0.00000 -0.00090 -0.00060
O7 0.00050 0.00006 0.00135
O8 0.00037 0.00072 -0.00002
O9 0.00012 -0.00019 -0.00106
O10 -0.00012 -0.00042 -0.00212
O11 -0.00012 -0.00015 0.00108
O12 0.00069 -0.00012 -0.00035
O13 0.00035 0.00066 -0.00019
O14 -0.00007 -0.00378 0.00351
O15 0.00095 -0.00088 -0.00085
O16 0.00061 0.00124 0.00224
O17 -0.00043 -0.00063 -0.00049
O18 0.00006 0.00064 -0.00041
O19 0.00021 -0.00028 -0.00127
O20 0.00002 -0.00027 0.00013
O21 -0.00079 -0.00129 -0.00226
O22 0.00033 0.00076 0.00077
O23 0.00008 0.00001 -0.00012
O24 0.00012 0.00017 0.00043
Cl1 0.00022 0.00000 -0.00015
Cl2 0.00150 0.00095 0.00002
Cl3 -0.00003 0.00007 0.00020
Cl4 -0.00005 -0.00001 0.00003
Cl5 0.00009 0.00000 0.00001
Cl6 -0.04838 -0.00076 0.00826
Rb1 0.02882 0.00202 -0.00221
Rb2 0.00009 0.00004 0.00015
Rb3 0.00020 0.00012 -0.00013
Rb4 -0.00012 -0.00012 0.00004
Rb5 0.00169 -0.00322 0.00000
Rb6 0.00014 0.00007 0.00021
Er1 0.00554 0.00027 -0.00252
Er2 -0.00402 0.00138 0.00004
Er3 0.00237 0.00072 0.00025
Er4 -0.00267 -0.00237 0.00042

Cl6 moved by -0.01500 0.00004 -0.00019; energy -73491.854019
O1 0.00009 -0.00077 -0.00195
O2 -0.00075 -0.00031 -0.00111
O3 -0.01102 -0.00222 0.00758
O4 -0.00039 0.00012 0.00129
O5 -0.00080 0.00044 0.00016
O6 -0.00057 0.00089 0.00068
O7 -0.00006 -0.00059 0.00166
O8 -0.00091 -0.00087 -0.00033
O9 0.00013 -0.00020 -0.00107
O10 0.00000 -0.00046 -0.00094
O11 -0.00014 0.00045 -0.00122
O12 0.00076 -0.00016 -0.00036
O13 -0.00006 -0.00009 -0.00011
O14 -0.00037 0.00277 -0.00325
O15 -0.00119 0.00065 0.00070
O16 0.00061 0.00127 0.00228
O17 -0.00042 -0.00063 -0.00046
O18 -0.00025 -0.00090 0.00040
O19 0.00016 -0.00020 -0.00037
O20 0.00037 -0.00055 0.00061
O21 -0.00080 -0.00132 -0.00232
O22 0.00001 0.00123 0.00070
O23 -0.00031 0.00027 -0.00054
O24 0.00012 0.00017 0.00040
Cl1 0.00022 0.00001 -0.00007
Cl2 -0.00179 -0.00077 -0.00025
Cl3 0.00008 0.00008 0.00023
Cl4 -0.00005 -0.00001 0.00005
Cl5 -0.00009 -0.00008 0.00022
Cl6 0.04853 0.00082 -0.00829
Rb1 -0.02926 -0.00192 0.00270
Rb2 0.00000 0.00004 -0.00007
Rb3 0.00019 0.00012 -0.00019
Rb4 0.00007 -0.00004 0.00009
Rb5 -0.00188 0.00250 0.00042
Rb6 0.00014 0.00007 0.00016
Er1 -0.00466 0.00000 0.00266
Er2 0.00323 -0.00104 -0.00047
Er3 -0.00105 -0.00080 -0.00024
Er4 0.00208 0.00200 0.00071

Cl6 moved by -0.00239 0.01481 0.00013; energy -73491.854157
O1 0.00158 0.00141 0.00249
O2 0.00023 0.00097 0.00127
O3 0.00229 -0.00185 -0.00156
O4 -0.00038 0.00011 0.00128
O5 -0.00077 0.00042 0.00016
O6 0.00114 -0.00214 -0.00078
O7 0.00073 0.00000 0.00148
O8 0.00016 0.00016 -0.00022
O9 0.00013 -0.00020 -0.00107
O10 -0.00023 -0.00047 -0.00224
O11 -0.00009 0.00001 0.00069
O12 0.00073 -0.00013 -0.00035
O13 -0.00065 0.00094 -0.00139
O14 -0.00209 0.00338 -0.00526
O15 -0.00124 0.00107 0.00164
O16 0.00059 0.00124 0.00222
O17 -0.00043 -0.00063 -0.00046
O18 0.00012 0.00029 -0.00014
O19 0.00015 -0.00020 0.00000
O20 0.00038 -0.00049 0.00056
O21 -0.00078 -0.00129 -0.00225
O22 -0.00005 0.00129 0.00048
O23 -0.00029 0.00022 -0.00052
O24 0.00012 0.00017 0.00039
Cl1 0.00022 0.00000 -0.00021
Cl2 0.00056 0.00233 0.00006
Cl3 -0.00003 0.00009 0.00012
Cl4 -0.00005 0.00000 -0.00002
Cl5 0.00003 -0.00015 -0.00002
Cl6 0.00680 -0.02926 0.00555
Rb1 -0.00403 0.00071 -0.00045
Rb2 0.00006 0.00004 0.00022
Rb3 0.00019 0.00012 -0.00007
Rb4 -0.00006 -0.00020 0.00005
Rb5 -0.00308 0.01635 0.00037
Rb6 0.00014 0.00007 0.00027
Er1 -0.00197 0.00882 -0.00175
Er2 -0.00118 0.00244 -0.00083
Er3 0.00083 -0.00201 -0.00067
Er4 0.00018 -0.00367 0.00102

Cl6 moved by 0.00239 -0.01481 -0.00013; energy -73491.854158
O1 -0.00097 -0.00033 -0.00277
O2 0.00008 -0.00093 -0.00124
O3 -0.00231 0.00228 0.00089
O4 -0.00040 0.00012 0.00129
O5 -0.00076 0.00042 0.00016
O6 -0.00168 0.00211 0.00082
O7 -0.00029 -0.00052 0.00155
O8 -0.00069 -0.00033 -0.00014
O9 0.00012 -0.00019 -0.00106
O10 0.00010 -0.00041 -0.00084
O11 -0.00018 0.00030 -0.00083
O12 0.00072 -0.00014 -0.00036
O13 0.00090 -0.00038 0.00105
O14 0.00159 -0.00439 0.00544
O15 0.00104 -0.00128 -0.00177
O16 0.00063 0.00127 0.00229
O17 -0.00042 -0.00063 -0.00049
O18 -0.00030 -0.00056 0.00010
O19 0.00022 -0.00028 -0.00164
O20 0.00002 -0.00032 0.00018
O21 -0.00081 -0.00132 -0.00233
O22 0.00038 0.00069 0.00100
O23 0.00005 0.00006 -0.00014
O24 0.00012 0.00017 0.00044
Cl1 0.00022 0.00000 -0.00002
Cl2 -0.00086 -0.00216 -0.00029
Cl3 0.00008 0.00007 0.00030
Cl4 -0.00005 -0.00001 0.00009
Cl5 -0.00003 0.00007 0.00026
Cl6 -0.00698 0.02928 -0.00537
Rb1 0.00402 -0.00035 0.00065
Rb2 0.00004 0.00003 -0.00014
Rb3 0.00020 0.00012 -0.00025
Rb4 0.00001 0.00003 0.00009
Rb5 0.00308 -0.01718 0.00006
Rb6 0.00014 0.00007 0.00012
Er1 0.00282 -0.00852 0.00188
Er2 0.00040 -0.00213 0.00033
Er3 0.00048 0.00190 0.00072
Er4 -0.00076 0.00335 0.00007

Cl6 moved by -0.00115 -0.00083 0.01493; energy -73491.853972
O1 0.00172 0.00252 0.00168
O2 0.00187 0.00269 0.00217
O3 -0.01158 -0.00214 -0.00090
O4 -0.00048 0.00016 0.00171
O5 -0.00079 0.00042 0.00016
O6 -0.00440 0.00539 0.00388
O7 -0.00112 -0.00133 0.00217
O8 0.00124 0.00143 0.00062
O9 0.00012 -0.00022 -0.00146
O10 0.00044 -0.00033 -0.00007
O11 -0.00027 -0.00052 0.00139
O12 0.00071 -0.00008 -0.00036
O13 0.00133 -0.00118 -0.00009
O14 0.00234 -0.00514 0.00292
O15 -0.00056 0.00093 -0.00489
O16 0.00063 0.00132 0.00242
O17 -0.00036 -0.00060 -0.00020
O18 -0.00417 -0.00637 0.00188
O19 0.00019 -0.00021 -0.00065
O20 0.00062 -0.00080 0.00080
O21 -0.00074 -0.00136 -0.00247
O22 -0.00026 0.00159 0.00157
O23 -0.00061 0.00048 -0.00080
O24 0.00010 0.00013 0.00016
Cl1 0.00026 0.00002 0.00166
Cl2 -0.00029 -0.00025 -0.00525
Cl3 0.00004 0.00019 0.00218
Cl4 -0.00010 -0.00007 0.00181
Cl5 -0.00012 -0.00019 0.00197
Cl6 0.01244 0.00879 -0.05304
Rb1 -0.00196 -0.00110 0.00580
Rb2 -0.00011 0.00019 -0.00205
Rb3 0.00020 0.00013 -0.00199
Rb4 0.00006 -0.00011 -0.00168
Rb5 -0.00039 -0.00081 0.00531
Rb6 0.00015 0.00005 -0.00161
Er1 0.00374 -0.00381 0.02778
Er2 -0.00048 -0.00112 -0.00044
Er3 0.00154 -0.00026 -0.00047
Er4 -0.00098 0.00155 0.00849

Cl6 moved by 0.00115 0.00083 -0.01493; energy -73491.853954
O1 -0.00112 -0.00150 -0.00194
O2 -0.00159 -0.00271 -0.00221
O3 0.01179 0.00265 0.00018
O4 -0.00030 0.00007 0.00085
O5 -0.00074 0.00043 0.00016
O6 0.00396 -0.00555 -0.00384
O7 0.00149 0.00075 0.00085
O8 -0.00171 -0.00153 -0.00100
O9 0.00013 -0.00017 -0.00067
O10 -0.00054 -0.00054 -0.00290
O11 0.00000 0.00080 -0.00143
O12 0.00074 -0.00019 -0.00036
O13 -0.00109 0.00177 -0.00019
O14 -0.00285 0.00418 -0.00268
O15 0.00033 -0.00114 0.00483
O16 0.00059 0.00120 0.00209
O17 -0.00050 -0.00066 -0.00075
O18 0.00411 0.00628 -0.00188
O19 0.00017 -0.00026 -0.00094
O20 -0.00030 0.00004 -0.00015
O21 -0.00085 -0.00124 -0.00211
O22 0.00057 0.00042 -0.00011
O23 0.00046 -0.00025 0.00022
O24 0.00013 0.00021 0.00067
Cl1 0.00019 -0.00002 -0.00186
Cl2 0.00000 0.00043 0.00499
Cl3 0.00000 -0.00003 -0.00173
Cl4 0.00000 0.00006 -0.00172
Cl5 0.00013 0.00011 -0.00171
Cl6 -0.01300 -0.00953 0.05596
Rb1 0.00184 0.00145 -0.00561
Rb2 0.00020 -0.00012 0.00212
Rb3 0.00019 0.00011 0.00164
Rb4 -0.00012 -0.00006 0.00179
Rb5 0.00021 0.00013 -0.00488
Rb6 0.00013 0.00009 0.00197
Er1 -0.00255 0.00460 -0.03040
Er2 -0.00031 0.00145 -0.00013
Er3 -0.00024 0.00019 0.00040
Er4 0.00042 -0.00192 -0.00745

Rb1 moved by 0.01500 -0.00004 0.00019; energy -73491.854073
O1 0.00044 0.00085 0.00047
O2 0.00007 0.00038 0.00095
O3 0.00312 -0.00167 0.00398
O4 -0.00037 0.00010 0.00125
O5 -0.00070 0.00039 0.00016
O6 -0.00064 -0.00020 -0.00041
O7 0.00059 -0.00042 0.00252
O8 0.00062 -0.00070 -0.00191
O9 0.00012 -0.00019 -0.00104
O10 -0.00008 -0.00041 -0.00204
O11 -0.00007 -0.00002 0.00004
O12 0.00067 -0.00010 -0.00035
O13 0.00029 0.00043 -0.00019
O14 -0.00060 -0.00114 0.00094
O15 0.00131 -0.00144 -0.00144
O16 0.00061 0.00123 0.00221
O17 -0.00044 -0.00063 -0.00052
O18 -0.00046 0.00009 -0.00062
O19 0.00018 -0.00026 -0.00081
O20 0.00059 -0.00006 -0.00006
O21 -0.00079 -0.00127 -0.00223
O22 0.00017 0.00097 0.00078
O23 -0.00021 0.00021 -0.00039
O24 0.00012 0.00017 0.00045
Cl1 0.00022 0.00000 -0.00026
Cl2 0.00165 -0.00180 0.00064
Cl3 -0.00001 0.00007 0.00005
Cl4 -0.00005 0.00000 -0.00009
Cl5 0.00006 -0.00002 -0.00010
Cl6 0.02916 0.00065 0.00037
Rb1 -0.04110 0.00292 -0.00507
Rb2 0.00009 0.00004 0.00021
Rb3 0.00020 0.00012 -0.00002
Rb4 -0.00010 -0.00011 0.00018
Rb5 0.00409 0.00336 0.00015
Rb6 0.00014 0.00007 0.00033
Er1 0.00558 -0.00018 0.00164
Er2 -0.00381 0.00093 0.00006
Er3 0.00216 0.00018 0.00052
Er4 -0.00285 -0.00255 -0.00032

Rb1 moved by -0.01500 0.00004 -0.00019; energy -73491.854076
O1 0.00020 0.00022 -0.00070
O2 0.00025 -0.00034 -0.00092
O3 -0.00307 0.00216 -0.00476
O4 -0.00041 0.00012 0.00131
O5 -0.00083 0.00046 0.00016
O6 0.00009 0.00015 0.00046
O7 -0.00013 -0.00011 0.00054
O8 -0.00118 0.00056 0.00160
O9 0.00013 -0.00020 -0.00109
O10 -0.00004 -0.00046 -0.00105
O11 -0.00020 0.00032 -0.00018
O12 0.00079 -0.00017 -0.00037
O13 -0.00002 0.00014 -0.00012
O14 0.00014 0.00010 -0.00065
O15 -0.00158 0.00120 0.00130
O16 0.00062 0.00129 0.00231
O17 -0.00042 -0.00063 -0.00044
O18 0.00030 -0.00031 0.00058
O19 0.00019 -0.00021 -0.00085
O20 -0.00022 -0.00076 0.00080
O21 -0.00080 -0.00133 -0.00235
O22 0.00017 0.00101 0.00069
O23 -0.00001 0.00007 -0.00026
O24 0.00012 0.00017 0.00038
Cl1 0.00022 0.00001 0.00003
Cl2 -0.00195 0.00195 -0.00085
Cl3 0.00006 0.00008 0.00037
Cl4 -0.00005 -0.00002 0.00016
Cl5 -0.00005 -0.00006 0.00033
Cl6 -0.02885 -0.00055 -0.00050
Rb1 0.04064 -0.00275 0.00551
Rb2 0.00001 0.00004 -0.00011
Rb3 0.00019 0.00012 -0.00030
Rb4 0.00004 -0.00006 -0.00004
Rb5 -0.00424 -0.00410 0.00023
Rb6 0.00015 0.00007 0.00006
Er1 -0.00469 0.00049 -0.00164
Er2 0.00300 -0.00059 -0.00044
Er3 -0.00083 -0.00026 -0.00050
Er4 0.00225 0.00217 0.00143

Rb1 moved by -0.00239 0.01481 0.00013; energy -73491.854145
O1 0.00019 0.00059 -0.00050
O2 0.00059 0.00015 -0.00082
O3 -0.00259 0.00592 -0.00785
O4 -0.00040 0.00012 0.00127
O5 -0.00078 0.00043 0.00016
O6 -0.00033 0.00090 0.00023
O7 0.00004 -0.00017 0.00105
O8 -0.00120 0.00045 0.00189
O9 0.00012 -0.00019 -0.00104
O10 -0.00005 -0.00042 -0.00135
O11 -0.00024 0.00030 -0.00054
O12 0.00074 -0.00015 -0.00037
O13 -0.00005 -0.00017 0.00013
O14 -0.00090 -0.00145 0.00091
O15 -0.00060 -0.00097 -0.00417
O16 0.00064 0.00128 0.00233
O17 -0.00043 -0.00063 -0.00053
O18 0.00013 -0.00132 0.00041
O19 0.00019 -0.00022 -0.00092
O20 0.00074 -0.00013 0.00011
O21 -0.00082 -0.00133 -0.00237
O22 0.00019 0.00100 0.00091
O23 -0.00030 0.00045 -0.00085
O24 0.00011 0.00016 0.00049
Cl1 0.00022 0.00001 -0.00001
Cl2 -0.00329 0.01643 -0.00084
Cl3 0.00006 0.00007 0.00023
Cl4 -0.00005 -0.00002 0.00012
Cl5 -0.00001 -0.00004 0.00028
Cl6 -0.00277 0.00067 -0.00099
Rb1 0.00902 -0.03083 0.01492
Rb2 0.00004 0.00003 -0.00009
Rb3 0.00019 0.00011 -0.00027
Rb4 -0.00001 -0.00003 0.00001
Rb5 0.00320 0.00473 0.00080
Rb6 0.00015 0.00008 0.00011
Er1 -0.00184 -0.00096 -0.00192
Er2 0.00059 -0.00446 -0.00011
Er3 0.00133 0.00103 0.00093
Er4 -0.00187 0.00858 -0.00161

Rb1 moved by 0.00239 -0.01481 -0.00013; energy -73491.854139
O1 0.00044 0.00045 0.00026
O2 -0.00029 -0.00013 0.00085
O3 0.00257 -0.00538 0.00683
O4 -0.00038 0.00011 0.00130
O5 -0.00075 0.00041 0.00016
O6 -0.00020 -0.00096 -0.00018
O7 0.00041 -0.00035 0.00198
O8 0.00064 -0.00060 -0.00221
O9 0.00013 -0.00020 -0.00109
O10 -0.00007 -0.00045 -0.00173
O11 -0.00003 0.00000 0.00040
O12 0.00071 -0.00012 -0.00035
O13 0.00031 0.00076 -0.00042
O14 0.00041 0.00043 -0.00062
O15 0.00038 0.00068 0.00406
O16 0.00058 0.00123 0.00219
O17 -0.00043 -0.00063 -0.00042
O18 -0.00028 0.00112 -0.00043
O19 0.00018 -0.00025 -0.00073
O20 -0.00037 -0.00069 0.00064
O21 -0.00077 -0.00127 -0.00221
O22 0.00015 0.00098 0.00056
O23 0.00007 -0.00017 0.00020
O24 0.00013 0.00017 0.00034
Cl1 0.00022 -0.00001 -0.00021
Cl2 0.00315 -0.01628 0.00061
Cl3 -0.00001 0.00009 0.00019
Cl4 -0.00005 0.00000 -0.00005
Cl5 0.00001 -0.00004 -0.00005
Cl6 0.00262 -0.00083 0.00115
Rb1 -0.00902 0.03126 -0.01445
Rb2 0.00005 0.00004 0.00018
Rb3 0.00020 0.00012 -0.00005
Rb4 -0.00004 -0.00014 0.00013
Rb5 -0.00342 -0.00544 -0.00043
Rb6 0.00014 0.00006 0.00027
Er1 0.00270 0.00122 0.00209
Er2 -0.00139 0.00482 -0.00028
Er3 -0.00001 -0.00110 -0.00092
Er4 0.00127 -0.00896 0.00253

Rb1 moved by -0.00115 -0.00083 0.01493; energy -73491.854040
O1 0.00133 -0.00006 -0.00103
O2 0.00116 -0.00116 -0.00118
O3 0.00424 -0.00781 0.02283
O4 -0.00031 0.00008 0.00093
O5 -0.00075 0.00044 0.00017
O6 -0.00132 -0.00006 -0.00210
O7 0.00018 -0.00039 0.00058
O8 -0.00174 0.00143 -0.00050
O9 0.00014 -0.00018 -0.00077
O10 0.00033 -0.00044 -0.00002
O11 -0.00036 -0.00011 0.00262
O12 0.00076 -0.00019 -0.00038
O13 0.00064 0.00116 -0.00017
O14 0.00080 0.00026 -0.00026
O15 -0.00228 -0.00460 -0.00085
O16 0.00059 0.00121 0.00209
O17 -0.00048 -0.00065 -0.00068
O18 0.00024 -0.00029 -0.00189
O19 0.00023 -0.00010 0.00088
O20 -0.00144 -0.00021 0.00033
O21 -0.00083 -0.00125 -0.00212
O22 0.00002 0.00082 -0.00089
O23 0.00100 -0.00100 0.00123
O24 0.00014 0.00020 0.00056
Cl1 0.00019 -0.00002 -0.00162
Cl2 -0.00045 0.00075 0.00587
Cl3 0.00008 0.00000 -0.00157
Cl4 0.00000 0.00005 -0.00146
Cl5 0.00011 0.00013 -0.00186
Cl6 -0.00484 -0.00117 0.00556
Rb1 -0.00138 0.01576 -0.04471
Rb2 0.00014 -0.00009 0.00162
Rb3 0.00019 0.00012 0.00140
Rb4 -0.00002 -0.00003 0.00154
Rb5 -0.00001 -0.00043 -0.00468
Rb6 0.00014 0.00008 0.00170
Er1 0.00419 -0.00114 0.00144
Er2 -0.00038 0.00185 0.01490
Er3 0.00061 0.00066 0.00235
Er4 -0.00082 -0.00361 0.00024

Rb1 moved by 0.00115 0.00083 -0.01493; energy -73491.854030
O1 -0.00071 0.00113 0.00078
O2 -0.00087 0.00122 0.00121
O3 -0.00473 0.00902 -0.02513
O4 -0.00046 0.00015 0.00163
O5 -0.00077 0.00041 0.00015
O6 0.00082 0.00000 0.00218
O7 0.00028 -0.00014 0.00242
O8 0.00112 -0.00151 0.00017
O9 0.00012 -0.00021 -0.00136
O10 -0.00044 -0.00044 -0.00300
O11 0.00009 0.00041 -0.00268
O12 0.00070 -0.00008 -0.00034
O13 -0.00038 -0.00060 -0.00014
O14 -0.00129 -0.00129 0.00052
O15 0.00206 0.00441 0.00059
O16 0.00064 0.00131 0.00242
O17 -0.00037 -0.00060 -0.00028
O18 -0.00040 0.00009 0.00187
O19 0.00014 -0.00037 -0.00248
O20 0.00170 -0.00059 0.00036
O21 -0.00076 -0.00136 -0.00246
O22 0.00032 0.00116 0.00232
O23 -0.00113 0.00120 -0.00178
O24 0.00010 0.00013 0.00027
Cl1 0.00025 0.00002 0.00141
Cl2 0.00014 -0.00058 -0.00615
Cl3 -0.00004 0.00015 0.00202
Cl4 -0.00009 -0.00007 0.00154
Cl5 -0.00010 -0.00021 0.00211
Cl6 0.00487 0.00104 -0.00541
Rb1 0.00196 -0.01624 0.04660
Rb2 -0.00005 0.00017 -0.00155
Rb3 0.00020 0.00012 -0.00174
Rb4 -0.00003 -0.00013 -0.00142
Rb5 -0.00014 -0.00023 0.00514
Rb6 0.00015 0.00006 -0.00134
Er1 -0.00343 0.00143 -0.00126
Er2 -0.00039 -0.00155 -0.01568
Er3 0.00067 -0.00074 -0.00235
Er4 0.00026 0.00330 0.00092

Rb2 moved by 0.01500 -0.00004 0.00019; energy -73491.854070
O1 -0.00004 -0.00006 0.00058
O2 0.00028 0.00014 -0.00003
O3 -0.00031 0.00011 -0.00079
O4 -0.00038 0.00010 0.00124
O5 -0.00077 0.00043 0.00016
O6 0.00235 -0.00179 0.00404
O7 0.00023 -0.00026 0.00156
O8 -0.00026 -0.00009 -0.00013
O9 0.00012 -0.00019 -0.00100
O10 -0.00007 -0.00044 -0.00158
O11 -0.00013 0.00016 -0.00012
O12 0.00074 -0.00015 -0.00036
O13 0.00006 0.00062 0.00076
O14 -0.00014 -0.00019 0.00073
O15 -0.00039 -0.00001 -0.00058
O16 0.00061 0.00126 0.00224
O17 -0.00044 -0.00062 -0.00053
O18 0.00137 -0.00138 -0.00146
O19 0.00019 -0.00024 -0.00087
O20 0.00023 -0.00043 0.00041
O21 -0.00081 -0.00130 -0.00229
O22 0.00017 0.00099 0.00079
O23 -0.00015 0.00016 -0.00036
O24 0.00014 0.00017 0.00048
Cl1 0.00083 -0.00007 0.00028
Cl2 -0.00017 0.00009 -0.00023
Cl3 0.00178 -0.00229 0.00097
Cl4 -0.00061 -0.00054 0.00079
Cl5 0.02877 0.00068 0.00086
Cl6 0.00002 -0.00004 -0.00010
Rb1 -0.00001 0.00016 0.00022
Rb2 -0.04142 0.00348 -0.00786
Rb3 0.00297 -0.00015 -0.00126
Rb4 0.00456 0.00422 0.00024
Rb5 -0.00015 -0.00038 0.00027
Rb6 -0.00018 -0.00056 0.00096
Er1 -0.00274 0.00070 0.00040
Er2 0.00434 -0.00027 0.00139
Er3 -0.00171 -0.00210 -0.00081
Er4 0.00112 0.00006 0.00110

Rb2 moved by -0.01500 0.00004 -0.00019; energy -73491.854067
O1 0.00065 0.00112 -0.00084
O2 0.00002 -0.00010 0.00006
O3 0.00039 0.00036 0.00004
O4 -0.00040 0.00013 0.00132
O5 -0.00076 0.00042 0.00017
O6 -0.00288 0.00174 -0.00398
O7 0.00022 -0.00026 0.00146
O8 -0.00027 -0.00007 -0.00023
O9 0.00013 -0.00020 -0.00113
O10 -0.00006 -0.00044 -0.00149
O11 -0.00013 0.00014 -0.00003
O12 0.00071 -0.00012 -0.00035
O13 0.00019 -0.00005 -0.00107
O14 -0.00035 -0.00084 -0.00046
O15 0.00017 -0.00019 0.00049
O16 0.00061 0.00125 0.00227
O17 -0.00042 -0.00064 -0.00043
O18 -0.00149 0.00120 0.00146
O19 0.00018 -0.00023 -0.00077
O20 0.00017 -0.00039 0.00033
O21 -0.00078 -0.00130 -0.00229
O22 0.00017 0.00099 0.00068
O23 -0.00008 0.00012 -0.00030
O24 0.00010 0.00016 0.00035
Cl1 -0.00039 0.00008 -0.00048
Cl2 -0.00012 0.00009 0.00001
Cl3 -0.00172 0.00248 -0.00054
Cl4 0.00053 0.00053 -0.00071
Cl5 -0.02914 -0.00106 -0.00036
Cl6 -0.00008 -0.00009 0.00026
Rb1 -0.00009 0.00017 -0.00002
Rb2 0.04187 -0.00323 0.00766
Rb3 -0.00259 0.00038 0.00089
Rb4 -0.00461 -0.00431 -0.00008
Rb5 -0.00002 -0.00031 0.00012
Rb6 0.00048 0.00070 -0.00057
Er1 0.00359 -0.00043 -0.00036
Er2 -0.00517 0.00058 -0.00176
Er3 0.00304 0.00202 0.00078
Er4 -0.00172 -0.00043 -0.00003

Rb2 moved by -0.00239 0.01481 0.00013; energy -73491.854129
O1 -0.00028 -0.00042 0.00063
O2 0.00000 -0.00045 0.00026
O3 -0.00006 0.00115 -0.00016
O4 -0.00037 0.00010 0.00125
O5 -0.00076 0.00042 0.00015
O6 -0.00296 0.00583 -0.00747
O7 0.00022 -0.00026 0.00150
O8 -0.00027 -0.00008 -0.00019
O9 0.00012 -0.00018 -0.00105
O10 -0.00006 -0.00044 -0.00152
O11 -0.00013 0.00015 -0.00007
O12 0.00072 -0.00013 -0.00034
O13 0.00058 0.00049 -0.00096
O14 -0.00034 -0.00043 -0.00025
O15 0.00000 -0.00119 0.00031
O16 0.00062 0.00127 0.00229
O17 -0.00043 -0.00062 -0.00047
O18 -0.00051 -0.00055 -0.00369
O19 0.00018 -0.00023 -0.00080
O20 0.00020 -0.00041 0.00038
O21 -0.00079 -0.00132 -0.00231
O22 0.00017 0.00099 0.00071
O23 -0.00012 0.00014 -0.00034
O24 0.00011 0.00016 0.00040
Cl1 0.00028 0.00131 0.00181
Cl2 -0.00011 0.00008 -0.00008
Cl3 -0.00351 0.01697 -0.00022
Cl4 -0.00058 -0.00071 0.00086
Cl5 -0.00268 0.00085 -0.00083
Cl6 -0.00004 -0.00006 0.00024
Rb1 -0.00006 0.00016 -0.00003
Rb2 0.00967 -0.03271 0.01169
Rb3 -0.00059 -0.00053 0.00098
Rb4 0.00376 0.00516 0.00088
Rb5 -0.00007 -0.00029 0.00014
Rb6 -0.00029 0.00170 -0.00085
Er1 0.00129 -0.00419 -0.00010
Er2 -0.00239 -0.00073 -0.00245
Er3 -0.00087 0.00815 -0.00157
Er4 0.00033 0.00082 0.00140

Rb2 moved by 0.00239 -0.01481 -0.00013; energy -73491.854129
O1 0.00092 0.00146 -0.00088
O2 0.00030 0.00048 -0.00024
O3 0.00012 -0.00065 -0.00060
O4 -0.00040 0.00012 0.00131
O5 -0.00077 0.00042 0.00017
O6 0.00251 -0.00595 0.00782
O7 0.00022 -0.00026 0.00153
O8 -0.00026 -0.00009 -0.00017
O9 0.00013 -0.00022 -0.00108
O10 -0.00007 -0.00044 -0.00155
O11 -0.00013 0.00015 -0.00008
O12 0.00073 -0.00014 -0.00037
O13 -0.00030 0.00010 0.00065
O14 -0.00014 -0.00059 0.00052
O15 -0.00023 0.00096 -0.00043
O16 0.00060 0.00124 0.00223
O17 -0.00043 -0.00063 -0.00049
O18 0.00034 0.00041 0.00367
O19 0.00019 -0.00024 -0.00084
O20 0.00019 -0.00040 0.00036
O21 -0.00080 -0.00128 -0.00227
O22 0.00017 0.00099 0.00076
O23 -0.00011 0.00014 -0.00033
O24 0.00013 0.00018 0.00043
Cl1 0.00016 -0.00130 -0.00205
Cl2 -0.00018 0.00010 -0.00013
Cl3 0.00340 -0.01673 0.00067
Cl4 0.00048 0.00071 -0.00078
Cl5 0.00279 -0.00089 0.00107
Cl6 -0.00002 -0.00007 -0.00008
Rb1 -0.00005 0.00017 0.00023
Rb2 -0.00965 0.03258 -0.01196
Rb3 0.00098 0.00079 -0.00129
Rb4 -0.00375 -0.00530 -0.00072
Rb5 -0.00010 -0.00040 0.00025
Rb6 0.00057 -0.00156 0.00119
Er1 -0.00045 0.00445 0.00018
Er2 0.00158 0.00108 0.00195
Er3 0.00220 -0.00822 0.00175
Er4 -0.00091 -0.00119 -0.00030

Rb2 moved by -0.00115 -0.00083 0.01493; energy -73491.854018
O1 0.00131 0.00124 -0.00038
O2 0.00066 0.00092 0.00007
O3 -0.00107 0.00025 -0.00273
O4 -0.00027 0.00004 0.00081
O5 -0.00077 0.00045 0.00017
O6 0.00370 -0.00798 0.02180
O7 0.00027 -0.00026 0.00209
O8 -0.00018 -0.00021 0.00038
O9 0.00012 -0.00017 -0.00059
O10 -0.00015 -0.00043 -0.00204
O11 -0.00017 0.00026 -0.00055
O12 0.00078 -0.00021 -0.00036
O13 0.00120 -0.00087 -0.00130
O14 0.00081 -0.00111 -0.00086
O15 0.00000 -0.00017 -0.00214
O16 0.00058 0.00121 0.00205
O17 -0.00051 -0.00064 -0.00075
O18 -0.00232 -0.00446 -0.00076
O19 0.00024 -0.00029 -0.00132
O20 0.00036 -0.00053 0.00058
O21 -0.00083 -0.00126 -0.00208
O22 0.00014 0.00102 0.00128
O23 -0.00033 0.00027 -0.00053
O24 0.00016 0.00022 0.00068
Cl1 0.00120 0.00132 0.00728
Cl2 -0.00008 0.00004 -0.00195
Cl3 -0.00003 0.00045 0.00700
Cl4 0.00081 0.00119 0.00030
Cl5 -0.00489 -0.00102 0.00627
Cl6 0.00011 0.00016 -0.00199
Rb1 0.00008 0.00003 0.00169
Rb2 -0.00426 0.01326 -0.04857
Rb3 -0.00129 0.00117 0.00069
Rb4 0.00017 -0.00010 -0.00583
Rb5 -0.00011 -0.00034 0.00170
Rb6 0.00083 -0.00127 0.00135
Er1 0.00017 0.00147 0.01565
Er2 0.00371 -0.00118 0.00086
Er3 -0.00023 -0.00301 -0.00094
Er4 0.00007 0.00050 0.00309

Rb2 moved by 0.00115 0.00083 -0.01493; energy -73491.854022
O1 -0.00067 -0.00017 0.00013
O2 -0.00035 -0.00087 -0.00003
O3 0.00111 0.00023 0.00197
O4 -0.00050 0.00018 0.00174
O5 -0.00076 0.00040 0.00015
O6 -0.00373 0.00725 -0.02040
O7 0.00017 -0.00026 0.00092
O8 -0.00035 0.00005 -0.00076
O9 0.00014 -0.00022 -0.00153
O10 0.00002 -0.00045 -0.00103
O11 -0.00010 0.00004 0.00042
O12 0.00068 -0.00006 -0.00036
O13 -0.00091 0.00143 0.00100
O14 -0.00127 0.00008 0.00114
O15 -0.00021 -0.00006 0.00203
O16 0.00064 0.00131 0.00246
O17 -0.00034 -0.00062 -0.00020
O18 0.00217 0.00423 0.00087
O19 0.00013 -0.00019 -0.00032
O20 0.00001 -0.00027 0.00014
O21 -0.00075 -0.00135 -0.00249
O22 0.00019 0.00096 0.00017
O23 0.00012 -0.00001 -0.00011
O24 0.00008 0.00011 0.00016
Cl1 -0.00084 -0.00145 -0.00811
Cl2 -0.00021 0.00015 0.00173
Cl3 0.00010 -0.00028 -0.00655
Cl4 -0.00092 -0.00121 -0.00025
Cl5 0.00484 0.00095 -0.00607
Cl6 -0.00016 -0.00028 0.00213
Rb1 -0.00019 0.00030 -0.00148
Rb2 0.00390 -0.01230 0.04757
Rb3 0.00170 -0.00095 -0.00100
Rb4 -0.00025 -0.00010 0.00595
Rb5 -0.00006 -0.00035 -0.00129
Rb6 -0.00056 0.00143 -0.00097
Er1 0.00068 -0.00117 -0.01522
Er2 -0.00446 0.00148 -0.00134
Er3 0.00155 0.00289 0.00094
Er4 -0.00066 -0.00086 -0.00200

Rb3 moved by 0.01500 -0.00004 0.00019; energy -73491.854108
O1 0.00025 0.00057 -0.00016
O2 0.00011 0.00004 0.00000
O3 0.00010 0.00017 -0.00042
O4 -0.00035 0.00027 0.00130
O5 -0.00094 0.00057 0.00016
O6 0.00007 0.00001 0.00018
O7 0.00022 -0.00026 0.00148
O8 -0.00027 -0.00008 -0.00018
O9 0.00034 0.00020 -0.00254
O10 -0.00007 -0.00043 -0.00151
O11 -0.00012 0.00015 -0.00007
O12 0.00092 -0.00030 -0.00031
O13 0.00010 0.00025 -0.00013
O14 -0.00028 -0.00054 0.00012
O15 -0.00001 -0.00003 -0.00005
O16 0.00062 0.00131 0.00234
O17 -0.00038 -0.00058 -0.00070
O18 0.00007 -0.00010 0.00008
O19 0.00017 -0.00024 -0.00083
O20 0.00019 -0.00041 0.00038
O21 -0.00086 -0.00133 -0.00236
O22 0.00017 0.00099 0.00074
O23 -0.00011 0.00015 -0.00033
O24 0.00034 0.00061 0.00179
Cl1 0.02891 0.00019 -0.00020
Cl2 -0.00015 0.00009 -0.00012
Cl3 -0.00088 -0.00040 0.00076
Cl4 0.00184 -0.00186 0.00010
Cl5 0.00055 0.00007 0.00139
Cl6 -0.00003 -0.00006 0.00007
Rb1 -0.00005 0.00016 0.00011
Rb2 0.00284 -0.00027 -0.00122
Rb3 -0.03670 -0.00055 -0.00108
Rb4 -0.00067 -0.00057 0.00035
Rb5 -0.00008 -0.00035 0.00021
Rb6 0.00397 0.00262 0.00029
Er1 0.00043 0.00015 -0.00002
Er2 -0.00060 0.00007 0.00027
Er3 0.00061 -0.00010 -0.00035
Er4 -0.00032 -0.00018 0.00057

Rb3 moved by -0.01500 0.00004 -0.00019; energy -73491.854103
O1 0.00038 0.00049 -0.00008
O2 0.00019 0.00000 0.00004
O3 -0.00004 0.00031 -0.00032
O4 -0.00043 -0.00005 0.00126
O5 -0.00058 0.00028 0.00016
O6 -0.00061 -0.00006 -0.00014
O7 0.00022 -0.00026 0.00154
O8 -0.00027 -0.00008 -0.00018
O9 -0.00009 -0.00059 0.00041
O10 -0.00006 -0.00044 -0.00157
O11 -0.00014 0.00015 -0.00008
O12 0.00053 0.00003 -0.00041
O13 0.00017 0.00033 -0.00018
O14 -0.00019 -0.00048 0.00016
O15 -0.00023 -0.00019 -0.00005
O16 0.00060 0.00121 0.00218
O17 -0.00048 -0.00068 -0.00025
O18 -0.00023 -0.00010 -0.00011
O19 0.00019 -0.00023 -0.00082
O20 0.00020 -0.00040 0.00036
O21 -0.00073 -0.00127 -0.00222
O22 0.00017 0.00099 0.00073
O23 -0.00012 0.00013 -0.00033
O24 -0.00010 -0.00028 -0.00098
Cl1 -0.02830 -0.00004 -0.00033
Cl2 -0.00015 0.00009 -0.00010
Cl3 0.00091 0.00055 -0.00036
Cl4 -0.00194 0.00185 -0.00004
Cl5 -0.00056 -0.00015 -0.00116
Cl6 -0.00003 -0.00006 0.00010
Rb1 -0.00006 0.00017 0.00008
Rb2 -0.00273 0.00036 0.00138
Rb3 0.03694 0.00063 0.00109
Rb4 0.00061 0.00041 -0.00023
Rb5 -0.00008 -0.00035 0.00018
Rb6 -0.00368 -0.00250 0.00009
Er1 0.00040 0.00013 0.00014
Er2 -0.00018 0.00027 -0.00076
Er3 0.00070 0.00001 0.00038
Er4 -0.00026 -0.00019 0.00049

Rb3 moved by -0.00239 0.01481 0.00013; energy -73491.854194
O1 0.00027 0.00065 -0.00014
O2 0.00013 0.00008 0.00003
O3 0.00008 0.00015 -0.00042
O4 -0.00041 0.00027 0.00182
O5 -0.00077 0.00044 0.00025
O6 -0.00023 0.00021 -0.00023
O7 0.00022 -0.00026 0.00151
O8 -0.00026 -0.00008 -0.00015
O9 0.00070 -0.00003 -0.00297
O10 -0.00007 -0.00043 -0.00153
O11 -0.00013 0.00015 -0.00010
O12 0.00072 -0.00016 -0.00049
O13 0.00012 0.00022 -0.00013
O14 -0.00024 -0.00056 0.00014
O15 -0.00005 -0.00001 -0.00008
O16 0.00060 0.00119 0.00215
O17 -0.00037 -0.00058 -0.00067
O18 -0.00011 -0.00026 0.00014
O19 0.00018 -0.00025 -0.00083
O20 0.00017 -0.00040 0.00035
O21 -0.00070 -0.00126 -0.00221
O22 0.00017 0.00099 0.00074
O23 -0.00009 0.00013 -0.00031
O24 0.00052 0.00049 0.00181
Cl1 -0.00365 0.00102 -0.00029
Cl2 -0.00015 0.00009 -0.00012
Cl3 -0.00033 -0.00056 0.00092
Cl4 -0.00300 0.01719 0.00033
Cl5 0.00009 0.00065 0.00107
Cl6 -0.00002 -0.00006 0.00007
Rb1 -0.00005 0.00016 0.00011
Rb2 -0.00068 -0.00062 0.00124
Rb3 0.00548 -0.02460 -0.00227
Rb4 -0.00033 0.00193 -0.00073
Rb5 -0.00008 -0.00034 0.00021
Rb6 0.00206 0.00444 0.00046
Er1 0.00041 0.00025 0.00019
Er2 -0.00048 0.00017 0.00017
Er3 0.00059 -0.00025 -0.00044
Er4 -0.00031 -0.00018 0.00049

Rb3 moved by 0.00239 -0.01481 -0.00013; energy -73491.854191
O1 0.00036 0.00040 -0.00010
O2 0.00018 -0.00004 0.00001
O3 -0.00002 0.00034 -0.00032
O4 -0.00037 -0.00005 0.00074
O5 -0.00075 0.00040 0.00007
O6 -0.00031 -0.00027 0.00028
O7 0.00022 -0.00026 0.00152
O8 -0.00027 -0.00008 -0.00021
O9 -0.00044 -0.00037 0.00084
O10 -0.00005 -0.00045 -0.00155
O11 -0.00013 0.00015 -0.00005
O12 0.00073 -0.00011 -0.00023
O13 0.00015 0.00036 -0.00018
O14 -0.00024 -0.00046 0.00014
O15 -0.00018 -0.00021 -0.00002
O16 0.00063 0.00132 0.00236
O17 -0.00049 -0.00068 -0.00029
O18 -0.00004 0.00007 -0.00018
O19 0.00018 -0.00023 -0.00082
O20 0.00023 -0.00042 0.00039
O21 -0.00089 -0.00135 -0.00237
O22 0.00017 0.00099 0.00073
O23 -0.00015 0.00015 -0.00035
O24 -0.00029 -0.00015 -0.00098
Cl1 0.00406 -0.00104 0.00007
Cl2 -0.00015 0.00009 -0.00010
Cl3 0.00037 0.00071 -0.00052
Cl4 0.00287 -0.01723 -0.00029
Cl5 -0.00009 -0.00074 -0.00086
Cl6 -0.00003 -0.00007 0.00009
Rb1 -0.00006 0.00017 0.00008
Rb2 0.00078 0.00068 -0.00116
Rb3 -0.00502 0.02491 0.00200
Rb4 0.00028 -0.00209 0.00092
Rb5 -0.00008 -0.00035 0.00018
Rb6 -0.00177 -0.00430 -0.00009
Er1 0.00043 0.00003 -0.00008
Er2 -0.00030 0.00017 -0.00066
Er3 0.00073 0.00017 0.00047
Er4 -0.00027 -0.00019 0.00058

Rb3 moved by -0.00115 -0.00083 0.01493; energy -73491.854177
O1 0.00031 0.00080 -0.00153
O2 0.00012 0.00022 -0.00061
O3 0.00023 -0.00021 -0.00266
O4 -0.00059 -0.00027 0.00162
O5 -0.00051 0.00033 -0.00002
O6 0.00040 0.00006 -0.00234
O7 0.00027 -0.00026 0.00210
O8 -0.00019 -0.00021 0.00039
O9 -0.00121 -0.00135 0.00327
O10 -0.00013 -0.00043 -0.00206
O11 -0.00018 0.00027 -0.00056
O12 0.00044 0.00001 -0.00011
O13 0.00008 0.00022 -0.00078
O14 -0.00019 -0.00066 -0.00119
O15 -0.00013 0.00043 -0.00211
O16 0.00080 0.00155 0.00270
O17 -0.00020 -0.00038 0.00009
O18 -0.00019 -0.00001 -0.00184
O19 0.00023 -0.00029 -0.00133
O20 0.00036 -0.00053 0.00059
O21 -0.00081 -0.00166 -0.00274
O22 0.00014 0.00102 0.00129
O23 -0.00033 0.00027 -0.00055
O24 0.00091 0.00110 0.00295
Cl1 -0.00236 -0.00025 0.00420
Cl2 -0.00009 0.00006 -0.00189
Cl3 0.00046 0.00078 0.00043
Cl4 -0.00002 -0.00092 0.00456
Cl5 0.00174 0.00156 0.01164
Cl6 0.00003 0.00005 -0.00173
Rb1 0.00006 0.00006 0.00168
Rb2 -0.00124 0.00107 0.00090
Rb3 0.00222 -0.00055 -0.02726
Rb4 0.00013 -0.00081 0.00116
Rb5 -0.00011 -0.00037 0.00170
Rb6 -0.00010 -0.00020 -0.00405
Er1 0.00038 0.00026 0.00341
Er2 -0.00147 -0.00011 0.00496
Er3 0.00112 -0.00039 0.00228
Er4 -0.00041 -0.00029 0.00356

Rb3 moved by 0.00115 0.00083 -0.01493; energy -73491.854183
O1 0.00031 0.00026 0.00128
O2 0.00018 -0.00018 0.00063
O3 -0.00017 0.00070 0.00189
O4 -0.00017 0.00051 0.00089
O5 -0.00102 0.00051 0.00035
O6 -0.00092 -0.00011 0.00239
O7 0.00017 -0.00026 0.00092
O8 -0.00035 0.00005 -0.00076
O9 0.00156 0.00107 -0.00567
O10 0.00001 -0.00045 -0.00101
O11 -0.00009 0.00003 0.00043
O12 0.00102 -0.00029 -0.00060
O13 0.00018 0.00035 0.00048
O14 -0.00029 -0.00036 0.00146
O15 -0.00010 -0.00064 0.00198
O16 0.00042 0.00096 0.00180
O17 -0.00067 -0.00089 -0.00109
O18 0.00004 -0.00020 0.00182
O19 0.00014 -0.00019 -0.00031
O20 0.00001 -0.00027 0.00013
O21 -0.00078 -0.00094 -0.00183
O22 0.00019 0.00096 0.00018
O23 0.00011 0.00000 -0.00009
O24 -0.00074 -0.00084 -0.00227
Cl1 0.00282 0.00025 -0.00435
Cl2 -0.00020 0.00013 0.00167
Cl3 -0.00041 -0.00062 0.00001
Cl4 -0.00007 0.00090 -0.00447
Cl5 -0.00161 -0.00152 -0.01056
Cl6 -0.00008 -0.00018 0.00188
Rb1 -0.00017 0.00027 -0.00147
Rb2 0.00131 -0.00098 -0.00082
Rb3 -0.00201 0.00063 0.02653
Rb4 -0.00018 0.00063 -0.00103
Rb5 -0.00006 -0.00032 -0.00130
Rb6 0.00039 0.00034 0.00444
Er1 0.00046 0.00002 -0.00326
Er2 0.00069 0.00045 -0.00543
Er3 0.00019 0.00031 -0.00227
Er4 -0.00017 -0.00008 -0.00246

Rb4 moved by 0.01500 -0.00004 0.00019; energy -73491.854050
O1 0.00201 0.00237 0.00294
O2 0.00038 -0.00043 -0.00101
O3 0.00078 -0.00020 0.00006
O4 -0.00039 0.00011 0.00128
O5 -0.00075 0.00042 0.00016
O6 -0.00116 0.00011 0.00120
O7 0.00022 -0.00026 0.00147
O8 -0.00027 -0.00008 -0.00022
O9 0.00013 -0.00020 -0.00106
O10 -0.00006 -0.00044 -0.00150
O11 -0.00013 0.00015 -0.00004
O12 0.00071 -0.00012 -0.00035
O13 -0.00046 0.00102 -0.00118
O14 -0.00084 -0.00053 -0.00053
O15 0.00005 0.00043 0.00061
O16 0.00061 0.00125 0.00224
O17 -0.00043 -0.00063 -0.00047
O18 0.00146 0.00020 0.00090
O19 0.00018 -0.00024 -0.00079
O20 0.00015 -0.00037 0.00031
O21 -0.00079 -0.00130 -0.00227
O22 0.00017 0.00099 0.00070
O23 -0.00007 0.00011 -0.00028
O24 0.00012 0.00016 0.00041
Cl1 -0.00009 -0.00018 -0.00013
Cl2 -0.00011 0.00010 -0.00005
Cl3 0.02731 0.00097 -0.00034
Cl4 0.00100 0.00010 0.00106
Cl5 0.00169 -0.00309 -0.00009
Cl6 -0.00012 -0.00011 0.00014
Rb1 -0.00012 0.00017 0.00011
Rb2 0.00462 0.00454 0.00078
Rb3 -0.00044 -0.00031 -0.00005
Rb4 -0.04424 -0.00339 -0.00020
Rb5 0.00003 -0.00033 0.00024
Rb6 0.00147 0.00005 -0.00033
Er1 0.00302 0.00163 -0.00148
Er2 -0.00383 -0.00092 -0.00081
Er3 0.01248 -0.00058 -0.00062
Er4 -0.00430 -0.00117 -0.00076

Rb4 moved by -0.01500 0.00004 -0.00019; energy -73491.854052
O1 -0.00135 -0.00130 -0.00315
O2 -0.00007 0.00048 0.00107
O3 -0.00073 0.00068 -0.00079
O4 -0.00039 0.00011 0.00129
O5 -0.00078 0.00043 0.00016
O6 0.00061 -0.00021 -0.00120
O7 0.00023 -0.00026 0.00156
O8 -0.00026 -0.00009 -0.00014
O9 0.00013 -0.00019 -0.00107
O10 -0.00007 -0.00044 -0.00158
O11 -0.00013 0.00016 -0.00011
O12 0.00074 -0.00015 -0.00037
O13 0.00075 -0.00044 0.00087
O14 0.00038 -0.00049 0.00081
O15 -0.00030 -0.00065 -0.00070
O16 0.00062 0.00126 0.00227
O17 -0.00043 -0.00063 -0.00049
O18 -0.00177 -0.00045 -0.00080
O19 0.00018 -0.00024 -0.00086
O20 0.00024 -0.00044 0.00042
O21 -0.00080 -0.00131 -0.00231
O22 0.00017 0.00099 0.00077
O23 -0.00016 0.00017 -0.00038
O24 0.00012 0.00017 0.00042
Cl1 0.00053 0.00018 -0.00009
Cl2 -0.00019 0.00008 -0.00017
Cl3 -0.02696 -0.00052 0.00054
Cl4 -0.00109 -0.00011 -0.00097
Cl5 -0.00170 0.00296 0.00033
Cl6 0.00007 -0.00001 0.00002
Rb1 0.00001 0.00016 0.00008
Rb2 -0.00453 -0.00454 -0.00070
Rb3 0.00083 0.00055 -0.00025
Rb4 0.04401 0.00308 0.00024
Rb5 -0.00020 -0.00036 0.00015
Rb6 -0.00119 0.00009 0.00068
Er1 -0.00221 -0.00135 0.00160
Er2 0.00309 0.00124 0.00028
Er3 -0.01119 0.00052 0.00089
Er4 0.00374 0.00082 0.00173

Rb4 moved by -0.00239 0.01481 0.00013; energy -73491.854150
O1 0.00167 0.00307 0.00372
O2 -0.00028 -0.00010 -0.00125
O3 0.00031 -0.00018 -0.00036
O4 -0.00039 0.00011 0.00129
O5 -0.00077 0.00043 0.00017
O6 0.00058 -0.00224 -0.00050
O7 0.00022 -0.00026 0.00151
O8 -0.00027 -0.00008 -0.00018
O9 0.00013 -0.00020 -0.00107
O10 -0.00006 -0.00044 -0.00153
O11 -0.00013 0.00015 -0.00007
O12 0.00073 -0.00014 -0.00036
O13 0.00064 0.00036 0.00083
O14 0.00027 -0.00029 0.00096
O15 0.00010 0.00043 -0.00049
O16 0.00060 0.00125 0.00224
O17 -0.00043 -0.00063 -0.00049
O18 -0.00034 0.00261 -0.00002
O19 0.00018 -0.00024 -0.00083
O20 0.00019 -0.00040 0.00036
O21 -0.00079 -0.00129 -0.00227
O22 0.00017 0.00099 0.00074
O23 -0.00011 0.00014 -0.00032
O24 0.00012 0.00017 0.00043
Cl1 0.00011 -0.00043 -0.00016
Cl2 -0.00017 0.00014 -0.00011
Cl3 -0.00375 0.00095 -0.00036
Cl4 -0.00015 0.00094 0.00115
Cl5 -0.00326 0.01731 0.00051
Cl6 -0.00005 -0.00018 0.00002
Rb1 -0.00007 0.00021 0.00016
Rb2 0.00350 0.00522 0.00051
Rb3 -0.00017 0.00212 -0.00083
Rb4 0.00380 -0.03049 -0.00627
Rb5 -0.00010 -0.00046 0.00018
Rb6 -0.00008 -0.00045 0.00023
Er1 0.00026 0.00219 -0.00077
Er2 -0.00195 0.00695 0.00204
Er3 0.00007 -0.00382 0.00223
Er4 -0.00035 -0.00343 -0.00095

Rb4 moved by 0.00239 -0.01481 -0.00013; energy -73491.854151
O1 -0.00101 -0.00196 -0.00389
O2 0.00060 0.00015 0.00130
O3 -0.00023 0.00064 -0.00040
O4 -0.00038 0.00011 0.00127
O5 -0.00076 0.00042 0.00016
O6 -0.00106 0.00220 0.00049
O7 0.00022 -0.00026 0.00152
O8 -0.00027 -0.00008 -0.00018
O9 0.00013 -0.00019 -0.00106
O10 -0.00006 -0.00044 -0.00155
O11 -0.00013 0.00015 -0.00007
O12 0.00072 -0.00013 -0.00036
O13 -0.00036 0.00019 -0.00112
O14 -0.00075 -0.00075 -0.00069
O15 -0.00032 -0.00061 0.00039
O16 0.00062 0.00127 0.00228
O17 -0.00043 -0.00063 -0.00046
O18 0.00016 -0.00283 0.00003
O19 0.00018 -0.00024 -0.00082
O20 0.00020 -0.00041 0.00037
O21 -0.00080 -0.00131 -0.00231
O22 0.00017 0.00099 0.00073
O23 -0.00012 0.00015 -0.00034
O24 0.00012 0.00016 0.00039
Cl1 0.00033 0.00043 -0.00006
Cl2 -0.00012 0.00004 -0.00011
Cl3 0.00367 -0.00083 0.00079
Cl4 0.00006 -0.00095 -0.00105
Cl5 0.00345 -0.01755 -0.00026
Cl6 0.00000 0.00005 0.00014
Rb1 -0.00004 0.00012 0.00003
Rb2 -0.00347 -0.00516 -0.00043
Rb3 0.00056 -0.00189 0.00047
Rb4 -0.00391 0.03054 0.00626
Rb5 -0.00007 -0.00024 0.00021
Rb6 0.00036 0.00059 0.00016
Er1 0.00057 -0.00188 0.00091
Er2 0.00115 -0.00663 -0.00236
Er3 0.00124 0.00368 -0.00226
Er4 -0.00025 0.00308 0.00194

Rb4 moved by -0.00115 -0.00083 0.01493; energy -73491.854048
O1 0.00330 0.00432 0.00931
O2 -0.00077 -0.00158 -0.00156
O3 0.00001 0.00152 -0.00226
O4 -0.00032 0.00010 0.00100
O5 -0.00078 0.00045 0.00021
O6 0.00029 -0.00052 0.00392
O7 0.00027 -0.00026 0.00206
O8 -0.00018 -0.00021 0.00035
O9 0.00014 -0.00022 -0.00083
O10 -0.00014 -0.00043 -0.00201
O11 -0.00017 0.00026 -0.00053
O12 0.00078 -0.00021 -0.00039
O13 -0.00120 0.00146 -0.00098
O14 -0.00104 0.00020 -0.00012
O15 0.00125 -0.00128 -0.00184
O16 0.00059 0.00119 0.00209
O17 -0.00047 -0.00068 -0.00063
O18 -0.00086 -0.00094 0.00600
O19 0.00023 -0.00028 -0.00128
O20 0.00034 -0.00052 0.00055
O21 -0.00085 -0.00124 -0.00208
O22 0.00014 0.00102 0.00123
O23 -0.00031 0.00026 -0.00051
O24 0.00014 0.00023 0.00052
Cl1 0.00033 0.00011 -0.00029
Cl2 -0.00009 0.00007 -0.00207
Cl3 -0.00186 -0.00047 0.00677
Cl4 0.00049 0.00107 0.01143
Cl5 -0.00022 -0.00083 0.00627
Cl6 -0.00002 -0.00006 -0.00166
Rb1 0.00004 0.00010 0.00158
Rb2 -0.00029 0.00026 -0.00587
Rb3 0.00054 -0.00075 0.00094
Rb4 0.00397 -0.00400 -0.04480
Rb5 -0.00009 -0.00041 0.00160
Rb6 -0.00052 0.00007 0.00174
Er1 0.00084 -0.00144 0.00119
Er2 -0.00221 0.00330 -0.00105
Er3 -0.00051 0.00240 -0.00236
Er4 -0.00082 -0.00211 0.01444

Rb4 moved by 0.00115 0.00083 -0.01493; energy -73491.854048
O1 -0.00250 -0.00299 -0.00902
O2 0.00109 0.00164 0.00161
O3 0.00006 -0.00102 0.00150
O4 -0.00045 0.00012 0.00156
O5 -0.00075 0.00039 0.00011
O6 -0.00081 0.00047 -0.00382
O7 0.00017 -0.00025 0.00095
O8 -0.00035 0.00004 -0.00073
O9 0.00012 -0.00017 -0.00130
O10 0.00002 -0.00045 -0.00106
O11 -0.00010 0.00005 0.00039
O12 0.00067 -0.00006 -0.00033
O13 0.00146 -0.00087 0.00070
O14 0.00055 -0.00122 0.00041
O15 -0.00145 0.00105 0.00171
O16 0.00063 0.00132 0.00242
O17 -0.00039 -0.00058 -0.00033
O18 0.00039 0.00056 -0.00556
O19 0.00013 -0.00019 -0.00036
O20 0.00004 -0.00029 0.00017
O21 -0.00074 -0.00137 -0.00250
O22 0.00019 0.00096 0.00023
O23 0.00009 0.00001 -0.00013
O24 0.00010 0.00010 0.00031
Cl1 0.00011 -0.00011 0.00006
Cl2 -0.00020 0.00011 0.00184
Cl3 0.00194 0.00060 -0.00628
Cl4 -0.00065 -0.00119 -0.01223
Cl5 0.00020 0.00077 -0.00602
Cl6 -0.00003 -0.00007 0.00182
Rb1 -0.00015 0.00023 -0.00138
Rb2 0.00041 -0.00017 0.00597
Rb3 -0.00016 0.00100 -0.00126
Rb4 -0.00385 0.00375 0.04447
Rb5 -0.00008 -0.00028 -0.00121
Rb6 0.00082 0.00006 -0.00137
Er1 -0.00001 0.00170 -0.00105
Er2 0.00143 -0.00293 0.00055
Er3 0.00177 -0.00246 0.00233
Er4 0.00025 0.00172 -0.01308

Rb5 moved by 0.01500 -0.00004 0.00019; energy -73491.854052
O1 -0.00037 0.00054 -0.00077
O2 -0.00055 0.00081 -0.00106
O3 -0.00096 0.00049 0.00086
O4 -0.00040 0.00012 0.00130
O5 -0.00081 0.00045 0.00016
O6 0.00054 -0.00050 0.00050
O7 0.00014 -0.00020 0.00130
O8 -0.00028 -0.00010 -0.00022
O9 0.00013 -0.00020 -0.00109
O10 -0.00003 -0.00044 -0.00131
O11 -0.00015 0.00018 -0.00003
O12 0.00077 -0.00016 -0.00036
O13 0.00040 -0.00038 -0.00143
O14 0.00137 0.00136 0.00317
O15 0.00102 -0.00013 0.00158
O16 0.00060 0.00127 0.00227
O17 -0.00042 -0.00063 -0.00043
O18 0.00014 0.00050 0.00072
O19 0.00022 -0.00022 -0.00068
O20 0.00045 0.00007 0.00126
O21 -0.00079 -0.00131 -0.00231
O22 0.00023 0.00111 0.00030
O23 0.00005 0.00012 0.00013
O24 0.00012 0.00017 0.00036
Cl1 0.00022 0.00000 -0.00009
Cl2 0.02818 0.00062 -0.00042
Cl3 0.00006 0.00009 0.00030
Cl4 -0.00005 -0.00001 0.00004
Cl5 -0.00011 -0.00009 0.00020
Cl6 0.00176 -0.00291 -0.00018
Rb1 0.00410 0.00421 0.00064
Rb2 -0.00002 0.00004 0.00003
Rb3 0.00019 0.00012 -0.00017
Rb4 0.00008 -0.00008 0.00009
Rb5 -0.04382 -0.00376 -0.00063
Rb6 0.00014 0.00007 0.00017
Er1 -0.00329 -0.00100 -0.00060
Er2 0.00242 0.00187 -0.00189
Er3 -0.00368 -0.00118 -0.00126
Er4 0.01236 -0.00090 -0.00040

Rb5 moved by -0.01500 0.00004 -0.00019; energy -73491.854054
O1 0.00099 0.00051 0.00053
O2 0.00083 -0.00078 0.00110
O3 0.00104 0.00003 -0.00154
O4 -0.00038 0.00011 0.00126
O5 -0.00072 0.00040 0.00016
O6 -0.00106 0.00044 -0.00046
O7 0.00031 -0.00032 0.00173
O8 -0.00025 -0.00007 -0.00013
O9 0.00012 -0.00019 -0.00104
O10 -0.00010 -0.00044 -0.00178
O11 -0.00012 0.00013 -0.00012
O12 0.00069 -0.00011 -0.00036
O13 -0.00014 0.00094 0.00109
O14 -0.00187 -0.00240 -0.00293
O15 -0.00108 -0.00003 -0.00179
O16 0.00062 0.00124 0.00224
O17 -0.00044 -0.00063 -0.00053
O18 -0.00027 -0.00070 -0.00076
O19 0.00015 -0.00026 -0.00097
O20 -0.00007 -0.00087 -0.00052
O21 -0.00080 -0.00129 -0.00227
O22 0.00010 0.00087 0.00118
O23 -0.00028 0.00015 -0.00077
O24 0.00011 0.00016 0.00047
Cl1 0.00022 0.00000 -0.00014
Cl2 -0.02878 -0.00068 0.00042
Cl3 -0.00002 0.00006 0.00011
Cl4 -0.00005 -0.00001 0.00002
Cl5 0.00011 0.00001 0.00003
Cl6 -0.00180 0.00283 0.00034
Rb1 -0.00421 -0.00382 -0.00045
Rb2 0.00011 0.00003 0.00006
Rb3 0.00020 0.00012 -0.00015
Rb4 -0.00014 -0.00009 0.00006
Rb5 0.04385 0.00320 0.00107
Rb6 0.00014 0.00007 0.00022
Er1 0.00406 0.00130 0.00074
Er2 -0.00319 -0.00153 0.00138
Er3 0.00498 0.00107 0.00135
Er4 -0.01292 0.00051 0.00118

Rb5 moved by -0.00239 0.01481 0.00013; energy -73491.854167
O1 0.00083 0.00071 0.00074
O2 0.00071 0.00001 0.00111
O3 0.00097 -0.00195 -0.00103
O4 -0.00038 0.00011 0.00130
O5 -0.00078 0.00042 0.00016
O6 0.00007 -0.00051 0.00012
O7 0.00027 -0.00030 0.00152
O8 -0.00025 -0.00011 -0.00055
O9 0.00013 -0.00020 -0.00109
O10 -0.00007 -0.00046 -0.00157
O11 -0.00006 0.00009 0.00030
O12 0.00074 -0.00013 -0.00035
O13 -0.00043 0.00016 -0.00159
O14 0.00105 0.00191 0.00378
O15 -0.00086 0.00270 0.00037
O16 0.00059 0.00125 0.00222
O17 -0.00043 -0.00062 -0.00043
O18 0.00018 0.00053 -0.00040
O19 0.00018 -0.00021 -0.00053
O20 0.00093 -0.00035 0.00163
O21 -0.00078 -0.00129 -0.00225
O22 0.00034 0.00118 0.00001
O23 -0.00046 0.00031 -0.00075
O24 0.00012 0.00017 0.00036
Cl1 0.00022 0.00000 -0.00011
Cl2 -0.00430 0.00076 -0.00070
Cl3 -0.00001 0.00012 0.00027
Cl4 -0.00005 -0.00001 0.00006
Cl5 -0.00002 -0.00016 0.00011
Cl6 -0.00320 0.01677 0.00038
Rb1 0.00300 0.00521 0.00047
Rb2 0.00003 0.00009 0.00007
Rb3 0.00020 0.00012 -0.00016
Rb4 -0.00003 -0.00019 0.00001
Rb5 0.00352 -0.02807 -0.00586
Rb6 0.00014 0.00007 0.00017
Er1 -0.00126 0.00718 0.00270
Er2 -0.00052 0.00248 -0.00118
Er3 0.00055 -0.00345 -0.00191
Er4 -0.00089 -0.00434 0.00272

Rb5 moved by 0.00239 -0.01481 -0.00013; energy -73491.854178
O1 -0.00020 0.00036 -0.00098
O2 -0.00041 0.00006 -0.00109
O3 -0.00095 0.00242 0.00033
O4 -0.00039 0.00011 0.00126
O5 -0.00075 0.00042 0.00016
O6 -0.00061 0.00048 -0.00005
O7 0.00017 -0.00022 0.00151
O8 -0.00028 -0.00005 0.00020
O9 0.00012 -0.00019 -0.00104
O10 -0.00006 -0.00042 -0.00151
O11 -0.00021 0.00022 -0.00045
O12 0.00072 -0.00014 -0.00036
O13 0.00069 0.00040 0.00126
O14 -0.00155 -0.00298 -0.00359
O15 0.00067 -0.00288 -0.00054
O16 0.00063 0.00127 0.00229
O17 -0.00043 -0.00063 -0.00052
O18 -0.00034 -0.00076 0.00038
O19 0.00019 -0.00026 -0.00112
O20 -0.00054 -0.00047 -0.00088
O21 -0.00081 -0.00132 -0.00233
O22 -0.00001 0.00080 0.00147
O23 0.00023 -0.00003 0.00009
O24 0.00012 0.00017 0.00047
Cl1 0.00022 0.00000 -0.00012
Cl2 0.00412 -0.00054 0.00048
Cl3 0.00005 0.00003 0.00015
Cl4 -0.00005 -0.00001 0.00001
Cl5 0.00003 0.00008 0.00013
Cl6 0.00296 -0.01675 -0.00026
Rb1 -0.00306 -0.00487 -0.00025
Rb2 0.00007 -0.00001 0.00002
Rb3 0.00019 0.00012 -0.00016
Rb4 -0.00002 0.00002 0.00013
Rb5 -0.00362 0.02718 0.00642
Rb6 0.00014 0.00007 0.00021
Er1 0.00211 -0.00689 -0.00272
Er2 -0.00028 -0.00217 0.00069
Er3 0.00078 0.00334 0.00200
Er4 0.00031 0.00403 -0.00158

Rb5 moved by -0.00115 -0.00083 0.01493; energy -73491.854136
O1 -0.00048 0.00126 -0.00035
O2 -0.00118 0.00110 -0.00096
O3 0.00058 -0.00031 0.00316
O4 -0.00031 0.00008 0.00095
O5 -0.00070 0.00041 0.00017
O6 -0.00019 0.00116 -0.00168
O7 0.00013 -0.00049 -0.00001
O8 -0.00040 0.00032 -0.00150
O9 0.00012 -0.00019 -0.00078
O10 0.00014 -0.00035 -0.00013
O11 -0.00016 -0.00009 0.00118
O12 0.00070 -0.00016 -0.00038
O13 -0.00083 -0.00148 -0.00184
O14 0.00266 0.00328 0.00924
O15 -0.00038 -0.00088 0.00542
O16 0.00059 0.00122 0.00209
O17 -0.00048 -0.00066 -0.00065
O18 0.00145 -0.00134 -0.00167
O19 0.00005 -0.00036 0.00066
O20 0.00066 0.00097 0.00275
O21 -0.00083 -0.00125 -0.00212
O22 -0.00001 0.00076 0.00022
O23 0.00083 -0.00016 0.00082
O24 0.00013 0.00021 0.00052
Cl1 0.00020 -0.00003 -0.00156
Cl2 -0.00192 -0.00039 0.00507
Cl3 0.00008 0.00004 -0.00169
Cl4 -0.00001 0.00005 -0.00141
Cl5 0.00001 -0.00005 -0.00157
Cl6 -0.00027 -0.00070 0.00514
Rb1 -0.00057 0.00020 -0.00483
Rb2 0.00010 -0.00003 0.00153
Rb3 0.00019 0.00012 0.00133
Rb4 -0.00001 -0.00010 0.00147
Rb5 0.00296 -0.00440 -0.03286
Rb6 0.00013 0.00007 0.00166
Er1 -0.00175 0.00345 -0.00026
Er2 0.00020 -0.00126 0.00069
Er3 -0.00022 -0.00209 0.01341
Er4 -0.00126 0.00206 -0.00114

Rb5 moved by 0.00115 0.00083 -0.01493; energy -73491.854125
O1 0.00112 -0.00021 0.00009
O2 0.00150 -0.00108 0.00096
O3 -0.00053 0.00080 -0.00399
O4 -0.00046 0.00015 0.00161
O5 -0.00083 0.00043 0.00015
O6 -0.00033 -0.00123 0.00176
O7 0.00031 -0.00004 0.00300
O8 -0.00014 -0.00048 0.00110
O9 0.00013 -0.00020 -0.00135
O10 -0.00026 -0.00052 -0.00291
O11 -0.00011 0.00039 -0.00129
O12 0.00075 -0.00011 -0.00034
O13 0.00107 0.00204 0.00151
O14 -0.00332 -0.00458 -0.00954
O15 0.00046 0.00084 -0.00602
O16 0.00063 0.00130 0.00242
O17 -0.00038 -0.00060 -0.00031
O18 -0.00162 0.00114 0.00169
O19 0.00031 -0.00012 -0.00224
O20 -0.00028 -0.00165 -0.00193
O21 -0.00076 -0.00136 -0.00246
O22 0.00032 0.00118 0.00125
O23 -0.00096 0.00039 -0.00136
O24 0.00010 0.00013 0.00031
Cl1 0.00024 0.00003 0.00135
Cl2 0.00160 0.00059 -0.00539
Cl3 -0.00003 0.00011 0.00214
Cl4 -0.00009 -0.00007 0.00149
Cl5 0.00000 -0.00003 0.00181
Cl6 0.00024 0.00056 -0.00504
Rb1 0.00044 0.00011 0.00506
Rb2 -0.00001 0.00010 -0.00146
Rb3 0.00020 0.00012 -0.00167
Rb4 -0.00004 -0.00007 -0.00135
Rb5 -0.00329 0.00384 0.03440
Rb6 0.00015 0.00006 -0.00130
Er1 0.00254 -0.00322 0.00047
Er2 -0.00095 0.00162 -0.00118
Er3 0.00148 0.00204 -0.01368
Er4 0.00076 -0.00244 0.00232

Rb6 moved by 0.01500 -0.00004 0.00019; energy -73491.854094
O1 0.00035 0.00051 -0.00013
O2 0.00017 0.00002 0.00002
O3 0.00001 0.00025 -0.00037
O4 -0.00044 0.00010 0.00145
O5 0.00028 -0.00018 -0.00039
O6 -0.00041 -0.00002 -0.00013
O7 0.00023 -0.00026 0.00158
O8 -0.00026 -0.00009 -0.00014
O9 0.00015 -0.00029 -0.00129
O10 -0.00006 -0.00044 -0.00160
O11 -0.00015 0.00015 -0.00011
O12 0.00015 -0.00012 -0.00130
O13 0.00015 0.00030 -0.00017
O14 -0.00022 -0.00051 0.00014
O15 -0.00017 -0.00012 -0.00007
O16 0.00060 0.00104 0.00232
O17 -0.00042 -0.00059 -0.00057
O18 -0.00016 -0.00013 -0.00001
O19 0.00020 -0.00024 -0.00082
O20 0.00018 -0.00039 0.00033
O21 0.00004 -0.00167 -0.00067
O22 0.00016 0.00099 0.00074
O23 -0.00010 0.00012 -0.00031
O24 0.00033 0.00034 0.00021
Cl1 0.00215 -0.00163 -0.00006
Cl2 -0.00014 0.00009 -0.00013
Cl3 0.00076 0.00016 0.00070
Cl4 0.02981 -0.00018 0.00044
Cl5 -0.00020 -0.00021 0.00038
Cl6 -0.00003 -0.00006 0.00007
Rb1 -0.00006 0.00017 0.00011
Rb2 -0.00029 -0.00048 0.00070
Rb3 0.00402 0.00268 -0.00002
Rb4 0.00130 -0.00009 -0.00046
Rb5 -0.00008 -0.00035 0.00020
Rb6 -0.03851 0.00100 -0.00105
Er1 0.00040 0.00017 0.00012
Er2 -0.00030 0.00018 -0.00037
Er3 0.00081 -0.00008 0.00020
Er4 -0.00029 -0.00019 0.00052

Rb6 moved by -0.01500 0.00004 -0.00019; energy -73491.854089
O1 0.00027 0.00055 -0.00012
O2 0.00013 0.00002 0.00002
O3 0.00005 0.00023 -0.00036
O4 -0.00033 0.00013 0.00111
O5 -0.00178 0.00102 0.00071
O6 -0.00011 -0.00004 0.00016
O7 0.00022 -0.00026 0.00145
O8 -0.00027 -0.00008 -0.00022
O9 0.00011 -0.00010 -0.00084
O10 -0.00007 -0.00044 -0.00148
O11 -0.00012 0.00015 -0.00004
O12 0.00128 -0.00015 0.00057
O13 0.00012 0.00027 -0.00014
O14 -0.00025 -0.00052 0.00015
O15 -0.00005 -0.00009 0.00000
O16 0.00062 0.00147 0.00219
O17 -0.00044 -0.00067 -0.00038
O18 0.00001 -0.00007 -0.00004
O19 0.00016 -0.00024 -0.00083
O20 0.00021 -0.00043 0.00041
O21 -0.00165 -0.00092 -0.00395
O22 0.00017 0.00099 0.00073
O23 -0.00013 0.00016 -0.00035
O24 -0.00009 0.00000 0.00060
Cl1 -0.00171 0.00163 -0.00018
Cl2 -0.00015 0.00009 -0.00009
Cl3 -0.00072 -0.00002 -0.00031
Cl4 -0.03001 0.00000 -0.00012
Cl5 0.00020 0.00013 -0.00017
Cl6 -0.00003 -0.00006 0.00009
Rb1 -0.00005 0.00017 0.00008
Rb2 0.00037 0.00055 -0.00062
Rb3 -0.00363 -0.00242 -0.00029
Rb4 -0.00135 -0.00008 0.00064
Rb5 -0.00009 -0.00034 0.00018
Rb6 0.03892 -0.00074 0.00127
Er1 0.00042 0.00012 -0.00003
Er2 -0.00048 0.00015 -0.00010
Er3 0.00050 -0.00002 -0.00019
Er4 -0.00029 -0.00017 0.00052

Rb6 moved by -0.00239 0.01481 0.00013; energy -73491.854187
O1 0.00036 0.00048 -0.00014
O2 0.00018 -0.00002 0.00000
O3 0.00001 0.00030 -0.00039
O4 -0.00042 0.00012 0.00132
O5 -0.00116 0.00056 0.00054
O6 -0.00024 -0.00026 0.00030
O7 0.00022 -0.00026 0.00151
O8 -0.00026 -0.00008 -0.00024
O9 0.00013 -0.00030 -0.00114
O10 -0.00006 -0.00045 -0.00153
O11 -0.00012 0.00015 -0.00002
O12 0.00040 0.00025 0.00110
O13 0.00016 0.00035 -0.00019
O14 -0.00023 -0.00047 0.00011
O15 -0.00018 -0.00019 -0.00008
O16 0.00081 0.00163 0.00288
O17 -0.00038 -0.00061 -0.00051
O18 -0.00018 0.00005 -0.00019
O19 0.00018 -0.00023 -0.00082
O20 0.00024 -0.00043 0.00042
O21 -0.00174 -0.00130 -0.00428
O22 0.00017 0.00099 0.00073
O23 -0.00016 0.00016 -0.00038
O24 0.00031 0.00039 0.00014
Cl1 -0.00267 0.01719 0.00008
Cl2 -0.00015 0.00010 -0.00013
Cl3 -0.00003 0.00087 0.00165
Cl4 -0.00382 0.00103 -0.00014
Cl5 -0.00012 -0.00046 0.00038
Cl6 -0.00003 -0.00007 0.00005
Rb1 -0.00005 0.00017 0.00012
Rb2 -0.00049 0.00166 -0.00132
Rb3 0.00212 0.00449 -0.00003
Rb4 -0.00027 -0.00061 0.00014
Rb5 -0.00009 -0.00035 0.00021
Rb6 0.00708 -0.02516 -0.00083
Er1 0.00045 0.00004 0.00003
Er2 -0.00042 0.00018 -0.00042
Er3 0.00072 0.00023 0.00058
Er4 -0.00028 -0.00019 0.00061

Rb6 moved by 0.00239 -0.01481 -0.00013; energy -73491.854187
O1 0.00027 0.00058 -0.00011
O2 0.00013 0.00006 0.00004
O3 0.00005 0.00018 -0.00034
O4 -0.00036 0.00011 0.00125
O5 -0.00036 0.00028 -0.00022
O6 -0.00028 0.00022 -0.00026
O7 0.00022 -0.00026 0.00152
O8 -0.00027 -0.00009 -0.00012
O9 0.00013 -0.00010 -0.00100
O10 -0.00007 -0.00043 -0.00155
O11 -0.00014 0.00015 -0.00012
O12 0.00106 -0.00051 -0.00184
O13 0.00011 0.00023 -0.00012
O14 -0.00025 -0.00056 0.00017
O15 -0.00004 -0.00002 -0.00001
O16 0.00042 0.00088 0.00165
O17 -0.00048 -0.00065 -0.00043
O18 0.00002 -0.00027 0.00016
O19 0.00019 -0.00025 -0.00083
O20 0.00015 -0.00038 0.00032
O21 0.00013 -0.00131 -0.00034
O22 0.00017 0.00099 0.00074
O23 -0.00007 0.00012 -0.00028
O24 -0.00007 -0.00005 0.00067
Cl1 0.00314 -0.01712 -0.00032
Cl2 -0.00015 0.00008 -0.00008
Cl3 0.00007 -0.00072 -0.00124
Cl4 0.00377 -0.00103 0.00018
Cl5 0.00013 0.00037 -0.00017
Cl6 -0.00003 -0.00006 0.00012
Rb1 -0.00006 0.00016 0.00007
Rb2 0.00059 -0.00157 0.00146
Rb3 -0.00174 -0.00426 -0.00028
Rb4 0.00022 0.00044 -0.00001
Rb5 -0.00008 -0.00034 0.00017
Rb6 -0.00687 0.02519 0.00131
Er1 0.00039 0.00025 0.00008
Er2 -0.00038 0.00014 -0.00005
Er3 0.00059 -0.00032 -0.00058
Er4 -0.00031 -0.00018 0.00044

Rb6 moved by -0.00115 -0.00083 0.01493; energy -73491.854194
O1 0.00062 0.00043 -0.00139
O2 0.00030 0.00004 -0.00062
O3 -0.00002 0.00010 -0.00252
O4 -0.00048 0.00042 0.00237
O5 -0.00066 0.00041 0.00040
O6 -0.00052 -0.00078 -0.00250
O7 0.00027 -0.00027 0.00206
O8 -0.00018 -0.00020 0.00033
O9 0.00010 -0.00060 -0.00213
O10 -0.00014 -0.00042 -0.00202
O11 -0.00015 0.00024 -0.00051
O12 -0.00084 0.00126 0.00305
O13 0.00024 0.00048 -0.00090
O14 0.00001 -0.00035 -0.00103
O15 -0.00058 0.00005 -0.00216
O16 0.00118 0.00147 0.00334
O17 -0.00056 -0.00076 0.00140
O18 -0.00072 0.00052 -0.00255
O19 0.00023 -0.00029 -0.00127
O20 0.00035 -0.00052 0.00054
O21 0.00023 -0.00246 -0.00061
O22 0.00015 0.00102 0.00122
O23 -0.00032 0.00027 -0.00051
O24 0.00001 -0.00003 -0.00085
Cl1 0.00032 -0.00102 0.00434
Cl2 -0.00010 0.00008 -0.00187
Cl3 0.00051 0.00195 0.01126
Cl4 -0.00252 -0.00035 0.00422
Cl5 0.00030 0.00026 -0.00037
Cl6 0.00002 0.00004 -0.00170
Rb1 0.00006 0.00009 0.00163
Rb2 0.00086 -0.00094 0.00123
Rb3 -0.00008 0.00000 -0.00441
Rb4 -0.00065 -0.00012 0.00163
Rb5 -0.00012 -0.00038 0.00167
Rb6 0.00221 0.00035 -0.02529
Er1 0.00018 0.00007 0.00334
Er2 -0.00060 0.00032 0.00266
Er3 0.00124 -0.00002 0.00503
Er4 -0.00019 -0.00034 0.00361

Rb6 moved by 0.00115 0.00083 -0.01493; energy -73491.854189
O1 0.00000 0.00063 0.00114
O2 0.00000 0.00000 0.00066
O3 0.00008 0.00039 0.00177
O4 -0.00030 -0.00020 0.00018
O5 -0.00085 0.00043 -0.00009
O6 0.00000 0.00073 0.00254
O7 0.00017 -0.00025 0.00096
O8 -0.00035 0.00004 -0.00070
O9 0.00015 0.00022 0.00002
O10 0.00002 -0.00045 -0.00105
O11 -0.00011 0.00006 0.00038
O12 0.00237 -0.00163 -0.00399
O13 0.00003 0.00009 0.00059
O14 -0.00048 -0.00068 0.00131
O15 0.00036 -0.00026 0.00206
O16 0.00002 0.00104 0.00113
O17 -0.00029 -0.00049 -0.00239
O18 0.00057 -0.00072 0.00251
O19 0.00013 -0.00019 -0.00037
O20 0.00003 -0.00028 0.00018
O21 -0.00191 -0.00006 -0.00408
O22 0.00019 0.00095 0.00024
O23 0.00010 0.00000 -0.00013
O24 0.00025 0.00039 0.00168
Cl1 0.00012 0.00100 -0.00456
Cl2 -0.00019 0.00010 0.00165
Cl3 -0.00041 -0.00164 -0.01000
Cl4 0.00239 0.00035 -0.00421
Cl5 -0.00029 -0.00033 0.00061
Cl6 -0.00008 -0.00016 0.00186
Rb1 -0.00017 0.00025 -0.00143
Rb2 -0.00075 0.00100 -0.00115
Rb3 0.00047 0.00024 0.00407
Rb4 0.00059 -0.00005 -0.00148
Rb5 -0.00004 -0.00031 -0.00128
Rb6 -0.00197 -0.00035 0.02532
Er1 0.00064 0.00021 -0.00322
Er2 -0.00019 0.00002 -0.00313
Er3 0.00006 -0.00007 -0.00502
Er4 -0.00039 -0.00002 -0.00254

Er1 moved by 0.01500 -0.00004 0.00019; energy -73491.852162
O1 -0.00539 -0.00123 -0.00132
O2 0.00148 -0.00219 0.00159
O3 0.07880 0.00144 0.03266
O4 -0.00040 0.00012 0.00136
O5 -0.00078 0.00043 0.00017
O6 0.03735 -0.01507 -0.02673
O7 0.00016 -0.00030 0.00203
O8 -0.00018 0.00012 -0.00049
O9 0.00013 -0.00020 -0.00115
O10 0.00003 -0.00040 -0.00199
O11 -0.00018 -0.00005 0.00022
O12 0.00073 -0.00013 -0.00036
O13 0.00269 -0.00226 0.00667
O14 0.01842 -0.01403 -0.00632
O15 -0.00414 0.01044 -0.00273
O16 0.00061 0.00127 0.00228
O17 -0.00042 -0.00063 -0.00041
O18 0.02869 0.00707 -0.00470
O19 0.00021 -0.00026 -0.00112
O20 0.00090 -0.00097 0.00134
O21 -0.00079 -0.00131 -0.00231
O22 0.00011 0.00101 0.00109
O23 -0.00086 0.00067 -0.00115
O24 0.00012 0.00016 0.00034
Cl1 0.00023 0.00005 0.00019
Cl2 -0.00223 -0.00152 -0.00177
Cl3 0.00148 0.00088 0.00095
Cl4 -0.00005 -0.00003 0.00003
Cl5 -0.00328 -0.00132 -0.00008
Cl6 0.00499 -0.00171 0.00381
Rb1 0.00506 -0.00140 0.00434
Rb2 -0.00311 0.00041 -0.00021
Rb3 0.00021 0.00011 -0.00018
Rb4 0.00254 0.00015 0.00070
Rb5 -0.00373 -0.00260 -0.00235
Rb6 0.00014 0.00009 -0.00002
Er1 -0.29786 0.03690 0.01270
Er2 0.11849 -0.02336 -0.02301
Er3 -0.03449 -0.02605 0.01055
Er4 0.05431 0.03567 -0.00454

Er1 moved by -0.01500 0.00004 -0.00019; energy -73491.852189
O1 0.00586 0.00228 0.00111
O2 -0.00172 0.00167 -0.00156
O3 -0.06981 0.00011 -0.02990
O4 -0.00038 0.00010 0.00120
O5 -0.00075 0.00042 0.00015
O6 -0.03697 0.01374 0.02540
O7 0.00028 -0.00022 0.00093
O8 -0.00034 -0.00029 0.00009
O9 0.00012 -0.00019 -0.00098
O10 -0.00015 -0.00048 -0.00103
O11 -0.00009 0.00036 -0.00034
O12 0.00072 -0.00014 -0.00036
O13 -0.00450 0.00396 -0.00752
O14 -0.02010 0.01434 0.00670
O15 0.00406 -0.01044 0.00262
O16 0.00061 0.00125 0.00223
O17 -0.00044 -0.00063 -0.00054
O18 -0.02819 -0.00653 0.00431
O19 0.00016 -0.00022 -0.00052
O20 -0.00064 0.00026 -0.00077
O21 -0.00080 -0.00129 -0.00227
O22 0.00022 0.00097 0.00038
O23 0.00076 -0.00049 0.00065
O24 0.00012 0.00017 0.00049
Cl1 0.00022 -0.00005 -0.00040
Cl2 0.00194 0.00167 0.00145
Cl3 -0.00145 -0.00075 -0.00050
Cl4 -0.00004 0.00001 0.00006
Cl5 0.00331 0.00124 0.00042
Cl6 -0.00505 0.00167 -0.00386
Rb1 -0.00516 0.00168 -0.00397
Rb2 0.00322 -0.00035 0.00037
Rb3 0.00018 0.00013 -0.00017
Rb4 -0.00262 -0.00032 -0.00061
Rb5 0.00358 0.00192 0.00280
Rb6 0.00015 0.00005 0.00038
Er1 0.29065 -0.03905 -0.01290
Er2 -0.11826 0.02237 0.02151
Er3 0.03604 0.02627 -0.01061
Er4 -0.05477 -0.03525 0.00566

Er1 moved by -0.00239 0.01481 0.00013; energy -73491.852521
O1 -0.00187 -0.00733 -0.00160
O2 -0.00073 0.00487 0.00118
O3 -0.00190 0.03037 0.00371
O4 -0.00038 0.00011 0.00127
O5 -0.00077 0.00042 0.00016
O6 -0.02517 0.03632 0.04168
O7 0.00024 -0.00028 0.00158
O8 -0.00021 0.00002 -0.00028
O9 0.00013 -0.00019 -0.00105
O10 -0.00005 -0.00042 -0.00161
O11 -0.00016 0.00008 0.00006
O12 0.00073 -0.00014 -0.00036
O13 -0.01080 0.01710 -0.00902
O14 -0.02088 0.02222 0.00587
O15 0.01014 -0.03016 0.00150
O16 0.00061 0.00126 0.00225
O17 -0.00043 -0.00063 -0.00050
O18 0.00630 0.02581 -0.01264
O19 0.00019 -0.00024 -0.00066
O20 0.00028 -0.00055 0.00047
O21 -0.00079 -0.00130 -0.00228
O22 0.00015 0.00105 0.00062
O23 -0.00024 0.00023 -0.00049
O24 0.00012 0.00017 0.00044
Cl1 0.00024 -0.00014 -0.00034
Cl2 0.00038 -0.00056 -0.00139
Cl3 0.00059 -0.00270 0.00089
Cl4 -0.00001 0.00012 0.00024
Cl5 0.00175 0.00234 -0.00099
Cl6 -0.00067 0.00887 -0.00374
Rb1 -0.00117 -0.00071 -0.00190
Rb2 0.00108 -0.00427 0.00138
Rb3 0.00020 0.00023 -0.00001
Rb4 0.00104 0.00216 -0.00137
Rb5 -0.00069 0.00686 0.00429
Rb6 0.00017 -0.00004 0.00017
Er1 0.08501 -0.23762 -0.03847
Er2 -0.04217 -0.01437 0.00554
Er3 -0.01774 0.10814 -0.00664
Er4 0.01746 0.03288 0.01214

Er1 moved by 0.00239 -0.01481 -0.00013; energy -73491.852527
O1 0.00254 0.00825 0.00132
O2 0.00035 -0.00616 -0.00112
O3 0.00229 -0.02984 -0.00471
O4 -0.00039 0.00012 0.00130
O5 -0.00076 0.00042 0.00016
O6 0.02661 -0.03878 -0.04512
O7 0.00019 -0.00024 0.00142
O8 -0.00032 -0.00017 -0.00010
O9 0.00013 -0.00020 -0.00109
O10 -0.00007 -0.00045 -0.00144
O11 -0.00011 0.00022 -0.00019
O12 0.00072 -0.00013 -0.00036
O13 0.01044 -0.01623 0.00855
O14 0.01805 -0.02114 -0.00531
O15 -0.01096 0.03003 -0.00167
O16 0.00061 0.00126 0.00227
O17 -0.00042 -0.00063 -0.00045
O18 -0.00524 -0.02367 0.01092
O19 0.00018 -0.00023 -0.00098
O20 0.00009 -0.00026 0.00024
O21 -0.00080 -0.00131 -0.00230
O22 0.00019 0.00093 0.00085
O23 0.00002 0.00003 -0.00015
O24 0.00012 0.00017 0.00039
Cl1 0.00020 0.00014 0.00013
Cl2 -0.00067 0.00077 0.00111
Cl3 -0.00055 0.00284 -0.00041
Cl4 -0.00009 -0.00013 -0.00015
Cl5 -0.00174 -0.00240 0.00124
Cl6 0.00060 -0.00907 0.00418
Rb1 0.00106 0.00110 0.00211
Rb2 -0.00100 0.00434 -0.00127
Rb3 0.00019 0.00001 -0.00033
Rb4 -0.00108 -0.00232 0.00146
Rb5 0.00049 -0.00754 -0.00372
Rb6 0.00011 0.00017 0.00018
Er1 -0.08403 0.23620 0.04390
Er2 0.04173 0.01529 -0.00583
Er3 0.01890 -0.10784 0.00576
Er4 -0.01763 -0.03356 -0.01078

Er1 moved by -0.00115 -0.00083 0.01493; energy -73491.852844
O1 -0.00006 0.00575 0.01289
O2 -0.00157 -0.00484 0.01118
O3 0.01537 0.00175 0.04580
O4 -0.00022 0.00003 0.00051
O5 -0.00070 0.00043 0.00018
O6 -0.02534 0.03632 0.07760
O7 0.00046 -0.00013 0.00209
O8 -0.00022 -0.00045 0.00038
O9 0.00013 -0.00016 -0.00036
O10 -0.00036 -0.00050 -0.00208
O11 -0.00008 0.00049 -0.00043
O12 0.00075 -0.00024 -0.00038
O13 0.00629 -0.00402 0.01477
O14 0.00069 -0.00850 0.01542
O15 0.00068 0.00157 0.02638
O16 0.00058 0.00116 0.00193
O17 -0.00055 -0.00068 -0.00096
O18 -0.00393 -0.01434 0.04658
O19 0.00019 -0.00022 -0.00048
O20 -0.00063 0.00025 -0.00063
O21 -0.00089 -0.00120 -0.00195
O22 0.00023 0.00090 0.00030
O23 0.00069 -0.00044 0.00051
O24 0.00015 0.00025 0.00082
Cl1 0.00006 -0.00019 -0.00391
Cl2 -0.00031 -0.00046 0.00435
Cl3 -0.00065 -0.00006 -0.00185
Cl4 0.00011 0.00021 -0.00284
Cl5 0.00048 -0.00061 -0.00040
Cl6 -0.00363 -0.00326 0.03010
Rb1 0.00121 -0.00144 0.00127
Rb2 0.00042 -0.00002 0.01529
Rb3 0.00007 0.00019 0.00315
Rb4 -0.00185 -0.00134 0.00104
Rb5 -0.00040 0.00209 -0.00006
Rb6 0.00017 0.00002 0.00346
Er1 0.03463 -0.02601 -0.20423
Er2 -0.03014 0.00571 -0.03901
Er3 0.01585 0.00314 -0.02371
Er4 -0.00772 0.00881 -0.03264

Er1 moved by 0.00115 0.00083 -0.01493; energy -73491.852839
O1 0.00075 -0.00469 -0.01325
O2 0.00179 0.00480 -0.01096
O3 -0.01519 -0.00130 -0.04668
O4 -0.00055 0.00019 0.00204
O5 -0.00083 0.00041 0.00014
O6 0.02758 -0.04006 -0.08084
O7 -0.00004 -0.00040 0.00083
O8 -0.00031 0.00029 -0.00085
O9 0.00012 -0.00023 -0.00176
O10 0.00025 -0.00038 -0.00091
O11 -0.00019 -0.00020 0.00039
O12 0.00070 -0.00003 -0.00034
O13 -0.00615 0.00473 -0.01488
O14 -0.00127 0.00755 -0.01503
O15 -0.00103 -0.00175 -0.02649
O16 0.00064 0.00135 0.00257
O17 -0.00031 -0.00058 -0.00001
O18 0.00507 0.01618 -0.04794
O19 0.00018 -0.00025 -0.00108
O20 0.00088 -0.00097 0.00120
O21 -0.00069 -0.00141 -0.00262
O22 0.00010 0.00108 0.00108
O23 -0.00078 0.00062 -0.00102
O24 0.00008 0.00008 0.00002
Cl1 0.00038 0.00020 0.00374
Cl2 0.00001 0.00065 -0.00459
Cl3 0.00070 0.00021 0.00228
Cl4 -0.00021 -0.00023 0.00293
Cl5 -0.00047 0.00055 0.00062
Cl6 0.00309 0.00261 -0.02722
Rb1 -0.00128 0.00175 -0.00099
Rb2 -0.00034 0.00008 -0.01552
Rb3 0.00032 0.00005 -0.00351
Rb4 0.00181 0.00119 -0.00089
Rb5 0.00022 -0.00275 0.00049
Rb6 0.00011 0.00013 -0.00312
Er1 -0.03708 0.02841 0.20553
Er2 0.02940 -0.00530 0.03894
Er3 -0.01472 -0.00328 0.02408
Er4 0.00719 -0.00934 0.03370

Er2 moved by 0.01500 -0.00004 0.00019; energy -73491.852155
O1 0.02026 -0.01488 -0.00742
O2 0.00461 -0.00351 0.00769
O3 0.03713 -0.01388 -0.02559
O4 -0.00041 0.00011 0.00133
O5 -0.00076 0.00042 0.00015
O6 0.07326 0.00000 0.03150
O7 0.00018 -0.00027 0.00102
O8 -0.00029 -0.00010 -0.00032
O9 0.00012 -0.00020 -0.00109
O10 -0.00003 -0.00044 -0.00108
O11 -0.00012 0.00017 0.00003
O12 0.00071 -0.00012 -0.00036
O13 0.00193 -0.00147 0.00137
O14 -0.00578 -0.00225 -0.00134
O15 0.02843 0.00553 -0.00393
O16 0.00061 0.00126 0.00228
O17 -0.00041 -0.00062 -0.00046
O18 -0.00412 0.00993 -0.00266
O19 0.00015 -0.00020 -0.00021
O20 -0.00026 -0.00007 -0.00023
O21 -0.00078 -0.00131 -0.00233
O22 0.00020 0.00097 0.00005
O23 0.00038 -0.00020 0.00017
O24 0.00012 0.00016 0.00043
Cl1 0.00011 -0.00011 -0.00013
Cl2 0.00141 0.00091 0.00041
Cl3 -0.00194 -0.00151 -0.00175
Cl4 0.00008 -0.00010 0.00086
Cl5 0.00481 -0.00137 0.00414
Cl6 -0.00367 -0.00147 -0.00042
Rb1 -0.00347 0.00064 0.00002
Rb2 0.00476 -0.00126 0.00440
Rb3 0.00001 0.00002 -0.00121
Rb4 -0.00348 -0.00218 -0.00216
Rb5 0.00270 -0.00004 0.00104
Rb6 0.00023 0.00007 0.00002
Er1 0.11830 -0.02227 -0.02199
Er2 -0.29513 0.04002 0.01117
Er3 0.05600 0.03594 -0.00478
Er4 -0.03586 -0.02636 0.01147

Er2 moved by -0.01500 0.00004 -0.00019; energy -73491.852127
O1 -0.01843 0.01459 0.00703
O2 -0.00223 0.00242 -0.00711
O3 -0.03795 0.01565 0.02621
O4 -0.00036 0.00011 0.00123
O5 -0.00077 0.00043 0.00017
O6 -0.08299 -0.00114 -0.03512
O7 0.00027 -0.00024 0.00198
O8 -0.00024 -0.00006 -0.00006
O9 0.00014 -0.00019 -0.00104
O10 -0.00009 -0.00044 -0.00197
O11 -0.00014 0.00013 -0.00016
O12 0.00074 -0.00015 -0.00036
O13 -0.00110 0.00260 -0.00168
O14 0.00546 0.00124 0.00157
O15 -0.02933 -0.00654 0.00422
O16 0.00061 0.00125 0.00223
O17 -0.00044 -0.00064 -0.00050
O18 0.00384 -0.01035 0.00259
O19 0.00021 -0.00027 -0.00141
O20 0.00060 -0.00071 0.00091
O21 -0.00081 -0.00130 -0.00225
O22 0.00013 0.00101 0.00139
O23 -0.00056 0.00044 -0.00077
O24 0.00011 0.00017 0.00040
Cl1 0.00034 0.00012 -0.00007
Cl2 -0.00169 -0.00071 -0.00065
Cl3 0.00199 0.00169 0.00223
Cl4 -0.00017 0.00009 -0.00077
Cl5 -0.00480 0.00121 -0.00376
Cl6 0.00358 0.00133 0.00046
Rb1 0.00334 -0.00030 0.00011
Rb2 -0.00469 0.00137 -0.00443
Rb3 0.00038 0.00022 0.00087
Rb4 0.00341 0.00200 0.00229
Rb5 -0.00285 -0.00065 -0.00060
Rb6 0.00005 0.00007 0.00033
Er1 -0.11847 0.02382 0.02314
Er2 0.30263 -0.03724 -0.01110
Er3 -0.05479 -0.03676 0.00482
Er4 0.03502 0.02571 -0.01030

Er2 moved by -0.00239 0.01481 0.00013; energy -73491.852535
O1 -0.01837 0.02164 0.00592
O2 -0.01046 0.01649 -0.00900
O3 -0.02704 0.03910 0.04476
O4 -0.00038 0.00012 0.00127
O5 -0.00076 0.00042 0.00016
O6 -0.00269 0.02995 0.00435
O7 0.00030 -0.00024 0.00215
O8 -0.00025 -0.00001 -0.00047
O9 0.00013 -0.00020 -0.00105
O10 -0.00012 -0.00045 -0.00211
O11 -0.00012 0.00009 0.00023
O12 0.00073 -0.00014 -0.00036
O13 -0.00010 0.00686 0.00092
O14 -0.00235 -0.00816 -0.00142
O15 0.00445 0.02257 -0.01024
O16 0.00060 0.00125 0.00224
O17 -0.00043 -0.00063 -0.00048
O18 0.01052 -0.02989 0.00147
O19 0.00016 -0.00019 -0.00032
O20 0.00031 -0.00054 0.00058
O21 -0.00079 -0.00129 -0.00227
O22 0.00018 0.00094 0.00020
O23 -0.00025 0.00024 -0.00058
O24 0.00012 0.00017 0.00042
Cl1 0.00019 0.00002 -0.00004
Cl2 0.00042 -0.00272 0.00069
Cl3 0.00058 -0.00051 -0.00105
Cl4 -0.00006 0.00002 -0.00041
Cl5 -0.00049 0.00810 -0.00319
Cl6 0.00177 0.00263 -0.00092
Rb1 0.00121 -0.00444 0.00176
Rb2 -0.00110 -0.00076 -0.00206
Rb3 0.00014 0.00014 -0.00021
Rb4 -0.00056 0.00685 0.00369
Rb5 0.00115 0.00219 -0.00104
Rb6 0.00014 0.00009 0.00040
Er1 -0.04154 -0.01496 0.00581
Er2 0.08539 -0.23522 -0.04485
Er3 0.01769 0.03311 0.01127
Er4 -0.01834 0.10735 -0.00611

Er2 moved by 0.00239 -0.01481 -0.00013; energy -73491.852520
O1 0.02139 -0.02272 -0.00648
O2 0.01141 -0.01674 0.00918
O3 0.02514 -0.03619 -0.04200
O4 -0.00039 0.00011 0.00129
O5 -0.00076 0.00042 0.00016
O6 0.00183 -0.03005 -0.00402
O7 0.00014 -0.00028 0.00084
O8 -0.00028 -0.00016 0.00010
O9 0.00013 -0.00019 -0.00107
O10 -0.00001 -0.00043 -0.00094
O11 -0.00015 0.00021 -0.00036
O12 0.00072 -0.00013 -0.00035
O13 0.00106 -0.00494 -0.00125
O14 0.00183 0.00728 0.00173
O15 -0.00587 -0.02508 0.01178
O16 0.00062 0.00127 0.00228
O17 -0.00043 -0.00063 -0.00048
O18 -0.01009 0.02959 -0.00141
O19 0.00021 -0.00028 -0.00130
O20 0.00004 -0.00024 0.00010
O21 -0.00080 -0.00131 -0.00231
O22 0.00016 0.00104 0.00124
O23 0.00006 0.00000 -0.00002
O24 0.00012 0.00016 0.00041
Cl1 0.00025 -0.00002 -0.00020
Cl2 -0.00071 0.00291 -0.00098
Cl3 -0.00054 0.00064 0.00155
Cl4 -0.00003 -0.00003 0.00049
Cl5 0.00051 -0.00814 0.00316
Cl6 -0.00182 -0.00278 0.00103
Rb1 -0.00132 0.00477 -0.00156
Rb2 0.00119 0.00078 0.00213
Rb3 0.00026 0.00011 -0.00008
Rb4 0.00054 -0.00703 -0.00374
Rb5 -0.00132 -0.00290 0.00151
Rb6 0.00015 0.00005 -0.00002
Er1 0.04200 0.01464 -0.00586
Er2 -0.08640 0.23721 0.03904
Er3 -0.01679 -0.03285 -0.01156
Er4 0.01793 -0.10812 0.00812

Er2 moved by -0.00115 -0.00083 0.01493; energy -73491.852861
O1 0.00132 -0.00735 0.01505
O2 0.00641 -0.00467 0.01443
O3 -0.02843 0.04142 0.08093
O4 -0.00021 0.00004 0.00053
O5 -0.00073 0.00045 0.00020
O6 0.01604 0.00147 0.04683
O7 0.00024 -0.00026 0.00242
O8 -0.00005 -0.00030 0.00042
O9 0.00015 -0.00015 -0.00042
O10 -0.00016 -0.00040 -0.00231
O11 -0.00021 0.00028 -0.00057
O12 0.00078 -0.00026 -0.00038
O13 -0.00119 -0.00420 0.01128
O14 -0.00089 0.00458 0.01317
O15 -0.00559 -0.01632 0.04811
O16 0.00058 0.00118 0.00195
O17 -0.00056 -0.00069 -0.00095
O18 0.00097 0.00158 0.02625
O19 0.00028 -0.00032 -0.00147
O20 0.00039 -0.00050 0.00061
O21 -0.00090 -0.00121 -0.00194
O22 0.00009 0.00103 0.00147
O23 -0.00037 0.00029 -0.00055
O24 0.00014 0.00024 0.00076
Cl1 0.00045 -0.00017 -0.00359
Cl2 -0.00087 0.00005 -0.00185
Cl3 -0.00017 -0.00064 0.00476
Cl4 -0.00021 0.00050 -0.00312
Cl5 -0.00269 -0.00218 0.02210
Cl6 0.00043 -0.00065 0.00003
Rb1 0.00023 0.00035 0.01548
Rb2 0.00123 -0.00178 0.00090
Rb3 0.00066 0.00057 0.00517
Rb4 -0.00022 0.00184 -0.00065
Rb5 -0.00204 -0.00174 0.00093
Rb6 -0.00004 -0.00018 0.00306
Er1 -0.02907 0.00552 -0.03910
Er2 0.03574 -0.02926 -0.20264
Er3 -0.00698 0.00952 -0.03365
Er4 0.01539 0.00232 -0.02355

Er2 moved by 0.00115 0.00083 -0.01493; energy -73491.852874
O1 -0.00058 0.00834 -0.01543
O2 -0.00599 0.00459 -0.01462
O3 0.02575 -0.03722 -0.07837
O4 -0.00057 0.00019 0.00202
O5 -0.00080 0.00040 0.00012
O6 -0.01671 -0.00148 -0.04670
O7 0.00020 -0.00026 0.00056
O8 -0.00048 0.00014 -0.00081
O9 0.00011 -0.00024 -0.00170
O10 0.00004 -0.00048 -0.00073
O11 -0.00006 0.00002 0.00045
O12 0.00067 -0.00001 -0.00034
O13 0.00154 0.00485 -0.01178
O14 0.00035 -0.00562 -0.01279
O15 0.00408 0.01406 -0.04687
O16 0.00064 0.00134 0.00255
O17 -0.00030 -0.00056 -0.00002
O18 -0.00100 -0.00182 -0.02634
O19 0.00009 -0.00015 -0.00015
O20 -0.00004 -0.00028 0.00008
O21 -0.00069 -0.00139 -0.00263
O22 0.00024 0.00095 -0.00003
O23 0.00018 -0.00004 -0.00005
O24 0.00010 0.00009 0.00008
Cl1 -0.00001 0.00018 0.00338
Cl2 0.00058 0.00014 0.00166
Cl3 0.00023 0.00080 -0.00440
Cl4 0.00011 -0.00052 0.00320
Cl5 0.00313 0.00251 -0.02435
Cl6 -0.00050 0.00050 0.00017
Rb1 -0.00033 0.00000 -0.01498
Rb2 -0.00118 0.00187 -0.00080
Rb3 -0.00027 -0.00033 -0.00554
Rb4 0.00018 -0.00203 0.00084
Rb5 0.00186 0.00103 -0.00055
Rb6 0.00032 0.00032 -0.00269
Er1 0.02988 -0.00530 0.03883
Er2 -0.03320 0.02747 0.20077
Er3 0.00829 -0.00945 0.03380
Er4 -0.01587 -0.00261 0.02426

Er3 moved by 0.01500 -0.00004 0.00019; energy -73491.852361
O1 0.03089 -0.00700 0.00735
O2 -0.00695 0.00655 0.00115
O3 -0.00573 0.00037 -0.00122
O4 -0.00037 0.00011 0.00123
O5 -0.00076 0.00043 0.00017
O6 0.02885 0.02632 -0.00767
O7 0.00026 -0.00025 0.00183
O8 -0.00024 -0.00015 0.00038
O9 0.00013 -0.00020 -0.00102
O10 -0.00010 -0.00046 -0.00183
O11 -0.00015 0.00022 -0.00059
O12 0.00074 -0.00016 -0.00037
O13 0.00293 -0.00801 0.00136
O14 0.01909 0.01174 -0.01467
O15 0.02457 0.00230 0.01505
O16 0.00061 0.00125 0.00223
O17 -0.00044 -0.00064 -0.00049
O18 0.07038 -0.03980 -0.01158
O19 0.00022 -0.00029 -0.00160
O20 0.00072 -0.00078 0.00101
O21 -0.00081 -0.00129 -0.00226
O22 0.00013 0.00103 0.00159
O23 -0.00067 0.00052 -0.00084
O24 0.00012 0.00018 0.00041
Cl1 0.00020 0.00009 -0.00036
Cl2 -0.00173 0.00055 -0.00093
Cl3 0.00839 0.00007 -0.00454
Cl4 0.00019 -0.00006 -0.00047
Cl5 -0.00215 0.00008 -0.00048
Cl6 0.00167 0.00036 0.00108
Rb1 0.00145 0.00109 0.00031
Rb2 -0.00232 -0.00194 -0.00115
Rb3 0.00013 0.00002 0.00031
Rb4 0.01180 0.00125 -0.00024
Rb5 -0.00441 -0.00117 -0.00085
Rb6 0.00029 0.00016 0.00086
Er1 -0.03472 -0.02460 0.01084
Er2 0.05481 0.02713 -0.00268
Er3 -0.27058 0.00349 0.00372
Er4 0.07352 0.00144 0.00505

Er3 moved by -0.01500 0.00004 -0.00019; energy -73491.852349
O1 -0.03456 0.00930 -0.00778
O2 0.00667 -0.00643 -0.00104
O3 0.00585 0.00017 0.00050
O4 -0.00041 0.00011 0.00133
O5 -0.00076 0.00042 0.00015
O6 -0.02917 -0.02560 0.00784
O7 0.00018 -0.00027 0.00116
O8 -0.00029 0.00000 -0.00082
O9 0.00012 -0.00019 -0.00110
O10 -0.00002 -0.00042 -0.00121
O11 -0.00012 0.00007 0.00052
O12 0.00071 -0.00011 -0.00035
O13 -0.00304 0.00833 -0.00162
O14 -0.01954 -0.01312 0.01518
O15 -0.02227 -0.00181 -0.01282
O16 0.00061 0.00126 0.00228
O17 -0.00042 -0.00062 -0.00046
O18 -0.06627 0.03541 0.01134
O19 0.00015 -0.00019 0.00000
O20 -0.00043 0.00003 -0.00038
O21 -0.00077 -0.00132 -0.00232
O22 0.00020 0.00095 -0.00017
O23 0.00054 -0.00031 0.00028
O24 0.00011 0.00015 0.00042
Cl1 0.00024 -0.00009 0.00014
Cl2 0.00144 -0.00036 0.00062
Cl3 -0.00843 0.00006 0.00491
Cl4 -0.00029 0.00004 0.00057
Cl5 0.00219 -0.00019 0.00079
Cl6 -0.00173 -0.00052 -0.00100
Rb1 -0.00156 -0.00076 -0.00002
Rb2 0.00243 0.00199 0.00123
Rb3 0.00025 0.00021 -0.00066
Rb4 -0.01187 -0.00147 0.00014
Rb5 0.00425 0.00048 0.00127
Rb6 -0.00001 -0.00002 -0.00048
Er1 0.03581 0.02479 -0.01105
Er2 -0.05587 -0.02586 0.00209
Er3 0.26998 -0.00165 -0.00619
Er4 -0.07396 -0.00252 -0.00317

Er3 moved by -0.00239 0.01481 0.00013; energy -73491.852122
O1 -0.00973 0.01277 -0.00431
O2 0.00970 0.00615 -0.00057
O3 0.00197 -0.01309 -0.00100
O4 -0.00040 0.00012 0.00133
O5 -0.00076 0.00042 0.00016
O6 0.01586 0.07602 -0.03090
O7 0.00017 -0.00025 0.00112
O8 -0.00030 -0.00007 -0.00051
O9 0.00012 -0.00020 -0.00111
O10 -0.00001 -0.00043 -0.00121
O11 -0.00013 0.00011 0.00021
O12 0.00071 -0.00013 -0.00036
O13 -0.00936 -0.00723 0.00472
O14 0.00416 0.01431 -0.01310
O15 0.00096 0.03860 0.00153
O16 0.00062 0.00126 0.00228
O17 -0.00042 -0.00063 -0.00042
O18 -0.04483 0.05499 0.01426
O19 0.00019 -0.00025 -0.00097
O20 0.00006 -0.00025 0.00019
O21 -0.00079 -0.00131 -0.00231
O22 0.00016 0.00099 0.00088
O23 0.00005 0.00002 -0.00011
O24 0.00012 0.00016 0.00036
Cl1 0.00018 0.00029 0.00032
Cl2 -0.00108 0.00102 0.00076
Cl3 -0.00090 0.00750 0.00115
Cl4 -0.00012 -0.00023 -0.00012
Cl5 -0.00182 -0.00349 0.00193
Cl6 0.00046 -0.00197 -0.00040
Rb1 -0.00007 0.00111 0.00088
Rb2 -0.00158 0.00823 -0.00252
Rb3 0.00015 -0.00009 -0.00059
Rb4 -0.00248 -0.00412 0.00223
Rb5 -0.00050 -0.00378 -0.00184
Rb6 0.00009 0.00033 0.00017
Er1 -0.01955 0.10770 0.00558
Er2 0.02685 0.03462 0.01419
Er3 0.04244 -0.29869 0.02448
Er4 -0.01023 -0.03055 -0.01629

Er3 moved by 0.00239 -0.01481 -0.00013; energy -73491.852133
O1 0.00927 -0.01141 0.00410
O2 -0.00971 -0.00559 0.00067
O3 -0.00213 0.01356 0.00010
O4 -0.00038 0.00011 0.00123
O5 -0.00077 0.00043 0.00016
O6 -0.01438 -0.06805 0.02920
O7 0.00027 -0.00027 0.00187
O8 -0.00023 -0.00009 0.00012
O9 0.00013 -0.00019 -0.00102
O10 -0.00011 -0.00045 -0.00185
O11 -0.00014 0.00018 -0.00033
O12 0.00074 -0.00014 -0.00036
O13 0.00944 0.00693 -0.00485
O14 -0.00537 -0.01676 0.01447
O15 -0.00100 -0.03877 -0.00165
O16 0.00061 0.00125 0.00224
O17 -0.00044 -0.00063 -0.00054
O18 0.04980 -0.05979 -0.01480
O19 0.00017 -0.00022 -0.00065
O20 0.00030 -0.00054 0.00050
O21 -0.00080 -0.00130 -0.00227
O22 0.00017 0.00099 0.00056
O23 -0.00023 0.00023 -0.00051
O24 0.00012 0.00017 0.00047
Cl1 0.00027 -0.00028 -0.00051
Cl2 0.00079 -0.00085 -0.00100
Cl3 0.00095 -0.00736 -0.00061
Cl4 0.00002 0.00021 0.00020
Cl5 0.00180 0.00341 -0.00165
Cl6 -0.00050 0.00185 0.00048
Rb1 -0.00003 -0.00080 -0.00066
Rb2 0.00165 -0.00813 0.00241
Rb3 0.00024 0.00033 0.00024
Rb4 0.00247 0.00400 -0.00208
Rb5 0.00033 0.00311 0.00218
Rb6 0.00019 -0.00018 0.00021
Er1 0.02027 -0.10756 -0.00434
Er2 -0.02697 -0.03441 -0.01444
Er3 -0.04687 0.29638 -0.02471
Er4 0.01001 0.03064 0.01754

Er3 moved by -0.00115 -0.00083 0.01493; energy -73491.852951
O1 -0.00221 0.00115 0.01427
O2 -0.00290 -0.00206 0.01438
O3 0.00305 0.00105 0.00663
O4 -0.00024 0.00005 0.00065
O5 -0.00068 0.00042 0.00019
O6 -0.00375 -0.01359 0.04124
O7 0.00024 -0.00028 0.00204
O8 -0.00011 -0.00028 0.00060
O9 0.00013 -0.00020 -0.00047
O10 -0.00015 -0.00040 -0.00196
O11 -0.00021 0.00031 -0.00071
O12 0.00075 -0.00025 -0.00043
O13 0.00255 0.00465 0.00881
O14 -0.02527 -0.02859 0.04613
O15 0.00952 0.00171 0.04939
O16 0.00059 0.00117 0.00196
O17 -0.00054 -0.00068 -0.00078
O18 -0.00872 0.00849 0.03570
O19 0.00028 -0.00033 -0.00158
O20 0.00016 -0.00043 0.00028
O21 -0.00092 -0.00118 -0.00199
O22 0.00014 0.00109 0.00156
O23 -0.00019 0.00017 -0.00032
O24 0.00017 0.00027 0.00065
Cl1 -0.00001 0.00041 -0.00314
Cl2 -0.00020 0.00070 -0.00242
Cl3 -0.00093 -0.00053 0.02130
Cl4 0.00033 -0.00026 -0.00273
Cl5 0.00005 0.00067 0.00810
Cl6 0.00005 -0.00066 -0.00042
Rb1 0.00030 0.00103 0.00248
Rb2 -0.00044 -0.00202 -0.00080
Rb3 -0.00019 -0.00040 0.00203
Rb4 -0.00161 0.00219 -0.00228
Rb5 -0.00118 -0.00243 0.01386
Rb6 0.00026 0.00061 0.00519
Er1 0.01542 -0.00812 -0.02468
Er2 -0.01102 0.00701 -0.03432
Er3 0.02885 0.04456 -0.18722
Er4 -0.00142 -0.01500 -0.01112

Er3 moved by 0.00115 0.00083 -0.01493; energy -73491.852959
O1 0.00325 -0.00019 -0.01455
O2 0.00262 0.00251 -0.01394
O3 -0.00299 -0.00057 -0.00727
O4 -0.00054 0.00017 0.00190
O5 -0.00084 0.00042 0.00013
O6 0.00313 0.01371 -0.04099
O7 0.00020 -0.00024 0.00096
O8 -0.00042 0.00012 -0.00100
O9 0.00012 -0.00019 -0.00165
O10 0.00003 -0.00048 -0.00109
O11 -0.00006 -0.00001 0.00059
O12 0.00070 -0.00002 -0.00029
O13 -0.00233 -0.00416 -0.00924
O14 0.02330 0.02542 -0.04421
O15 -0.00780 -0.00112 -0.04774
O16 0.00063 0.00134 0.00254
O17 -0.00032 -0.00058 -0.00019
O18 0.00802 -0.00815 -0.03546
O19 0.00008 -0.00014 -0.00003
O20 0.00020 -0.00036 0.00042
O21 -0.00067 -0.00142 -0.00258
O22 0.00020 0.00089 -0.00013
O23 -0.00002 0.00009 -0.00030
O24 0.00007 0.00007 0.00019
Cl1 0.00045 -0.00042 0.00294
Cl2 -0.00010 -0.00051 0.00223
Cl3 0.00096 0.00055 -0.02339
Cl4 -0.00043 0.00025 0.00281
Cl5 -0.00004 -0.00075 -0.00793
Cl6 -0.00010 0.00052 0.00062
Rb1 -0.00040 -0.00068 -0.00230
Rb2 0.00054 0.00214 0.00092
Rb3 0.00058 0.00064 -0.00237
Rb4 0.00158 -0.00238 0.00249
Rb5 0.00099 0.00170 -0.01319
Rb6 0.00002 -0.00047 -0.00486
Er1 -0.01454 0.00832 0.02445
Er2 0.01016 -0.00683 0.03388
Er3 -0.02720 -0.04380 0.18576
Er4 0.00092 0.01458 0.01194

Er4 moved by 0.01500 -0.00004 0.00019; energy -73491.852356
O1 0.01965 0.01325 -0.01569
O2 0.00355 -0.00754 0.00142
O3 0.02873 0.02511 -0.00797
O4 -0.00038 0.00010 0.00122
O5 -0.00075 0.00042 0.00016
O6 -0.00590 0.00001 -0.00116
O7 0.00018 -0.00027 0.00117
O8 -0.00022 -0.00002 -0.00030
O9 0.00012 -0.00019 -0.00100
O10 -0.00003 -0.00041 -0.00119
O11 -0.00017 0.00012 0.00005
O12 0.00072 -0.00014 -0.00036
O13 -0.00702 0.00734 0.00151
O14 0.03489 -0.00959 0.00735
O15 0.06575 -0.03481 -0.01126
O16 0.00061 0.00125 0.00224
O17 -0.00043 -0.00063 -0.00052
O18 0.02238 0.00160 0.01309
O19 0.00017 -0.00021 -0.00010
O20 -0.00055 0.00014 -0.00061
O21 -0.00080 -0.00130 -0.00227
O22 0.00020 0.00095 -0.00001
O23 0.00072 -0.00043 0.00043
O24 0.00012 0.00017 0.00046
Cl1 0.00020 0.00000 -0.00029
Cl2 0.00898 0.00001 -0.00504
Cl3 -0.00149 0.00055 -0.00081
Cl4 -0.00006 -0.00002 0.00003
Cl5 0.00158 0.00034 0.00090
Cl6 -0.00241 0.00007 -0.00075
Rb1 -0.00262 -0.00186 -0.00073
Rb2 0.00147 0.00089 0.00057
Rb3 0.00017 0.00010 -0.00026
Rb4 -0.00406 -0.00078 -0.00063
Rb5 0.01256 0.00116 0.00035
Rb6 0.00014 0.00009 0.00032
Er1 0.05503 0.02635 -0.00211
Er2 -0.03597 -0.02434 0.01125
Er3 0.07433 0.00179 0.00412
Er4 -0.26942 0.00070 0.00656

Er4 moved by -0.01500 0.00004 -0.00019; energy -73491.852357
O1 -0.01905 -0.01184 0.01519
O2 -0.00286 0.00786 -0.00145
O3 -0.02885 -0.02538 0.00708
O4 -0.00039 0.00012 0.00135
O5 -0.00077 0.00042 0.00017
O6 0.00532 -0.00013 0.00114
O7 0.00026 -0.00025 0.00182
O8 -0.00032 -0.00014 -0.00011
O9 0.00013 -0.00020 -0.00113
O10 -0.00009 -0.00047 -0.00185
O11 -0.00010 0.00018 -0.00015
O12 0.00073 -0.00013 -0.00036
O13 0.00782 -0.00682 -0.00186
O14 -0.03107 0.00730 -0.00693
O15 -0.07022 0.03875 0.01136
O16 0.00061 0.00126 0.00228
O17 -0.00042 -0.00063 -0.00043
O18 -0.02507 -0.00253 -0.01548
O19 0.00020 -0.00027 -0.00151
O20 0.00085 -0.00089 0.00125
O21 -0.00079 -0.00131 -0.00231
O22 0.00013 0.00103 0.00144
O23 -0.00086 0.00065 -0.00099
O24 0.00012 0.00016 0.00037
Cl1 0.00025 0.00000 0.00010
Cl2 -0.00919 0.00020 0.00487
Cl3 0.00153 -0.00040 0.00130
Cl4 -0.00004 0.00000 0.00008
Cl5 -0.00157 -0.00039 -0.00063
Cl6 0.00232 -0.00016 0.00081
Rb1 0.00248 0.00222 0.00096
Rb2 -0.00138 -0.00082 -0.00053
Rb3 0.00022 0.00014 -0.00010
Rb4 0.00399 0.00062 0.00078
Rb5 -0.01270 -0.00179 0.00032
Rb6 0.00014 0.00005 0.00002
Er1 -0.05393 -0.02699 0.00240
Er2 0.03491 0.02476 -0.01134
Er3 -0.07315 -0.00117 -0.00484
Er4 0.27076 -0.00302 -0.00298

Er4 moved by -0.00239 0.01481 0.00013; energy -73491.852133
O1 0.00556 0.01705 -0.01500
O2 -0.00888 -0.00577 0.00489
O3 0.01422 0.06833 -0.02908
O4 -0.00040 0.00011 0.00131
O5 -0.00076 0.00042 0.00016
O6 0.00185 -0.01310 -0.00021
O7 0.00012 -0.00027 0.00069
O8 -0.00023 -0.00014 0.00023
O9 0.00013 -0.00019 -0.00109
O10 0.00001 -0.00042 -0.00079
O11 -0.00018 0.00022 -0.00051
O12 0.00072 -0.00013 -0.00036
O13 0.01045 0.00510 -0.00117
O14 -0.00935 0.01139 -0.00384
O15 -0.04927 0.05878 0.01413
O16 0.00062 0.00127 0.00229
O17 -0.00042 -0.00063 -0.00046
O18 0.00072 0.03805 0.00187
O19 0.00024 -0.00031 -0.00157
O20 -0.00008 -0.00013 -0.00007
O21 -0.00080 -0.00132 -0.00232
O22 0.00011 0.00108 0.00151
O23 0.00017 -0.00008 0.00018
O24 0.00012 0.00016 0.00041
Cl1 0.00022 0.00000 -0.00004
Cl2 -0.00117 0.00806 0.00099
Cl3 -0.00092 0.00098 0.00130
Cl4 -0.00007 -0.00002 0.00030
Cl5 0.00039 -0.00177 -0.00007
Cl6 -0.00182 -0.00395 0.00159
Rb1 -0.00192 0.00888 -0.00279
Rb2 0.00006 0.00096 0.00073
Rb3 0.00021 0.00013 -0.00022
Rb4 -0.00037 -0.00339 -0.00180
Rb5 -0.00286 -0.00490 0.00211
Rb6 0.00013 0.00006 0.00004
Er1 0.02621 0.03479 0.01379
Er2 -0.02006 0.10761 0.00337
Er3 -0.00918 -0.03079 -0.01709
Er4 0.04644 -0.29615 0.02666

Er4 moved by 0.00239 -0.01481 -0.00013; energy -73491.852130
O1 -0.00420 -0.01457 0.01364
O2 0.00939 0.00672 -0.00504
O3 -0.01612 -0.07589 0.03006
O4 -0.00038 0.00011 0.00126
O5 -0.00077 0.00043 0.00016
O6 -0.00214 0.01305 0.00040
O7 0.00031 -0.00024 0.00228
O8 -0.00030 -0.00003 -0.00061
O9 0.00013 -0.00020 -0.00104
O10 -0.00013 -0.00045 -0.00224
O11 -0.00008 0.00008 0.00039
O12 0.00073 -0.00014 -0.00036
O13 -0.00991 -0.00503 0.00082
O14 0.00997 -0.01274 0.00407
O15 0.04399 -0.05447 -0.01370
O16 0.00060 0.00125 0.00223
O17 -0.00043 -0.00063 -0.00049
O18 -0.00105 -0.03832 -0.00189
O19 0.00013 -0.00016 -0.00003
O20 0.00039 -0.00061 0.00069
O21 -0.00079 -0.00129 -0.00226
O22 0.00022 0.00089 -0.00010
O23 -0.00032 0.00030 -0.00074
O24 0.00012 0.00017 0.00042
Cl1 0.00022 0.00000 -0.00017
Cl2 0.00087 -0.00787 -0.00135
Cl3 0.00096 -0.00082 -0.00085
Cl4 -0.00003 0.00000 -0.00022
Cl5 -0.00041 0.00168 0.00037
Cl6 0.00180 0.00383 -0.00151
Rb1 0.00182 -0.00858 0.00322
Rb2 0.00003 -0.00087 -0.00066
Rb3 0.00018 0.00011 -0.00012
Rb4 0.00031 0.00320 0.00199
Rb5 0.00265 0.00416 -0.00171
Rb6 0.00015 0.00008 0.00033
Er1 -0.02610 -0.03440 -0.01386
Er2 0.01941 -0.10713 -0.00495
Er3 0.01011 0.03025 0.01695
Er4 -0.04139 0.29810 -0.02530

Er4 moved by -0.00115 -0.00083 0.01493; energy -73491.852970
O1 -0.02340 -0.02554 0.04489
O2 0.00250 0.00421 0.00875
O3 -0.00333 -0.01328 0.04019
O4 -0.00024 0.00005 0.00060
O5 -0.00070 0.00043 0.00020
O6 0.00277 0.00084 0.00693
O7 -0.00001 -0.00047 0.00110
O8 0.00002 0.00002 -0.00020
O9 0.00013 -0.00017 -0.00045
O10 0.00010 -0.00024 -0.00114
O11 -0.00035 -0.00001 0.00009
O12 0.00074 -0.00023 -0.00039
O13 -0.00128 -0.00277 0.01322
O14 -0.00346 0.00024 0.01433
O15 -0.00855 0.00819 0.03506
O16 0.00059 0.00117 0.00197
O17 -0.00053 -0.00068 -0.00087
O18 0.00799 0.00070 0.04763
O19 0.00037 -0.00040 -0.00086
O20 -0.00104 0.00052 -0.00110
O21 -0.00089 -0.00121 -0.00198
O22 -0.00003 0.00118 0.00088
O23 0.00116 -0.00075 0.00106
O24 0.00015 0.00025 0.00073
Cl1 0.00016 -0.00001 -0.00296
Cl2 -0.00111 0.00003 0.02421
Cl3 -0.00003 0.00064 -0.00220
Cl4 0.00000 0.00000 -0.00355
Cl5 -0.00003 -0.00047 -0.00063
Cl6 0.00003 0.00051 0.00803
Rb1 -0.00060 -0.00240 -0.00016
Rb2 0.00043 0.00082 0.00259
Rb3 0.00018 0.00003 0.00284
Rb4 -0.00106 -0.00164 0.01366
Rb5 -0.00179 0.00187 -0.00158
Rb6 0.00011 0.00011 0.00323
Er1 -0.01036 0.00707 -0.03345
Er2 0.01489 -0.00889 -0.02465
Er3 -0.00100 -0.01471 -0.01143
Er4 0.02744 0.04494 -0.18448

Er4 moved by 0.00115 0.00083 -0.01493; energy -73491.852947
O1 0.02557 0.02879 -0.04686
O2 -0.00215 -0.00409 -0.00860
O3 0.00348 0.01358 -0.04123
O4 -0.00053 0.00018 0.00195
O5 -0.00083 0.00041 0.00012
O6 -0.00329 -0.00088 -0.00696
O7 0.00044 -0.00005 0.00184
O8 -0.00055 -0.00018 -0.00027
O9 0.00012 -0.00022 -0.00167
O10 -0.00022 -0.00063 -0.00186
O11 0.00009 0.00030 -0.00013
O12 0.00071 -0.00004 -0.00032
O13 0.00211 0.00296 -0.01392
O14 0.00256 -0.00117 -0.01406
O15 0.00886 -0.00896 -0.03551
O16 0.00063 0.00134 0.00253
O17 -0.00033 -0.00057 -0.00009
O18 -0.01007 -0.00172 -0.04936
O19 0.00000 -0.00008 -0.00072
O20 0.00127 -0.00122 0.00164
O21 -0.00070 -0.00140 -0.00259
O22 0.00036 0.00080 0.00050
O23 -0.00123 0.00091 -0.00154
O24 0.00009 0.00009 0.00011
Cl1 0.00028 0.00001 0.00277
Cl2 0.00084 0.00032 -0.02193
Cl3 0.00008 -0.00050 0.00263
Cl4 -0.00010 -0.00002 0.00367
Cl5 0.00002 0.00041 0.00084
Cl6 -0.00009 -0.00064 -0.00789
Rb1 0.00048 0.00267 0.00042
Rb2 -0.00035 -0.00076 -0.00251
Rb3 0.00020 0.00021 -0.00319
Rb4 0.00104 0.00151 -0.01382
Rb5 0.00159 -0.00253 0.00199
Rb6 0.00018 0.00003 -0.00288
Er1 0.01121 -0.00668 0.03365
Er2 -0.01569 0.00931 0.02451
Er3 0.00215 0.01471 0.01167
Er4 -0.02830 -0.04623 0.18717
```

The force constants are Φ(iα, jβ) = −ΔF(jβ)/Δu(iα), with the forces at rest taken off. In the first cell the force on O1 changes by -0.15310 eV/Å along its shift, so its spring that way is 0.15310/0.015 = 10.207 eV/Å² from this one sense. The two senses are averaged, and symmetry supplies the other atoms.

An exact Φ is symmetric, and each row sums to zero over the atoms, since moving the whole crystal costs nothing. The raw one is asymmetric by 0.0028 eV/Å² in root mean square and 0.058 at most, and its sums miss zero by up to 0.0029. Both faults were taken out. That repair, weighted by the masses and applied to a mode's eigenvector, measures the mode's noise, which is taken as no less than the root-mean-square asymmetry divided by the mode's mean mass, weighted by the squared displacements. For the lowest mode its size is 0.000488 eV/Å²/amu, which is worth 521.47 × √0.000488 = 11.5 cm⁻¹. A mode whose frequency is under its own noise can't be told from zero.

Each site's own block of Φ gives the springs that hold it when all other atoms stand still, and the frequencies at which it would rattle alone:

| Site | Atoms | Principal springs (eV/Å²) | Lone frequencies (cm⁻¹) |
| --- | --- | --- | --- |
| O1 | 1 | 6.82 9.44 23.20 | 341 400 628 |
| O2 | 1 | 4.67 5.47 22.12 | 282 305 613 |
| O3 | 1 | 10.94 13.00 14.95 | 431 470 504 |
| O4 | 1 | 0.45 0.74 75.11 | 87 112 1130 |
| O5 | 1 | 0.12 0.36 76.87 | 44 78 1143 |
| O6 | 1 | 10.98 13.08 14.90 | 432 471 503 |
| O7 | 1 | 0.36 0.46 74.07 | 78 88 1122 |
| O8 | 1 | 0.37 0.57 73.71 | 80 99 1119 |
| O9 | 1 | 0.53 0.80 75.09 | 95 117 1130 |
| O10 | 1 | 0.27 0.41 74.39 | 67 83 1124 |
| O11 | 1 | 0.27 0.40 74.23 | 68 82 1123 |
| O12 | 1 | 0.42 0.55 76.68 | 84 96 1142 |
| O13 | 1 | 4.57 5.36 22.25 | 279 302 615 |
| O14 | 1 | 6.79 9.43 23.30 | 340 400 629 |
| O15 | 1 | 7.91 9.72 14.11 | 367 406 490 |
| O16 | 1 | 0.20 0.40 75.14 | 59 82 1130 |
| O17 | 1 | 0.36 0.67 74.74 | 78 107 1127 |
| O18 | 1 | 8.03 9.71 14.21 | 369 406 491 |
| O19 | 1 | 0.30 0.42 73.98 | 71 84 1121 |
| O20 | 1 | 0.22 0.44 75.55 | 62 87 1133 |
| O21 | 1 | 0.14 0.43 74.85 | 49 86 1128 |
| O22 | 1 | 0.23 0.54 73.61 | 62 96 1119 |
| O23 | 1 | 0.44 0.48 75.74 | 87 90 1135 |
| O24 | 1 | 0.34 0.77 74.55 | 76 115 1126 |
| Cl1 | 1 | 1.25 1.70 2.40 | 98 114 136 |
| Cl2 | 1 | 2.15 2.81 3.29 | 128 147 159 |
| Cl3 | 1 | 2.01 2.70 3.93 | 124 144 174 |
| Cl4 | 1 | 1.26 1.61 2.49 | 98 111 138 |
| Cl5 | 1 | 1.89 2.94 4.07 | 120 150 177 |
| Cl6 | 1 | 1.84 2.85 4.12 | 119 148 178 |
| Rb1 | 1 | 1.47 2.60 3.75 | 68 91 109 |
| Rb2 | 1 | 1.78 2.52 3.86 | 75 90 111 |
| Rb3 | 1 | 1.59 1.89 2.46 | 71 78 88 |
| Rb4 | 1 | 1.90 2.97 3.17 | 78 97 100 |
| Rb5 | 1 | 1.62 2.48 2.99 | 72 89 98 |
| Rb6 | 1 | 1.62 1.76 2.59 | 72 75 91 |
| Er1 | 1 | 11.97 15.61 21.40 | 139 159 187 |
| Er2 | 1 | 11.73 15.70 21.59 | 138 160 187 |
| Er3 | 1 | 11.89 18.07 20.51 | 139 171 183 |
| Er4 | 1 | 11.80 18.05 20.54 | 139 171 183 |

### The modes

Dividing Φ by the square roots of the two masses gives the dynamical matrix, whose eigenvalues are the squared frequencies. Three are the crystal's rigid translations, which leaves 117 optical modes. The matrix was first split by the point group's representations, so that each mode has a label however close two frequencies lie. By symmetry the optical modes are 117A, allowed in both Raman and infrared spectra.

For the highest mode the eigenvalue is 9.5794 eV/Å²/amu, and 521.47 × √9.5794 = 1614.0 cm⁻¹. These are transverse frequencies, without the field of a long polar wave. The number of atoms that take part is the inverse of the sum of the squares of their shares of the kinetic energy.

| Mode | cm⁻¹ | THz | Symmetry | Allowed in | Atoms taking part | Kinetic energy and motion |
| --- | --- | --- | --- | --- | --- | --- |
| 1 | 9.1 | 0.27 | A | Raman and infrared | 9.0 | Rb 47%, O 23%, Cl 19% |
| 2 | 16.6 | 0.50 | A | Raman and infrared | 14.3 | O 89% |
| 3 | 21.9 | 0.66 | A | Raman and infrared | 19.0 | O 64%, Rb 17% |
| 4 | 24.5 | 0.73 | A | Raman and infrared | 17.7 | O 68%, Rb 23% |
| 5 | 26.4 | 0.79 | A | Raman and infrared | 12.8 | O 60%, Rb 29% |
| 6 | 30.2 | 0.91 | A | Raman and infrared | 18.5 | O 74%, Rb 18% |
| 7 | 32.0 | 0.96 | A | Raman and infrared | 12.4 | O 92% |
| 8 | 35.2 | 1.05 | A | Raman and infrared | 8.5 | O 76%, Rb 18% |
| 9 | 37.4 | 1.12 | A | Raman and infrared | 14.9 | O 88% |
| 10 | 38.6 | 1.16 | A | Raman and infrared | 12.3 | O 51%, Rb 38% |
| 11 | 40.0 | 1.20 | A | Raman and infrared | 16.8 | O 68%, Rb 22% |
| 12 | 41.0 | 1.23 | A | Raman and infrared | 20.5 | O 46%, Rb 34% |
| 13 | 42.2 | 1.27 | A | Raman and infrared | 10.0 | O 82% |
| 14 | 45.4 | 1.36 | A | Raman and infrared | 16.5 | Rb 50%, O 30%, Cl 17% |
| 15 | 47.5 | 1.42 | A | Raman and infrared | 16.4 | O 62%, Rb 26% |
| 16 | 48.7 | 1.46 | A | Raman and infrared | 11.4 | O 71%, Rb 22% |
| 17 | 49.6 | 1.49 | A | Raman and infrared | 11.6 | Rb 57%, O 20%, Cl 19% |
| 18 | 51.5 | 1.54 | A | Raman and infrared | 19.5 | O 62%, Rb 28% |
| 19 | 53.0 | 1.59 | A | Raman and infrared | 13.2 | O 46%, Rb 42% |
| 20 | 53.9 | 1.62 | A | Raman and infrared | 17.8 | O 46%, Rb 40% |
| 21 | 54.8 | 1.64 | A | Raman and infrared | 12.1 | O 53%, Rb 35% |
| 22 | 56.6 | 1.70 | A | Raman and infrared | 17.5 | O 56%, Rb 33% |
| 23 | 58.8 | 1.76 | A | Raman and infrared | 11.4 | O 79%, Rb 16% |
| 24 | 59.0 | 1.77 | A | Raman and infrared | 10.7 | Rb 46%, O 40% |
| 25 | 60.2 | 1.81 | A | Raman and infrared | 21.6 | O 49%, Rb 37% |
| 26 | 62.0 | 1.86 | A | Raman and infrared | 13.8 | O 60%, Rb 32% |
| 27 | 62.9 | 1.89 | A | Raman and infrared | 16.8 | O 61%, Rb 30% |
| 28 | 66.5 | 1.99 | A | Raman and infrared | 13.7 | O 89% |
| 29 | 67.3 | 2.02 | A | Raman and infrared | 10.8 | Rb 48%, O 37% |
| 30 | 68.9 | 2.06 | A | Raman and infrared | 9.5 | O 84% |
| 31 | 69.0 | 2.07 | A | Raman and infrared | 17.3 | O 57%, Rb 32% |
| 32 | 71.0 | 2.13 | A | Raman and infrared | 12.2 | O 80%, Rb 16% |
| 33 | 72.3 | 2.17 | A | Raman and infrared | 6.0 | Rb 59%, O 19%, Cl 17% |
| 34 | 74.2 | 2.23 | A | Raman and infrared | 9.6 | Rb 44%, Cl 32%, O 18% |
| 35 | 77.1 | 2.31 | A | Raman and infrared | 12.1 | Rb 45%, O 36% |
| 36 | 77.8 | 2.33 | A | Raman and infrared | 17.3 | O 55%, Rb 34% |
| 37 | 80.7 | 2.42 | A | Raman and infrared | 8.7 | O 69%, Rb 24% |
| 38 | 81.2 | 2.43 | A | Raman and infrared | 13.6 | O 84% |
| 39 | 83.7 | 2.51 | A | Raman and infrared | 6.3 | O 96% |
| 40 | 87.9 | 2.64 | A | Raman and infrared | 15.4 | O 45%, Rb 29%, Er 22% |
| 41 | 88.2 | 2.64 | A | Raman and infrared | 10.1 | O 87% |
| 42 | 88.9 | 2.67 | A | Raman and infrared | 12.4 | Er 39%, O 32%, Rb 21% |
| 43 | 91.4 | 2.74 | A | Raman and infrared | 14.2 | O 87% |
| 44 | 93.3 | 2.80 | A | Raman and infrared | 9.2 | O 87% |
| 45 | 96.1 | 2.88 | A | Raman and infrared | 10.5 | O 86% |
| 46 | 97.3 | 2.92 | A | Raman and infrared | 11.7 | O 36%, Cl 24%, Er 22% |
| 47 | 98.0 | 2.94 | A | Raman and infrared | 11.7 | O 94% |
| 48 | 98.6 | 2.96 | A | Raman and infrared | 14.4 | O 53%, Er 21%, Rb 18% |
| 49 | 100.4 | 3.01 | A | Raman and infrared | 14.6 | O 81% |
| 50 | 101.5 | 3.04 | A | Raman and infrared | 20.9 | O 59%, Rb 21%, Er 15% |
| 51 | 102.4 | 3.07 | A | Raman and infrared | 13.0 | O 82% |
| 52 | 105.0 | 3.15 | A | Raman and infrared | 18.8 | O 65%, Rb 18% |
| 53 | 105.3 | 3.16 | A | Raman and infrared | 16.3 | O 52%, Rb 23% |
| 54 | 109.1 | 3.27 | A | Raman and infrared | 10.4 | Er 41%, O 41% |
| 55 | 111.3 | 3.34 | A | Raman and infrared | 13.8 | O 55%, Er 17% |
| 56 | 112.4 | 3.37 | A | Raman and infrared | 9.4 | O 71% |
| 57 | 114.2 | 3.42 | A | Raman and infrared | 15.2 | O 34%, Cl 25%, Er 21% |
| 58 | 115.9 | 3.47 | A | Raman and infrared | 14.9 | Rb 31%, Cl 31%, Er 21% |
| 59 | 117.4 | 3.52 | A | Raman and infrared | 13.4 | O 45%, Cl 23%, Er 19% |
| 60 | 118.5 | 3.55 | A | Raman and infrared | 9.4 | Er 46%, O 44% |
| 61 | 122.8 | 3.68 | A | Raman and infrared | 7.3 | Cl 54%, Rb 27% |
| 62 | 124.5 | 3.73 | A | Raman and infrared | 8.2 | O 79% |
| 63 | 126.0 | 3.78 | A | Raman and infrared | 7.4 | Cl 52%, O 26%, Rb 16% |
| 64 | 127.4 | 3.82 | A | Raman and infrared | 9.3 | Er 54%, Cl 30% |
| 65 | 129.0 | 3.87 | A | Raman and infrared | 9.8 | Cl 51%, Er 23%, Rb 23% |
| 66 | 130.8 | 3.92 | A | Raman and infrared | 6.4 | O 90% |
| 67 | 131.3 | 3.94 | A | Raman and infrared | 5.8 | Cl 67%, Rb 22% |
| 68 | 132.5 | 3.97 | A | Raman and infrared | 11.6 | Er 38%, Cl 36%, Rb 17% |
| 69 | 135.0 | 4.05 | A | Raman and infrared | 6.1 | O 92% |
| 70 | 139.3 | 4.18 | A | Raman and infrared | 5.2 | Cl 68%, Rb 18% |
| 71 | 140.2 | 4.20 | A | Raman and infrared | 4.0 | Cl 60%, Er 26% |
| 72 | 152.2 | 4.56 | A | Raman and infrared | 5.9 | O 71%, Cl 21% |
| 73 | 154.4 | 4.63 | A | Raman and infrared | 4.0 | Cl 76% |
| 74 | 155.4 | 4.66 | A | Raman and infrared | 6.2 | Cl 56%, O 23%, Rb 21% |
| 75 | 158.1 | 4.74 | A | Raman and infrared | 5.3 | Cl 71%, Rb 22% |
| 76 | 160.0 | 4.80 | A | Raman and infrared | 5.4 | Cl 75%, Rb 16% |
| 77 | 161.1 | 4.83 | A | Raman and infrared | 5.1 | Cl 76%, Rb 21% |
| 78 | 163.9 | 4.91 | A | Raman and infrared | 3.2 | Cl 76%, Rb 20% |
| 79 | 166.5 | 4.99 | A | Raman and infrared | 3.4 | Cl 81% |
| 80 | 171.2 | 5.13 | A | Raman and infrared | 3.1 | Cl 81% |
| 81 | 180.8 | 5.42 | A | Raman and infrared | 6.1 | Er 75% |
| 82 | 183.3 | 5.50 | A | Raman and infrared | 4.6 | Cl 70%, Er 22% |
| 83 | 187.6 | 5.62 | A | Raman and infrared | 9.4 | Er 57%, O 25%, Cl 16% |
| 84 | 193.7 | 5.81 | A | Raman and infrared | 5.5 | Cl 78% |
| 85 | 199.9 | 5.99 | A | Raman and infrared | 7.2 | O 64%, Er 30% |
| 86 | 204.6 | 6.13 | A | Raman and infrared | 6.0 | O 77% |
| 87 | 218.0 | 6.54 | A | Raman and infrared | 4.7 | Er 83% |
| 88 | 249.6 | 7.48 | A | Raman and infrared | 3.4 | O 94% |
| 89 | 264.2 | 7.92 | A | Raman and infrared | 4.0 | O 86% |
| 90 | 270.9 | 8.12 | A | Raman and infrared | 3.7 | O 90% |
| 91 | 302.6 | 9.07 | A | Raman and infrared | 2.7 | O 98% |
| 92 | 337.2 | 10.11 | A | Raman and infrared | 4.3 | O 96% |
| 93 | 338.8 | 10.16 | A | Raman and infrared | 3.2 | O 96% |
| 94 | 357.3 | 10.71 | A | Raman and infrared | 4.2 | O 96% |
| 95 | 358.2 | 10.74 | A | Raman and infrared | 4.1 | O 94% |
| 96 | 379.3 | 11.37 | A | Raman and infrared | 4.6 | O 89% |
| 97 | 386.0 | 11.57 | A | Raman and infrared | 4.0 | O 96% |
| 98 | 402.9 | 12.08 | A | Raman and infrared | 5.0 | O 96% |
| 99 | 406.3 | 12.18 | A | Raman and infrared | 4.6 | O 96% |
| 100 | 425.8 | 12.76 | A | Raman and infrared | 4.1 | O 97% |
| 101 | 426.7 | 12.79 | A | Raman and infrared | 5.8 | O 95% |
| 102 | 474.6 | 14.23 | A | Raman and infrared | 4.2 | O 97% |
| 103 | 488.7 | 14.65 | A | Raman and infrared | 2.8 | O 93% |
| 104 | 510.7 | 15.31 | A | Raman and infrared | 3.5 | O 98% |
| 105 | 518.8 | 15.55 | A | Raman and infrared | 4.6 | O 97% |
| 106 | 581.4 | 17.43 | A | Raman and infrared | 4.4 | O 99% |
| 107 | 586.0 | 17.57 | A | Raman and infrared | 4.3 | O 99% |
| 108 | 850.4 | 25.49 | A | Raman and infrared | 2.2 | O 100% |
| 109 | 853.7 | 25.59 | A | Raman and infrared | 2.2 | O 100% |
| 110 | 1572.9 | 47.15 | A | Raman and infrared | 4.5 | O 100%; stretches O–O |
| 111 | 1582.4 | 47.44 | A | Raman and infrared | 4.5 | O 100%; stretches O–O |
| 112 | 1584.1 | 47.49 | A | Raman and infrared | 4.7 | O 100%; stretches O–O |
| 113 | 1594.4 | 47.80 | A | Raman and infrared | 3.5 | O 100%; stretches O–O |
| 114 | 1595.8 | 47.84 | A | Raman and infrared | 7.7 | O 100%; stretches O–O |
| 115 | 1602.1 | 48.03 | A | Raman and infrared | 2.5 | O 100%; stretches O–O |
| 116 | 1604.2 | 48.09 | A | Raman and infrared | 5.7 | O 100%; stretches O–O |
| 117 | 1614.0 | 48.39 | A | Raman and infrared | 2.1 | O 100%; stretches O–O |

The mode at 9 cm⁻¹ (A) can't be told from zero, as the noise in the force constants is worth up to 12 cm⁻¹ there.

The eigenvectors of the lowest and highest modes follow, weighted by mass and of unit length, with one partner of any degenerate set:

| Atom | 9 cm⁻¹ (A) | 17 cm⁻¹ (A) | 22 cm⁻¹ (A) | 1604 cm⁻¹ (A) | 1614 cm⁻¹ (A) |
| --- | --- | --- | --- | --- | --- |
| O1 | -0.032 -0.038 0.003 | 0.010 -0.040 -0.003 | -0.048 0.020 0.006 | 0.000 0.000 0.000 | 0.000 0.000 0.000 |
| O2 | -0.033 -0.040 0.004 | 0.010 -0.042 -0.002 | -0.048 0.025 0.003 | 0.000 0.000 0.000 | 0.000 0.000 0.000 |
| O3 | -0.031 -0.040 0.007 | 0.009 -0.040 -0.001 | -0.049 0.019 -0.007 | 0.000 0.000 -0.001 | 0.000 0.000 0.000 |
| O4 | 0.104 0.084 -0.069 | -0.071 0.158 0.085 | 0.187 -0.041 0.056 | -0.062 0.091 0.465 | 0.011 -0.016 -0.086 |
| O5 | 0.062 0.008 0.015 | 0.065 0.332 -0.018 | 0.230 0.031 0.028 | 0.097 -0.043 -0.020 | 0.627 -0.279 -0.129 |
| O6 | -0.032 -0.042 0.011 | 0.008 -0.041 -0.001 | -0.050 0.021 -0.006 | 0.000 0.000 0.000 | 0.000 0.000 0.000 |
| O7 | 0.043 -0.043 -0.010 | -0.187 0.253 0.056 | 0.048 0.063 -0.001 | 0.002 0.000 0.014 | -0.001 0.000 -0.007 |
| O8 | -0.029 -0.017 -0.004 | 0.037 0.104 -0.033 | 0.146 -0.070 0.014 | 0.000 0.000 0.002 | -0.001 0.004 -0.024 |
| O9 | 0.135 0.083 -0.064 | -0.071 0.147 0.087 | 0.170 -0.030 0.052 | 0.063 -0.090 -0.465 | -0.012 0.017 0.086 |
| O10 | 0.059 -0.065 -0.012 | -0.091 0.333 0.043 | 0.137 0.073 -0.012 | -0.002 0.000 -0.014 | 0.001 0.000 0.007 |
| O11 | -0.008 0.020 0.002 | 0.117 0.122 -0.032 | 0.213 -0.026 0.020 | 0.000 0.000 -0.002 | 0.001 -0.005 0.025 |
| O12 | 0.120 0.132 0.029 | -0.067 0.057 -0.067 | 0.181 -0.066 -0.003 | -0.097 0.043 0.020 | -0.626 0.278 0.130 |
| O13 | -0.030 -0.040 0.009 | 0.009 -0.042 -0.003 | -0.051 0.024 -0.005 | 0.000 0.000 0.000 | 0.000 0.000 0.000 |
| O14 | -0.031 -0.041 0.010 | 0.010 -0.041 -0.004 | -0.051 0.022 -0.004 | 0.000 0.000 0.000 | 0.000 0.000 0.000 |
| O15 | -0.030 -0.041 0.008 | 0.009 -0.043 -0.007 | -0.050 0.022 -0.001 | 0.000 0.000 0.000 | 0.000 0.000 0.000 |
| O16 | 0.075 0.045 -0.008 | -0.022 0.209 -0.029 | 0.197 -0.002 -0.046 | 0.057 0.098 0.175 | -0.011 -0.019 -0.035 |
| O17 | 0.117 0.091 -0.014 | -0.140 0.182 0.032 | 0.143 -0.012 0.025 | -0.001 0.010 0.424 | 0.000 -0.001 -0.055 |
| O18 | -0.032 -0.042 0.006 | 0.009 -0.043 -0.005 | -0.048 0.022 0.001 | 0.000 0.000 0.000 | 0.000 0.000 0.000 |
| O19 | 0.009 -0.025 0.024 | 0.129 0.288 -0.017 | 0.295 0.159 0.029 | 0.000 -0.001 -0.023 | 0.000 0.000 0.009 |
| O20 | 0.025 -0.009 0.007 | -0.123 0.115 -0.040 | 0.080 -0.025 -0.004 | 0.118 -0.080 0.128 | -0.003 0.002 -0.003 |
| O21 | 0.153 0.116 -0.074 | -0.115 0.108 0.058 | 0.148 -0.071 0.009 | -0.057 -0.098 -0.174 | 0.011 0.019 0.034 |
| O22 | -0.009 -0.018 0.023 | 0.130 0.253 -0.015 | 0.258 0.205 0.027 | 0.000 0.001 0.023 | 0.000 0.000 -0.009 |
| O23 | 0.056 -0.014 -0.025 | -0.179 0.139 0.026 | 0.073 -0.035 -0.004 | -0.118 0.080 -0.129 | 0.003 -0.002 0.003 |
| O24 | 0.116 0.120 -0.015 | -0.076 0.097 0.034 | 0.158 -0.052 0.026 | -0.001 -0.011 -0.423 | 0.000 0.001 0.055 |
| Cl1 | 0.156 0.211 0.002 | -0.005 0.022 -0.001 | 0.092 -0.141 -0.017 | 0.000 0.000 0.000 | 0.000 0.000 0.000 |
| Cl2 | -0.035 -0.058 0.007 | 0.023 -0.024 -0.009 | -0.059 0.012 0.000 | 0.000 0.000 0.000 | 0.000 0.000 0.000 |
| Cl3 | -0.059 -0.055 0.018 | 0.007 -0.049 -0.009 | -0.043 -0.002 -0.008 | 0.000 0.000 0.000 | 0.000 0.000 0.000 |
| Cl4 | 0.150 0.267 -0.078 | -0.014 0.000 0.008 | 0.061 -0.132 0.037 | 0.000 0.000 0.000 | 0.000 0.000 0.000 |
| Cl5 | -0.064 -0.027 0.005 | 0.010 -0.051 0.007 | -0.035 -0.007 0.003 | 0.000 0.000 0.000 | 0.000 0.000 0.000 |
| Cl6 | -0.040 -0.061 0.011 | 0.020 -0.047 0.006 | -0.049 0.066 0.005 | 0.000 0.000 0.000 | 0.000 0.000 0.000 |
| Rb1 | -0.060 -0.089 0.012 | 0.029 -0.041 0.013 | -0.063 0.013 -0.055 | 0.000 0.000 0.000 | 0.000 0.000 0.000 |
| Rb2 | -0.093 -0.075 0.063 | 0.011 -0.070 0.012 | -0.046 -0.015 -0.055 | 0.000 0.000 0.000 | 0.000 0.000 0.000 |
| Rb3 | 0.237 0.414 -0.096 | -0.006 -0.011 0.046 | 0.130 -0.205 0.037 | 0.000 0.000 0.000 | 0.000 0.000 0.000 |
| Rb4 | -0.094 -0.023 -0.036 | 0.013 -0.081 -0.004 | -0.065 -0.027 0.037 | 0.000 0.000 0.000 | 0.000 0.000 0.000 |
| Rb5 | -0.056 -0.096 0.029 | 0.040 -0.067 -0.039 | -0.109 0.099 -0.009 | 0.000 0.000 0.000 | 0.000 0.000 0.000 |
| Rb6 | 0.234 0.344 -0.024 | -0.025 0.013 -0.037 | 0.104 -0.231 -0.009 | 0.000 0.000 -0.001 | 0.000 0.000 0.000 |
| Er1 | -0.102 -0.132 0.032 | 0.029 -0.136 -0.003 | -0.164 0.075 -0.016 | 0.000 0.000 0.000 | 0.000 0.000 0.000 |
| Er2 | -0.105 -0.127 0.023 | 0.028 -0.135 -0.003 | -0.163 0.063 -0.016 | 0.000 0.000 0.000 | 0.000 0.000 0.000 |
| Er3 | -0.105 -0.136 0.030 | 0.030 -0.137 -0.019 | -0.159 0.067 -0.010 | 0.000 0.000 0.000 | 0.000 0.000 0.000 |
| Er4 | -0.098 -0.130 0.009 | 0.033 -0.133 -0.014 | -0.164 0.065 0.010 | 0.000 0.000 0.000 | 0.000 0.000 0.000 |

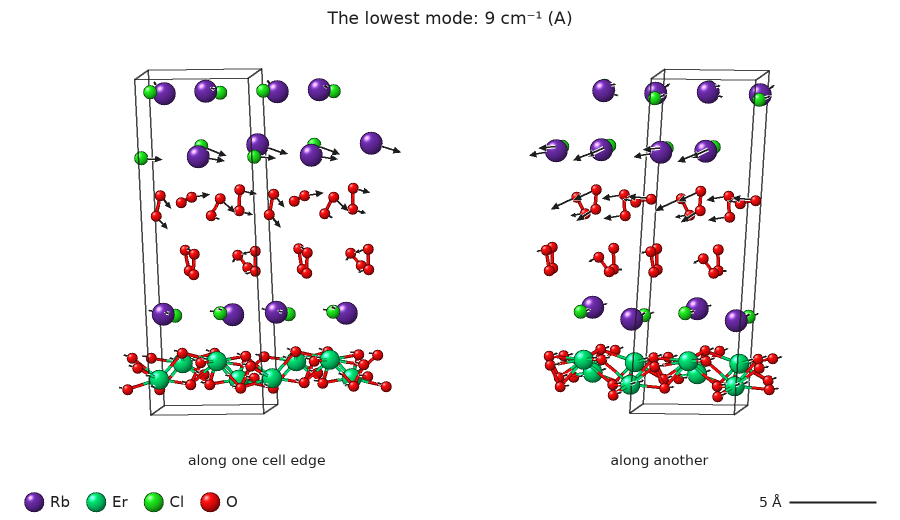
The lowest mode of polymorph S9 of Rb3Er2Cl3O12, at 9 cm⁻¹ (A). Its kinetic energy and motion: Rb 47%, O 23%, Cl 19%. The arrows give the atoms' displacements, much enlarged and seen along two edges of the cell. Those under 15% of the largest are left out.

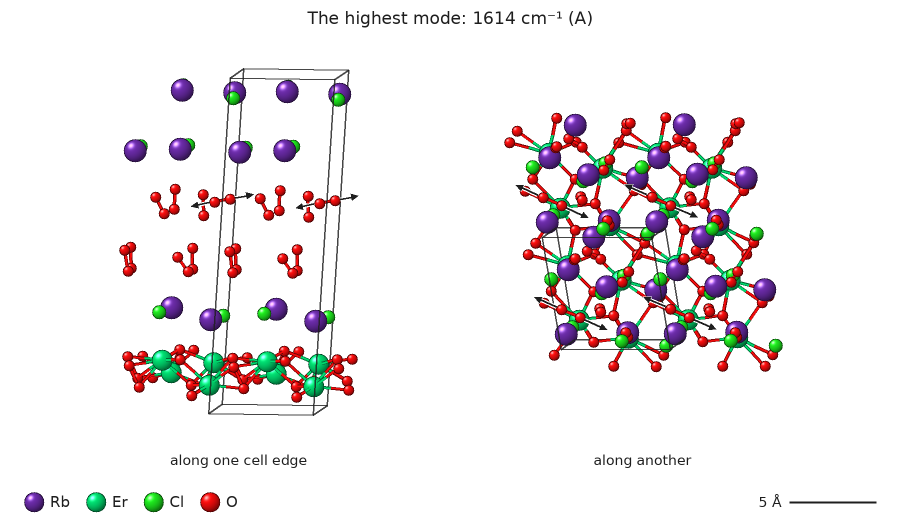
The highest mode of polymorph S9 of Rb3Er2Cl3O12, at 1614 cm⁻¹ (A). Its kinetic energy and motion: O 100%; stretches O–O. The arrows give the atoms' displacements, much enlarged and seen along two edges of the cell. Those under 15% of the largest are left out.

### Convergence and error bars

To test the settings, a mode was frozen in, by 0.03 Å for the atom that moves most, in both senses. The table has its normal coordinate Q in Å √amu, and the returned forces projected on it, in eV/(Å √amu). The frequency is 521.47 times the root of (F₋ − F₊)/2Q.

| Mode | k-mesh | Cutoff (eV) | Q | F₊ | F₋ | cm⁻¹ |
| --- | --- | --- | --- | --- | --- | --- |
| 9 cm⁻¹ (A) | 5×5×2 | 500 | 0.56535 | -0.000205 | 0.000202 | 9.89 |
| 9 cm⁻¹ (A) | 9×8×3 | 500 | 0.56535 | -0.000205 | 0.000202 | 9.89 |
| 9 cm⁻¹ (A) | 5×5×2 | 650 | 0.56535 | -0.000215 | 0.000241 | 10.47 |
| 1614 cm⁻¹ (A) | 5×5×2 | 500 | 0.17189 | -1.351919 | 2.020963 | 1633.37 |
| 1614 cm⁻¹ (A) | 9×8×3 | 500 | 0.17189 | -1.352238 | 2.020966 | 1633.45 |
| 1614 cm⁻¹ (A) | 5×5×2 | 650 | 0.17189 | -1.356250 | 2.001817 | 1629.78 |

So the mode at 9 cm⁻¹ (A) moves by 0.00 for the finer mesh, 0.58 for the higher cutoff, 0.77 for freezing the mode in place of single atoms and 5.57 for the noise in the force constants, which add in quadrature to ±5.7 cm⁻¹.

So the mode at 1614 cm⁻¹ (A) moves by 0.08 for the finer mesh, 3.59 for the higher cutoff, 19.39 for freezing the mode in place of single atoms and 0.37 for the noise in the force constants, which add in quadrature to ±19.8 cm⁻¹.

A frozen mode moves its atoms further than the force constants' step does, so in a stiff bond the change from freezing it is largely that longer step's anharmonicity, and overstates the error.

The error bars are numerical, and rounded up. They leave out the functional's own error, which is usually the larger, and all effects of temperature.

### Against the learned potential

The search kept no frequencies for this cell, so they can't be compared.

```
Our DFT code, r²SCAN+rVV10 with spin, a relaxation of the cell and the atoms: 40 atoms (P1 at rest), 5×5×2 k-points, 500 eV, 41 s on one NVIDIA H100 GPU
Our DFT code, r²SCAN+rVV10 with spin, the forces and stress at rest: 40 atoms (P1 at rest), 5×5×2 k-points, 500 eV, 7 s on one NVIDIA H100 GPU
Our DFT code, r²SCAN+rVV10 with spin, the forces of a displaced cell: 40 atoms (P1 at rest), 5×5×2 k-points, 500 eV, 7 s (median of 240 runs) on one NVIDIA H100 GPU
Our DFT code, r²SCAN+rVV10 with spin, the forces of a frozen mode: 40 atoms (P1 at rest), 5×5×2 k-points, 500 eV, 7 s (median of 4 runs) on one NVIDIA H100 GPU
Our DFT code, r²SCAN+rVV10 with spin, the forces of a frozen mode: 40 atoms (P1 at rest), 9×8×3 k-points, 500 eV, 19 s (median of 4 runs) on one NVIDIA H100 GPU
Our DFT code, r²SCAN+rVV10 with spin, the forces of a frozen mode: 40 atoms (P1 at rest), 5×5×2 k-points, 650 eV, 9 s (median of 4 runs) on one NVIDIA H100 GPU
```

### Limits

Only Γ was calculated, so these modes say nothing of distortions that enlarge the cell. They are harmonic, at 0 K.

Further known sources of error: the size of the finite steps or strains.

## Optical properties of Rb3Er2Cl3O12 in polymorph S9

It is one ordered structure, in space group P1.

#### Set-up

The cell has 40 atoms, and these vectors in Å, which fix the axes x, y and z and all fractional coordinates: a₁ = (6.3308, -0.0030, -0.0004); a₂ = (-1.0508, 6.5159, 0.0003); a₃ = (-1.9395, -1.1631, 19.5366). The 4f electrons of Er are kept in the core, so their levels, moments and transitions are left out. The ground state is that of r²SCAN+rVV10 in VASP, at 600 eV on a 4×4×2 mesh, with 276 valence electrons. No Hubbard U is added. The spins are parallel, as in the relaxation, which need not be the lowest order.

```
       N       E                     dE             d eps       ncg     rms          rms(c)
DAV:   1     0.508828099516E+04    0.50883E+04   -0.11014E+05 15744   0.166E+03
DAV:   2     0.848232658272E+03   -0.42400E+04   -0.40384E+04 21088   0.796E+02
DAV:   3    -0.288450517910E+03   -0.11367E+04   -0.10614E+04 26288   0.349E+02
DAV:   4    -0.519379803268E+03   -0.23093E+03   -0.21764E+03 29224   0.214E+02
DAV:   5    -0.558645418444E+03   -0.39266E+02   -0.35487E+02 29072   0.654E+01
DAV:   6    -0.568878500795E+03   -0.10233E+02   -0.95844E+01 29288   0.362E+01    0.516E+02
DAV:   7    -0.469990676768E+03    0.98888E+02   -0.73351E+01 28528   0.320E+01    0.683E+01
DAV:   8    -0.469174943065E+03    0.81573E+00   -0.31412E+01 28784   0.221E+01    0.546E+01
DAV:   9    -0.468897271224E+03    0.27767E+00   -0.91302E+00 29096   0.101E+01    0.825E+01
DAV:  10    -0.467567708308E+03    0.13296E+01   -0.61933E+00 26048   0.107E+01    0.155E+01
DAV:  11    -0.467521198232E+03    0.46510E-01   -0.20345E+00 28768   0.574E+00    0.901E+00
DAV:  12    -0.467371826513E+03    0.14937E+00   -0.43746E-01 28720   0.313E+00    0.135E+01
DAV:  13    -0.467299786934E+03    0.72040E-01   -0.17879E-01 29304   0.181E+00    0.152E+01
DAV:  14    -0.467229486176E+03    0.70301E-01   -0.57734E-02 28744   0.106E+00    0.139E+01
DAV:  15    -0.467119309706E+03    0.11018E+00   -0.46277E-02 28408   0.124E+00    0.673E+00
DAV:  16    -0.467011162053E+03    0.10815E+00   -0.62773E-02 27320   0.139E+00    0.247E+00
DAV:  17    -0.466988394316E+03    0.22768E-01   -0.46067E-02 28544   0.726E-01    0.387E+00
DAV:  18    -0.466962590959E+03    0.25803E-01   -0.87097E-03 27048   0.496E-01    0.481E+00
DAV:  19    -0.466922867457E+03    0.39724E-01   -0.19487E-02 27456   0.858E-01    0.267E+00
DAV:  20    -0.466898264121E+03    0.24603E-01   -0.32587E-02 27440   0.962E-01    0.637E-01
DAV:  21    -0.466894934887E+03    0.33292E-02   -0.22567E-02 28672   0.575E-01    0.543E-01
DAV:  22    -0.466894660623E+03    0.27426E-03   -0.47611E-03 28984   0.252E-01    0.543E-01
DAV:  23    -0.466894196442E+03    0.46418E-03   -0.96232E-04 28080   0.138E-01    0.287E-01
DAV:  24    -0.466893869561E+03    0.32688E-03   -0.59095E-04 26016   0.127E-01    0.372E-01
DAV:  25    -0.466893814648E+03    0.54913E-04   -0.52235E-04 25728   0.944E-02    0.457E-01
DAV:  26    -0.466893793434E+03    0.21214E-04   -0.13879E-04 21320   0.534E-02    0.174E-01
DAV:  27    -0.466893781625E+03    0.11808E-04   -0.48287E-05 14456   0.407E-02
   1 F= -.46689378E+03 E0= -.46689378E+03  d E =-.132407E-10  mag=    16.0003
```

Its density was then held while many empty bands were found on other meshes. ε₂ is the sum of the squared dipoles of all the vertical transitions at each energy, broadened by Gaussians of 0.1 eV, since tetrahedra need too much memory in so large a cell. This treats electrons and holes as independent, so it has no excitons, no local fields and no transitions that need a phonon. These are the optical run's main settings.

```
ENCUT = 600
NBANDS = 376
ISMEAR = 0
SIGMA = 0.1
ISPIN = 2
METAGGA = R2SCAN
LUSE_VDW = True
BPARAM = 11.95
CPARAM = 0.0093
ICHARG = 11
LOPTICS = True
OMEGAMAX = 120
NEDOS = 12001
CSHIFT = 1e-06
```

#### Convergence

On the 3×3×1 mesh VASP's real part begins with the static tensor:

```
  frequency dependent      REAL DIELECTRIC FUNCTION (independent particle, no local field effects) density-density
     E(ev)        X           Y           Z
    0.000000    2.693643    2.695375    3.162882
```

On the 4×4×1 mesh VASP's real part begins with the static tensor:

```
  frequency dependent      REAL DIELECTRIC FUNCTION (independent particle, no local field effects) density-density
     E(ev)        X           Y           Z
    0.000000    2.679818    2.760122    3.148032
```

| Mesh | Distinct points | Bands | Complete to (eV) | Least direct gap (eV) | ε₁(0) along x | Along y | Along z | Mean |
| --- | --- | --- | --- | --- | --- | --- | --- | --- |
| 3×3×1 | 5 | 384 | 24.37 | 0.261 | 2.592 | 2.571 | 3.055 | 2.740 |
| 4×4×1 | 10 | 384 | 24.37 | 0.261 | 2.590 | 2.571 | 3.053 | 2.738 |

A run is complete up to its top band's lowest level, measured from the valence top. VASP rounds the number of bands up to suit its processors, so two meshes can have unlike numbers. The finer mesh is the one used from here on. As a check, the static limit was also summed directly from the dipoles at the mesh's points, as ε = 1 + (8π e²/V) Σ w r²/ΔE, where r² is the squared dipole as a mean over x, y and z, with e² = 14.400 eV Å, V = 805.84 Å³ and w each point's weight with its spins. That gives 2.738, against 2.863 from VASP. Up to 22 eV, where both runs are complete, this sum is 2.615 on the coarser mesh and 2.613 on the finer. The table shows how this sum and the oscillator strengths build up with the transitions' energy.

| Up to (eV) | ε₁(0) so far | Electrons' worth of strength |
| --- | --- | --- |
| 1 | 1.051 | 0.01 |
| 2 | 1.085 | 0.06 |
| 3 | 1.143 | 0.25 |
| 4 | 1.149 | 0.29 |
| 5 | 1.157 | 0.38 |
| 6 | 1.181 | 0.83 |
| 7 | 1.266 | 2.97 |
| 8 | 1.495 | 10.62 |
| 10 | 1.854 | 27.70 |
| 12 | 2.091 | 44.26 |
| 14 | 2.199 | 54.79 |
| 16 | 2.325 | 71.80 |
| 18 | 2.445 | 91.93 |
| 20 | 2.549 | 113.76 |
| 22 | 2.613 | 130.06 |
| 24 | 2.648 | 140.96 |
| 26 | 2.670 | 148.93 |
| 28 | 2.683 | 154.22 |
| 30 | 2.699 | 162.37 |
| all | 2.738 | 187.83 |

A complete set of bands would give about the cell's 276 electrons, so 88 are missing, all in transitions above 24.37 eV. One electron's strength at the energy ΔE adds (4π e² ħ²/mV)/ΔE² = 1.71 eV²/ΔE² to the static permittivity. So the permittivity here is too low, by at most 88 × 1.71/24.37² = 0.25, and by less as far as those transitions lie higher.

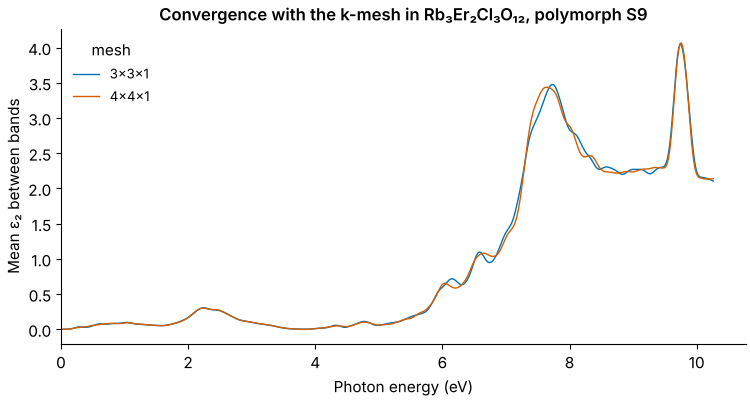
The mean ε₂ of transitions between bands on each k-mesh, as calculated, with no shift and no further smoothing.

#### The gap

The band edges were sought on the finer mesh and in a further run at the held density, at Γ and at the band edges' own points. These are VASP's levels in eV round the gap, where the edges and the least direct gap lie.

```
 spin component 2
 k-point     2 :       0.5000    0.0000    0.0000
  band No.  band energies     occupation
    129       0.5842      1.00000
    130       0.8181      1.00000
    131       1.0908      0.00000
    132       1.1829      0.00000
 spin component 2
 k-point     3 :       0.0000    0.0000    0.5000
  band No.  band energies     occupation
    129       0.3641      1.00000
    130       0.8156      1.00000
    131       1.0762      0.00000
    132       1.1639      0.00000
```

So r²SCAN+rVV10 has the valence top at (0.5, 0, 0), spin 2 and the conduction bottom at (0, 0, 0.5), spin 2, and its gap is 1.0762 − 0.8181 = 0.258 eV. The least direct gap is 0.261 eV, at (0, 0, 0.5), spin 2.

A semilocal functional tends to make gaps too narrow, so the levels were calculated again in the hybrid HSE06. A gap needs fewer k-points than a spectrum does. It was run at 500 eV on a 2×2×1 mesh, with the band edges' own points added at no weight where the mesh lacks them. r²SCAN was run first with the same settings and no rVV10, to give the starting orbitals and a gap to compare with.

```
 spin component 1
 k-point     1 :       0.0000    0.0000    0.0000
  band No.  band energies     occupation
    145       0.3959      1.00000
    146       0.8437      1.00000
    147       4.8977      0.00000
    148       5.0987      0.00000
 k-point     2 :       0.5000    0.0000    0.0000
  band No.  band energies     occupation
    145       0.6150      1.00000
    146       0.8461      1.00000
    147       4.9210      0.00000
    148       5.0343      0.00000
 k-point     3 :       0.0000    0.5000    0.0000
  band No.  band energies     occupation
    145       0.4824      1.00000
    146       0.6769      1.00000
    147       4.9252      0.00000
    148       5.0737      0.00000
 k-point     4 :       0.5000    0.5000    0.0000
  band No.  band energies     occupation
    145       0.5181      1.00000
    146       0.7909      1.00000
    147       5.0352      0.00000
    148       5.1446      0.00000
 k-point     5 :       0.0000    0.0000    0.5000
  band No.  band energies     occupation
    145       0.3960      1.00000
    146       0.8437      1.00000
    147       4.8985      0.00000
    148       5.0987      0.00000
 spin component 2
 k-point     1 :       0.0000    0.0000    0.0000
  band No.  band energies     occupation
    129       0.3964      1.00000
    130       0.8460      1.00000
    131       1.0737      0.00000
    132       1.1625      0.00000
 k-point     2 :       0.5000    0.0000    0.0000
  band No.  band energies     occupation
    129       0.6157      1.00000
    130       0.8482      1.00000
    131       1.0899      0.00000
    132       1.1798      0.00000
 k-point     3 :       0.0000    0.5000    0.0000
  band No.  band energies     occupation
    129       0.4849      1.00000
    130       0.6790      1.00000
    131       1.1650      0.00000
    132       1.1793      0.00000
 k-point     4 :       0.5000    0.5000    0.0000
  band No.  band energies     occupation
    129       0.5214      1.00000
    130       0.7936      1.00000
    131       1.1599      0.00000
    132       1.2050      0.00000
 k-point     5 :       0.0000    0.0000    0.5000
  band No.  band energies     occupation
    129       0.3963      1.00000
    130       0.8461      1.00000
    131       1.0736      0.00000
    132       1.1628      0.00000
```

Its gap is 1.0736 − 0.8482 = 0.225 eV, and its least direct gap among these few points 0.228 eV. The hybrid then took these settings and cycles.

```
ENCUT = 500
NBANDS = 160
ISPIN = 2
GGA = PE
LHFCALC = True
HFSCREEN = 0.20787
PRECFOCK = Fast
```

```
       N       E                     dE             d eps       ncg     rms          rms(c)
DAV:   1    -0.282191304048E+03   -0.28219E+03   -0.39739E+00  4720   0.920E+00    0.865E+00
DAV:   2    -0.282241531752E+03   -0.50228E-01   -0.38787E-01  6112   0.292E+00    0.877E+00
DAV:   3    -0.282240779831E+03    0.75192E-03   -0.44893E-02  5488   0.833E-01    0.703E+00
DAV:   4    -0.282238707534E+03    0.20723E-02   -0.18892E-02  3952   0.470E-01    0.604E+00
DAV:   5    -0.282237267878E+03    0.14397E-02   -0.58533E-03  3136   0.375E-01    0.467E+00
DAV:   6    -0.282236510912E+03    0.75697E-03   -0.40343E-03  3136   0.343E-01    0.359E+00
DAV:   7    -0.282236062004E+03    0.44891E-03   -0.18019E-03  2624   0.300E-01    0.274E+00
DAV:   8    -0.282235766927E+03    0.29508E-03   -0.92849E-04  2144   0.270E-01
   1 F= -.28223577E+03 E0= -.28223577E+03  d E =-.416633E-24  mag=    16.0000
```

These are its levels at every point that was run.

```
 spin component 1
 k-point     1 :       0.0000    0.0000    0.0000
  band No.  band energies     occupation
    145      -0.3338      1.00000
    146       0.1065      1.00000
    147       5.5270      0.00000
    148       5.8193      0.00000
 k-point     2 :       0.5000    0.0000    0.0000
  band No.  band energies     occupation
    145      -0.1136      1.00000
    146       0.1069      1.00000
    147       5.6525      0.00000
    148       5.8127      0.00000
 k-point     3 :       0.0000    0.5000    0.0000
  band No.  band energies     occupation
    145      -0.2724      1.00000
    146      -0.0397      1.00000
    147       5.6658      0.00000
    148       5.8650      0.00000
 k-point     4 :       0.5000    0.5000    0.0000
  band No.  band energies     occupation
    145      -0.2294      1.00000
    146       0.0693      1.00000
    147       5.8375      0.00000
    148       5.9660      0.00000
 k-point     5 :       0.0000    0.0000    0.5000
  band No.  band energies     occupation
    145      -0.3339      1.00000
    146       0.1064      1.00000
    147       5.5310      0.00000
    148       5.8105      0.00000
 spin component 2
 k-point     1 :       0.0000    0.0000    0.0000
  band No.  band energies     occupation
    129      -0.3339      1.00000
    130       0.1070      1.00000
    131       1.7828      0.00000
    132       1.8747      0.00000
 k-point     2 :       0.5000    0.0000    0.0000
  band No.  band energies     occupation
    129      -0.1135      1.00000
    130       0.1075      1.00000
    131       1.7958      0.00000
    132       1.9003      0.00000
 k-point     3 :       0.0000    0.5000    0.0000
  band No.  band energies     occupation
    129      -0.2717      1.00000
    130      -0.0390      1.00000
    131       1.8912      0.00000
    132       1.8974      0.00000
 k-point     4 :       0.5000    0.5000    0.0000
  band No.  band energies     occupation
    129      -0.2282      1.00000
    130       0.0703      1.00000
    131       1.8822      0.00000
    132       1.9316      0.00000
 k-point     5 :       0.0000    0.0000    0.5000
  band No.  band energies     occupation
    129      -0.3340      1.00000
    130       0.1069      1.00000
    131       1.7829      0.00000
    132       1.8748      0.00000
```

The valence top lies at (0.5, 0, 0) in spin 2 and the conduction bottom at Γ in spin 2, so the gap is 1.7828 − 0.1075 = 1.675 eV. Among these points the least direct gap is 1.676 eV, at Γ. At the same settings the hybrid thus changes the gap by +1.450 eV. Those settings, with no rVV10, a lower cutoff and fewer points, take the gap from r²SCAN+rVV10's 0.258 to 0.225 eV, which no error bar here covers. Against the gap of the spectrum's own bands, HSE06's lies 1.6753 − 0.2581 = 1.4172 eV higher. Moving all their empty levels up by that puts their least direct gap at 0.261 + 1.417 = 1.68 eV.

These are the gaps within each spin, from the levels of those two runs.

| Spin | r²SCAN (eV) | HSE06 (eV) | Change |
| --- | --- | --- | --- |
| 1 | 4.052 | 5.421 | +1.369 |
| 2 | 0.225 | 1.675 | +1.450 |

For an error bar both were run again on a 2×1×1 mesh. First r²SCAN, then HSE06:

```
 spin component 2
 k-point     2 :       0.5000    0.0000    0.0000
  band No.  band energies     occupation
    129       0.6055      1.00000
    130       0.8380      1.00000
    131       1.0978      0.00000
    132       1.1884      0.00000
 spin component 2
 k-point     3 :       0.0000    0.0000    0.5000
  band No.  band energies     occupation
    129       0.3875      1.00000
    130       0.8351      1.00000
    131       1.0816      0.00000
    132       1.1713      0.00000
```

```
 spin component 2
 k-point     2 :       0.5000    0.0000    0.0000
  band No.  band energies     occupation
    129      -0.1249      1.00000
    130       0.0735      1.00000
    131       1.7978      0.00000
    132       1.9038      0.00000
 spin component 2
 k-point     1 :       0.0000    0.0000    0.0000
  band No.  band energies     occupation
    129      -0.3428      1.00000
    130       0.0715      1.00000
    131       1.7848      0.00000
    132       1.8777      0.00000
```

Here the gaps are 1.0816 − 0.8380 = 0.244 eV and 1.7848 − 0.0735 = 1.711 eV, so the hybrid's change is +1.468 eV. HSE06's gaps on the two meshes differ by |1.6753 − 1.7113| = 0.0360 eV.

Heavy atoms' orbitals make up part of the band edges, but the run with spin–orbit coupling gave no result, because the electrons didn't settle.

#### Which transitions are allowed

A transition's oscillator strength along an axis is f = ΔE |r|² / (ħ²/2m), with r the dipole between its two states, read from VASP's file WAVEDER. It is added up over degenerate levels, for one spin. ħ²/2m is 3.810 eV Å². Here and below, physical constants are CODATA's. V1 is the highest filled band and C1 the lowest empty one. Here a transition counts as allowed if f reaches 0.05 along some axis, as forbidden if it stays under 0.001, and as weak in between. These are the lowest at the points of the further run, among those from at most the 11 highest filled bands to at most the 7 lowest empty ones, with r²SCAN+rVV10's own energies.

At Γ:

| ΔE (eV) | Spin | From | To | r² along x, y, z (Å²) | f along x | f along y | f along z | Kind |
| --- | --- | --- | --- | --- | --- | --- | --- | --- |
| 0.261 | 2 | V1 (O p 79%) | C1 (O p 97%) | 0.0000, 0.0004, 0.0128 | 0.0000 | 0.0000 | 0.0009 | forbidden |
| 0.348 | 2 | V1 (O p 79%) | C2 (O p 97%) | 0.0065, 0.0002, 0.0056 | 0.0006 | 0.0000 | 0.0005 | forbidden |
| 0.428 | 2 | V1 (O p 79%) | C3 (O p 97%) | 0.0001, 0.0007, 0.0070 | 0.0000 | 0.0001 | 0.0008 | forbidden |
| 0.479 | 2 | V1 (O p 79%) | C4 (O p 97%) | 0.0026, 0.0051, 0.0198 | 0.0003 | 0.0006 | 0.0025 | weak |
| 0.537 | 2 | V1 (O p 79%) | C5 (O p 97%) | 0.0024, 0.0000, 0.0006 | 0.0003 | 0.0000 | 0.0001 | forbidden |
| 0.614 | 2 | V1 (O p 79%) | C6 (O p 97%) | 0.0004, 0.0003, 0.0030 | 0.0001 | 0.0000 | 0.0005 | forbidden |
| 0.649 | 2 | V1 (O p 79%) | C7 (O p 97%) | 0.0001, 0.0008, 0.0013 | 0.0000 | 0.0001 | 0.0002 | forbidden |
| 0.712 | 2 | V2 (O p 81%) | C1 (O p 97%) | 0.0007, 0.0053, 0.0003 | 0.0001 | 0.0010 | 0.0001 | weak |
| 0.799 | 2 | V2 (O p 81%) | C2 (O p 97%) | 0.0000, 0.0034, 0.0840 | 0.0000 | 0.0007 | 0.0176 | weak |
| 0.804 | 2 | V3 (O p 80%) | C1 (O p 97%) | 0.0003, 0.0000, 0.0002 | 0.0001 | 0.0000 | 0.0001 | forbidden |
| 0.880 | 2 | V2 (O p 81%) | C3 (O p 97%) | 0.0000, 0.0000, 0.0013 | 0.0000 | 0.0000 | 0.0003 | forbidden |
| 0.892 | 2 | V3 (O p 80%) | C2 (O p 97%) | 0.0002, 0.0042, 0.0005 | 0.0001 | 0.0010 | 0.0001 | forbidden |

At (0.5, 0, 0):

| ΔE (eV) | Spin | From | To | r² along x, y, z (Å²) | f along x | f along y | f along z | Kind |
| --- | --- | --- | --- | --- | --- | --- | --- | --- |
| 0.273 | 2 | V1 (O p 78% and Er p 11%) | C1 (O p 97%) | 0.0038, 0.0048, 0.1194 | 0.0003 | 0.0003 | 0.0086 | weak |
| 0.365 | 2 | V1 (O p 78% and Er p 11%) | C2 (O p 97%) | 0.0027, 0.0029, 0.0003 | 0.0003 | 0.0003 | 0.0000 | forbidden |
| 0.452 | 2 | V1 (O p 78% and Er p 11%) | C3 (O p 97%) | 0.0012, 0.0014, 0.0002 | 0.0001 | 0.0002 | 0.0000 | forbidden |
| 0.507 | 2 | V2 (O p 86%) | C1 (O p 97%) | 0.0000, 0.0013, 0.0267 | 0.0000 | 0.0002 | 0.0036 | weak |
| 0.522 | 2 | V1 (O p 78% and Er p 11%) | C4 (O p 97%) | 0.0006, 0.0007, 0.0004 | 0.0001 | 0.0001 | 0.0001 | forbidden |
| 0.567 | 2 | V1 (O p 78% and Er p 11%) | C5 (O p 97%) | 0.0021, 0.0002, 0.0056 | 0.0003 | 0.0000 | 0.0008 | forbidden |
| 0.585 | 2 | V1 (O p 78% and Er p 11%) | C6 (O p 97%) | 0.0000, 0.0003, 0.0077 | 0.0000 | 0.0001 | 0.0012 | weak |
| 0.599 | 2 | V2 (O p 86%) | C2 (O p 97%) | 0.0002, 0.0001, 0.0056 | 0.0000 | 0.0000 | 0.0009 | forbidden |
| 0.672 | 2 | V1 (O p 78% and Er p 11%) | C7 (O p 97%) | 0.0044, 0.0001, 0.0005 | 0.0008 | 0.0000 | 0.0001 | forbidden |
| 0.685 | 2 | V2 (O p 86%) | C3 (O p 97%) | 0.0009, 0.0019, 0.0138 | 0.0002 | 0.0003 | 0.0025 | weak |
| 0.756 | 2 | V2 (O p 86%) | C4 (O p 97%) | 0.0007, 0.0002, 0.0018 | 0.0001 | 0.0000 | 0.0003 | forbidden |
| 0.789 | 2 | V3 (O p 80%) | C1 (O p 97%) | 0.0005, 0.0029, 0.0101 | 0.0001 | 0.0006 | 0.0021 | weak |

At (0, 0, 0.5):

| ΔE (eV) | Spin | From | To | r² along x, y, z (Å²) | f along x | f along y | f along z | Kind |
| --- | --- | --- | --- | --- | --- | --- | --- | --- |
| 0.261 | 2 | V1 (O p 79%) | C1 (O p 97%) | 0.0008, 0.0004, 0.0143 | 0.0001 | 0.0000 | 0.0010 | forbidden |
| 0.348 | 2 | V1 (O p 79%) | C2 (O p 97%) | 0.0077, 0.0001, 0.0006 | 0.0007 | 0.0000 | 0.0001 | forbidden |
| 0.428 | 2 | V1 (O p 79%) | C3 (O p 97%) | 0.0005, 0.0000, 0.0086 | 0.0001 | 0.0000 | 0.0010 | forbidden |
| 0.479 | 2 | V1 (O p 79%) | C4 (O p 97%) | 0.0020, 0.0080, 0.0168 | 0.0003 | 0.0010 | 0.0021 | weak |
| 0.537 | 2 | V1 (O p 79%) | C5 (O p 97%) | 0.0025, 0.0008, 0.0001 | 0.0003 | 0.0001 | 0.0000 | forbidden |
| 0.614 | 2 | V1 (O p 79%) | C6 (O p 97%) | 0.0003, 0.0001, 0.0094 | 0.0001 | 0.0000 | 0.0015 | weak |
| 0.649 | 2 | V1 (O p 79%) | C7 (O p 97%) | 0.0001, 0.0005, 0.0000 | 0.0000 | 0.0001 | 0.0000 | forbidden |
| 0.712 | 2 | V2 (O p 81%) | C1 (O p 97%) | 0.0016, 0.0021, 0.0098 | 0.0003 | 0.0004 | 0.0018 | weak |
| 0.800 | 2 | V2 (O p 81%) | C2 (O p 97%) | 0.0001, 0.0017, 0.0466 | 0.0000 | 0.0004 | 0.0098 | weak |
| 0.804 | 2 | V3 (O p 80%) | C1 (O p 97%) | 0.0000, 0.0006, 0.0047 | 0.0000 | 0.0001 | 0.0010 | weak |
| 0.880 | 2 | V2 (O p 81%) | C3 (O p 97%) | 0.0000, 0.0014, 0.0005 | 0.0000 | 0.0003 | 0.0001 | forbidden |
| 0.892 | 2 | V3 (O p 80%) | C2 (O p 97%) | 0.0013, 0.0042, 0.0008 | 0.0003 | 0.0010 | 0.0002 | forbidden |

The lowest transition, at Γ, goes from O p 79% to O p 97%. It is forbidden. None of the transitions listed is allowed.

#### The spectrum

These are rows of VASP's imaginary part, every 0.1 eV and then every 0.5, on the 4×4×1 mesh, from just under the gap, before any shift.

```
  frequency dependent IMAGINARY DIELECTRIC FUNCTION (independent particle, no local field effects) density-density
     E(ev)      X         Y         Z
    0.000000   -0.000000    0.000000    0.000000
    0.100000    0.054237    0.125273    0.045547
    0.200000    0.061295    0.077978    0.112279
    0.300000    0.046448    0.039031    0.130664
    0.400000    0.028342    0.040235    0.127081
    0.500000    0.024673    0.073871    0.166201
    0.600000    0.026202    0.082352    0.170515
    0.700000    0.030599    0.059813    0.181001
    0.800000    0.034998    0.054410    0.187745
    0.900000    0.038600    0.049703    0.175579
    1.000000    0.043899    0.050225    0.196268
    1.100000    0.040056    0.046691    0.190224
    1.200000    0.035510    0.038328    0.153574
    1.300000    0.029066    0.031046    0.148811
    1.400000    0.024272    0.025689    0.141533
    1.500000    0.022790    0.025231    0.115035
    1.600000    0.025416    0.027223    0.105186
    1.700000    0.033850    0.034173    0.127142
    1.800000    0.047056    0.046575    0.171409
    1.900000    0.065576    0.055059    0.233178
    2.000000    0.099955    0.073118    0.330505
    2.100000    0.130413    0.096066    0.500237
    2.200000    0.146121    0.100360    0.647679
    2.300000    0.144126    0.111574    0.626605
    2.400000    0.128387    0.119626    0.599060
    2.500000    0.126011    0.107319    0.569333
    2.600000    0.138265    0.093013    0.436504
    2.700000    0.121964    0.071607    0.340816
    2.800000    0.080813    0.047968    0.277639
    2.900000    0.059426    0.039174    0.243790
    3.000000    0.046519    0.038861    0.215933
    3.100000    0.035223    0.036105    0.175847
    3.200000    0.024892    0.028181    0.157500
    3.300000    0.017794    0.020145    0.125835
    3.400000    0.011876    0.013609    0.080440
    3.500000    0.006619    0.008214    0.042967
    3.600000    0.002786    0.003467    0.019062
    3.700000    0.000861    0.001197    0.006438
    3.800000    0.000244    0.000310    0.001276
    3.900000    0.000946    0.001864    0.000577
    4.000000    0.007577    0.014641    0.002195
    4.100000    0.020772    0.029621    0.003561
    4.200000    0.040711    0.044931    0.006454
    4.300000    0.052281    0.060343    0.020474
    4.400000    0.038569    0.068566    0.024793
    4.500000    0.030915    0.067905    0.018870
    4.600000    0.059793    0.096408    0.022160
    4.700000    0.081002    0.167304    0.029665
    4.800000    0.083841    0.167759    0.045485
    4.900000    0.090039    0.095228    0.045780
    5.000000    0.074128    0.060073    0.044813
    5.100000    0.071301    0.061068    0.063370
    5.200000    0.080874    0.059320    0.090334
    5.300000    0.104249    0.094892    0.120891
    5.400000    0.127521    0.150877    0.137951
    5.500000    0.125548    0.184002    0.150273
    5.600000    0.156668    0.216956    0.255122
    5.700000    0.181813    0.234470    0.340274
    5.800000    0.246181    0.315932    0.427141
    5.900000    0.302967    0.482451    0.631274
    6.000000    0.383809    0.691656    0.831333
    6.100000    0.413505    0.626411    0.841746
    6.200000    0.483315    0.540188    0.727338
    6.300000    0.640299    0.532679    0.726449
    6.400000    0.848524    0.622148    0.822259
    6.500000    1.141835    0.781828    0.969415
    6.600000    1.376877    0.833648    0.996651
    6.700000    1.355535    0.981506    0.869912
    6.800000    1.220161    1.108143    0.775301
    6.900000    1.183876    1.229276    0.888743
    7.000000    1.348169    1.378043    1.187578
    7.100000    1.486659    1.330234    1.498315
    7.200000    1.753201    1.416858    2.015012
    7.300000    2.236915    1.828860    3.069394
    7.400000    2.559390    2.313382    4.056638
    7.500000    2.626086    2.549946    4.609077
    7.600000    2.639423    2.613595    5.046474
    7.700000    2.534799    2.405266    5.303223
    7.800000    2.291598    2.310414    5.276244
    7.900000    2.205060    2.360328    4.552502
    8.000000    2.265122    2.366533    4.009847
    8.100000    2.270090    2.221614    3.512333
    8.200000    2.198830    2.103260    3.103088
    8.300000    2.290272    2.127125    2.964923
    8.400000    2.352613    2.154211    2.703595
    8.500000    2.204468    2.167248    2.405768
    8.600000    2.147075    2.186157    2.361984
    8.700000    2.108268    2.227059    2.333719
    8.800000    2.133410    2.229166    2.312685
    8.900000    2.086830    2.215270    2.422708
    9.000000    2.014191    2.185031    2.502605
    9.100000    2.039950    2.256782    2.482737
    9.200000    2.102934    2.233158    2.494933
    9.300000    2.117464    2.274753    2.484315
    9.400000    2.108701    2.339207    2.425821
    9.500000    1.994379    2.351606    2.530944
    9.600000    2.068479    2.565074    3.619624
    9.700000    2.432866    3.169697    5.945010
    9.800000    2.482905    3.143590    6.070187
    9.900000    2.274116    2.580970    3.770139
   10.000000    2.213886    2.148020    2.244882
   10.100000    2.250470    2.140583    2.018449
   10.200000    2.266962    2.152564    1.986369
   10.500000    2.229614    2.253191    1.916808
   11.000000    2.521499    2.321814    1.926233
   11.500000    2.146830    1.940688    1.627260
   12.000000    1.694573    1.532622    1.256058
   12.500000    1.269427    1.172170    0.984446
   13.000000    1.191364    1.111078    0.831211
   13.500000    1.123893    0.960476    0.789558
   14.000000    1.011559    0.895439    0.893640
   14.500000    1.023019    0.954542    1.046494
   15.000000    1.190687    1.240146    1.355853
   15.500000    2.384489    2.483130    2.315674
   16.000000    1.770930    1.832812    2.055525
   16.500000    1.538000    1.604767    1.959467
   17.000000    1.513725    1.527998    1.555456
   17.500000    1.424013    1.517915    1.460658
   18.000000    1.351030    1.418740    1.480287
   18.500000    1.419210    1.498720    1.552453
   19.000000    1.641981    1.543052    1.728494
   19.500000    1.476493    1.465937    1.773014
   20.000000    1.331365    1.312856    1.690960
   20.500000    1.245826    1.223017    1.413628
   21.000000    0.952312    1.022430    1.118171
   21.500000    0.716846    0.802418    0.879425
   22.000000    0.694677    0.744939    0.677368
   22.500000    0.661864    0.678475    0.688856
   23.000000    0.621714    0.623325    0.645273
   23.500000    0.586712    0.602410    0.631255
```

Every transition under 30 eV was moved up by the 1.417 eV that brings the gap to HSE06's, with its dipole kept, and ε₁ was found again. That takes the mean static permittivity from 2.74 to 2.48, with principal values from 2.36 to 2.69.

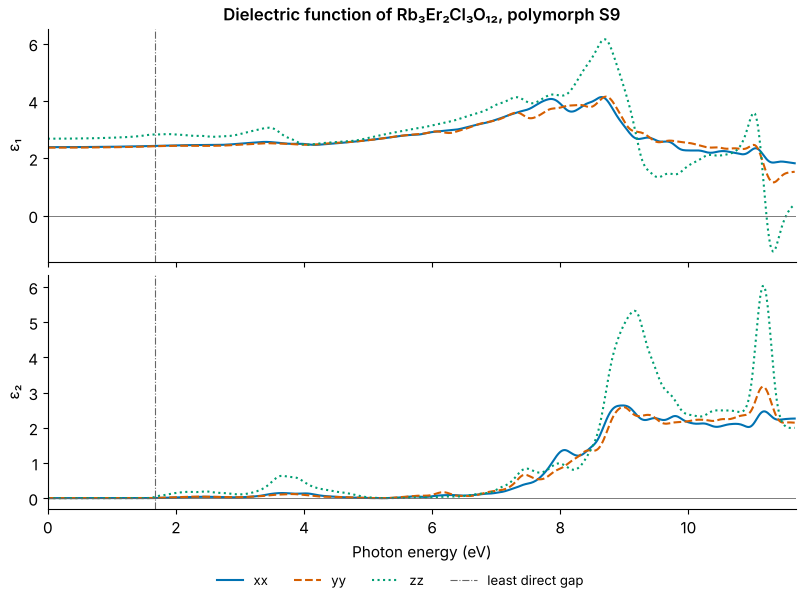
The real (top) and imaginary (bottom) diagonal parts of the dielectric tensor from independent transitions in r²SCAN+rVV10, moved up by 1.42 eV to HSE06's gap, smoothed by 0.05 eV.

The table gives the tensor that results, in the axes above, each value as a mean over 0.02 eV. The complex index is n + ik = √ε, the absorption coefficient is α = 4πk/λ, and the reflectance face on is |(√ε − 1)/(√ε + 1)|². In the table n, k and α are those of the mean of the tensor's diagonal, and R is the mean over its three principal polarisations.

| Energy (eV) | ε₁ xx | ε₁ yy | ε₁ zz | ε₁ xy | ε₁ xz | ε₁ yz | ε₂ xx | ε₂ yy | ε₂ zz | ε₂ xy | ε₂ xz | ε₂ yz | n | k | α (1/µm) | R (%) |
| --- | --- | --- | --- | --- | --- | --- | --- | --- | --- | --- | --- | --- | --- | --- | --- | --- |
| 0.0 | 2.39 | 2.37 | 2.68 | -0.02 | -0.04 | 0.02 | 0.00 | 0.00 | 0.00 | 0.00 | 0.00 | 0.00 | 1.575 | 0.000 | 0.00 | 5.0 |
| 0.5 | 2.39 | 2.37 | 2.69 | -0.02 | -0.04 | 0.02 | 0.00 | 0.00 | 0.00 | 0.00 | 0.00 | 0.00 | 1.576 | 0.000 | 0.00 | 5.0 |
| 0.7 | 2.39 | 2.38 | 2.70 | -0.02 | -0.04 | 0.02 | 0.00 | 0.00 | 0.00 | 0.00 | 0.00 | 0.00 | 1.578 | 0.000 | 0.00 | 5.0 |
| 0.8 | 2.40 | 2.38 | 2.70 | -0.02 | -0.04 | 0.02 | 0.00 | 0.00 | 0.00 | 0.00 | 0.00 | 0.00 | 1.579 | 0.000 | 0.00 | 5.0 |
| 0.9 | 2.40 | 2.38 | 2.71 | -0.02 | -0.04 | 0.02 | 0.00 | 0.00 | 0.00 | 0.00 | 0.00 | 0.00 | 1.580 | 0.000 | 0.00 | 5.1 |
| 1.0 | 2.40 | 2.38 | 2.72 | -0.02 | -0.04 | 0.02 | 0.00 | 0.00 | 0.00 | 0.00 | 0.00 | 0.00 | 1.581 | 0.000 | 0.00 | 5.1 |
| 1.1 | 2.40 | 2.39 | 2.72 | -0.02 | -0.04 | 0.02 | 0.00 | 0.00 | 0.00 | 0.00 | 0.00 | 0.00 | 1.583 | 0.000 | 0.00 | 5.1 |
| 1.2 | 2.41 | 2.39 | 2.74 | -0.02 | -0.04 | 0.02 | 0.00 | 0.00 | 0.00 | 0.00 | 0.00 | 0.00 | 1.585 | 0.000 | 0.00 | 5.1 |
| 1.3 | 2.41 | 2.39 | 2.75 | -0.02 | -0.04 | 0.02 | 0.00 | 0.00 | 0.00 | 0.00 | 0.00 | 0.00 | 1.587 | 0.000 | 0.00 | 5.1 |
| 1.4 | 2.42 | 2.40 | 2.76 | -0.02 | -0.04 | 0.01 | 0.00 | 0.00 | 0.00 | 0.00 | 0.00 | 0.00 | 1.590 | 0.000 | 0.00 | 5.2 |
| 1.5 | 2.42 | 2.41 | 2.79 | -0.02 | -0.04 | 0.01 | 0.00 | 0.00 | 0.00 | 0.00 | 0.00 | 0.00 | 1.594 | 0.000 | 0.00 | 5.2 |
| 1.6 | 2.43 | 2.41 | 2.83 | -0.02 | -0.04 | 0.01 | 0.00 | 0.00 | 0.00 | 0.00 | 0.00 | 0.00 | 1.599 | 0.000 | 0.00 | 5.3 |
| 1.7 | 2.44 | 2.42 | 2.83 | -0.02 | -0.04 | 0.01 | 0.01 | 0.01 | 0.07 | 0.00 | -0.01 | -0.02 | 1.601 | 0.009 | 0.15 | 5.3 |
| 1.8 | 2.44 | 2.43 | 2.84 | -0.02 | -0.03 | 0.01 | 0.01 | 0.02 | 0.08 | 0.00 | 0.00 | -0.01 | 1.603 | 0.011 | 0.19 | 5.4 |
| 1.9 | 2.45 | 2.43 | 2.85 | -0.02 | -0.03 | 0.02 | 0.01 | 0.02 | 0.12 | 0.00 | -0.01 | -0.02 | 1.604 | 0.016 | 0.32 | 5.4 |
| 2.0 | 2.45 | 2.43 | 2.83 | -0.02 | -0.02 | 0.03 | 0.02 | 0.02 | 0.15 | 0.00 | 0.00 | -0.01 | 1.604 | 0.020 | 0.40 | 5.4 |
| 2.1 | 2.46 | 2.44 | 2.82 | -0.02 | -0.02 | 0.02 | 0.03 | 0.03 | 0.17 | 0.00 | 0.00 | -0.01 | 1.603 | 0.024 | 0.50 | 5.4 |
| 2.2 | 2.46 | 2.44 | 2.79 | -0.02 | -0.03 | 0.02 | 0.03 | 0.04 | 0.18 | 0.00 | 0.01 | -0.02 | 1.601 | 0.026 | 0.58 | 5.3 |
| 2.3 | 2.46 | 2.43 | 2.78 | -0.02 | -0.03 | 0.02 | 0.03 | 0.04 | 0.17 | 0.00 | 0.02 | -0.02 | 1.599 | 0.025 | 0.59 | 5.3 |
| 2.4 | 2.46 | 2.43 | 2.79 | -0.02 | -0.04 | 0.03 | 0.04 | 0.04 | 0.18 | -0.01 | 0.03 | -0.02 | 1.601 | 0.027 | 0.67 | 5.3 |
| 2.5 | 2.46 | 2.43 | 2.75 | -0.02 | -0.06 | 0.04 | 0.04 | 0.04 | 0.19 | -0.01 | 0.02 | -0.02 | 1.596 | 0.028 | 0.71 | 5.3 |
| 2.6 | 2.46 | 2.44 | 2.75 | -0.02 | -0.06 | 0.04 | 0.04 | 0.04 | 0.16 | -0.01 | 0.00 | -0.01 | 1.596 | 0.024 | 0.63 | 5.3 |
| 2.7 | 2.47 | 2.44 | 2.77 | -0.01 | -0.05 | 0.04 | 0.03 | 0.03 | 0.15 | -0.01 | 0.00 | -0.02 | 1.599 | 0.022 | 0.59 | 5.3 |
| 2.8 | 2.48 | 2.45 | 2.77 | -0.01 | -0.05 | 0.05 | 0.02 | 0.03 | 0.14 | 0.00 | 0.00 | -0.01 | 1.602 | 0.020 | 0.56 | 5.4 |
| 2.9 | 2.49 | 2.46 | 2.79 | -0.01 | -0.05 | 0.04 | 0.02 | 0.02 | 0.11 | 0.00 | 0.00 | 0.00 | 1.607 | 0.017 | 0.49 | 5.4 |
| 3.0 | 2.51 | 2.47 | 2.84 | -0.01 | -0.05 | 0.04 | 0.02 | 0.03 | 0.10 | 0.00 | 0.00 | 0.00 | 1.615 | 0.016 | 0.48 | 5.5 |
| 3.1 | 2.53 | 2.49 | 2.90 | -0.01 | -0.05 | 0.04 | 0.03 | 0.03 | 0.12 | 0.00 | -0.01 | 0.00 | 1.625 | 0.019 | 0.58 | 5.7 |
| 3.2 | 2.54 | 2.50 | 2.96 | -0.02 | -0.05 | 0.04 | 0.04 | 0.04 | 0.16 | 0.00 | -0.01 | 0.00 | 1.633 | 0.025 | 0.81 | 5.8 |
| 3.3 | 2.56 | 2.51 | 3.01 | -0.02 | -0.04 | 0.03 | 0.06 | 0.05 | 0.22 | 0.00 | -0.01 | 0.00 | 1.642 | 0.033 | 1.11 | 5.9 |
| 3.4 | 2.57 | 2.53 | 3.06 | -0.01 | -0.04 | 0.03 | 0.09 | 0.07 | 0.31 | 0.00 | -0.01 | 0.00 | 1.650 | 0.047 | 1.62 | 6.0 |
| 3.5 | 2.56 | 2.52 | 3.07 | -0.01 | -0.04 | 0.03 | 0.13 | 0.09 | 0.47 | 0.01 | -0.01 | -0.02 | 1.650 | 0.070 | 2.47 | 6.1 |
| 3.6 | 2.54 | 2.51 | 2.94 | -0.01 | -0.03 | 0.05 | 0.14 | 0.10 | 0.63 | 0.01 | -0.02 | -0.01 | 1.635 | 0.089 | 3.24 | 6.0 |
| 3.7 | 2.51 | 2.51 | 2.75 | -0.01 | -0.02 | 0.05 | 0.15 | 0.11 | 0.63 | 0.00 | 0.00 | 0.00 | 1.613 | 0.091 | 3.42 | 5.7 |
| 3.8 | 2.50 | 2.50 | 2.68 | -0.01 | -0.03 | 0.05 | 0.13 | 0.12 | 0.59 | 0.01 | 0.01 | 0.00 | 1.602 | 0.088 | 3.37 | 5.5 |
| 3.9 | 2.51 | 2.48 | 2.56 | -0.01 | -0.05 | 0.05 | 0.12 | 0.11 | 0.58 | 0.02 | 0.00 | 0.00 | 1.588 | 0.086 | 3.39 | 5.3 |
| 4.0 | 2.50 | 2.47 | 2.47 | -0.02 | -0.03 | 0.06 | 0.14 | 0.09 | 0.46 | 0.03 | -0.01 | 0.02 | 1.576 | 0.072 | 2.94 | 5.1 |
| 4.1 | 2.47 | 2.47 | 2.48 | -0.03 | -0.03 | 0.04 | 0.13 | 0.07 | 0.35 | 0.03 | 0.01 | 0.04 | 1.574 | 0.058 | 2.43 | 5.0 |
| 4.2 | 2.47 | 2.48 | 2.50 | -0.03 | -0.04 | 0.02 | 0.09 | 0.05 | 0.29 | 0.01 | 0.01 | 0.03 | 1.576 | 0.045 | 1.91 | 5.1 |
| 4.3 | 2.49 | 2.51 | 2.53 | -0.03 | -0.05 | 0.02 | 0.06 | 0.04 | 0.25 | 0.01 | 0.01 | 0.02 | 1.584 | 0.037 | 1.60 | 5.1 |
| 4.4 | 2.50 | 2.52 | 2.55 | -0.03 | -0.04 | 0.02 | 0.05 | 0.04 | 0.22 | 0.01 | 0.00 | 0.02 | 1.589 | 0.032 | 1.44 | 5.2 |
| 4.5 | 2.52 | 2.53 | 2.56 | -0.03 | -0.04 | 0.02 | 0.04 | 0.04 | 0.18 | 0.01 | 0.01 | 0.01 | 1.594 | 0.027 | 1.22 | 5.3 |
| 4.6 | 2.54 | 2.55 | 2.59 | -0.04 | -0.05 | 0.02 | 0.03 | 0.03 | 0.16 | 0.01 | 0.01 | 0.00 | 1.600 | 0.023 | 1.06 | 5.3 |
| 4.7 | 2.56 | 2.56 | 2.59 | -0.04 | -0.05 | 0.02 | 0.02 | 0.02 | 0.13 | 0.01 | 0.01 | 0.00 | 1.604 | 0.018 | 0.86 | 5.4 |
| 4.8 | 2.58 | 2.58 | 2.62 | -0.04 | -0.05 | 0.03 | 0.01 | 0.01 | 0.09 | 0.01 | 0.01 | 0.00 | 1.611 | 0.012 | 0.58 | 5.5 |
| 4.9 | 2.61 | 2.60 | 2.66 | -0.04 | -0.06 | 0.03 | 0.01 | 0.01 | 0.05 | 0.00 | 0.01 | 0.00 | 1.619 | 0.007 | 0.33 | 5.6 |
| 5.0 | 2.63 | 2.63 | 2.71 | -0.04 | -0.06 | 0.03 | 0.00 | 0.00 | 0.02 | 0.00 | 0.00 | 0.00 | 1.630 | 0.003 | 0.15 | 5.7 |
| 5.1 | 2.66 | 2.65 | 2.76 | -0.04 | -0.06 | 0.03 | 0.00 | 0.00 | 0.01 | 0.00 | 0.00 | 0.00 | 1.640 | 0.001 | 0.06 | 5.9 |
| 5.2 | 2.69 | 2.68 | 2.81 | -0.04 | -0.06 | 0.03 | 0.00 | 0.00 | 0.00 | 0.00 | 0.00 | 0.00 | 1.651 | 0.000 | 0.01 | 6.0 |
| 5.3 | 2.71 | 2.72 | 2.85 | -0.04 | -0.06 | 0.02 | 0.00 | 0.00 | 0.00 | 0.00 | 0.00 | 0.00 | 1.662 | 0.000 | 0.01 | 6.2 |
| 5.4 | 2.75 | 2.75 | 2.90 | -0.05 | -0.05 | 0.02 | 0.01 | 0.01 | 0.00 | -0.01 | 0.00 | 0.00 | 1.673 | 0.002 | 0.10 | 6.3 |
| 5.5 | 2.78 | 2.78 | 2.94 | -0.04 | -0.06 | 0.02 | 0.02 | 0.03 | 0.00 | -0.02 | 0.01 | -0.01 | 1.683 | 0.005 | 0.27 | 6.5 |
| 5.6 | 2.80 | 2.81 | 2.98 | -0.03 | -0.06 | 0.02 | 0.04 | 0.04 | 0.01 | -0.02 | 0.00 | -0.01 | 1.692 | 0.008 | 0.48 | 6.6 |
| 5.7 | 2.82 | 2.83 | 3.03 | -0.02 | -0.06 | 0.02 | 0.05 | 0.06 | 0.02 | -0.02 | 0.01 | -0.02 | 1.700 | 0.013 | 0.72 | 6.7 |
| 5.8 | 2.83 | 2.84 | 3.06 | -0.01 | -0.07 | 0.04 | 0.04 | 0.07 | 0.03 | -0.02 | 0.01 | -0.03 | 1.705 | 0.014 | 0.81 | 6.8 |
| 5.9 | 2.87 | 2.87 | 3.10 | -0.02 | -0.08 | 0.04 | 0.03 | 0.07 | 0.02 | -0.02 | 0.00 | -0.01 | 1.716 | 0.011 | 0.66 | 7.0 |
| 6.0 | 2.92 | 2.93 | 3.15 | 0.01 | -0.07 | 0.03 | 0.05 | 0.09 | 0.02 | -0.02 | -0.01 | -0.01 | 1.731 | 0.015 | 0.94 | 7.2 |
| 6.1 | 2.94 | 2.94 | 3.20 | 0.02 | -0.07 | 0.02 | 0.08 | 0.15 | 0.03 | 0.02 | -0.01 | -0.04 | 1.740 | 0.025 | 1.53 | 7.3 |
| 6.2 | 2.96 | 2.89 | 3.25 | 0.01 | -0.07 | 0.05 | 0.08 | 0.18 | 0.04 | 0.04 | -0.02 | -0.07 | 1.742 | 0.029 | 1.82 | 7.3 |
| 6.3 | 2.98 | 2.87 | 3.29 | -0.02 | -0.06 | 0.09 | 0.09 | 0.11 | 0.05 | 0.05 | -0.02 | -0.06 | 1.746 | 0.024 | 1.51 | 7.4 |
| 6.4 | 3.00 | 2.95 | 3.36 | -0.04 | -0.06 | 0.09 | 0.08 | 0.06 | 0.04 | 0.05 | -0.02 | -0.03 | 1.762 | 0.017 | 1.09 | 7.6 |
| 6.5 | 3.06 | 3.01 | 3.43 | -0.06 | -0.05 | 0.10 | 0.07 | 0.06 | 0.06 | 0.04 | -0.03 | -0.04 | 1.780 | 0.018 | 1.19 | 7.9 |
| 6.6 | 3.12 | 3.09 | 3.51 | -0.05 | -0.04 | 0.12 | 0.08 | 0.06 | 0.08 | 0.02 | -0.01 | -0.02 | 1.799 | 0.020 | 1.35 | 8.1 |
| 6.7 | 3.17 | 3.17 | 3.57 | -0.05 | -0.04 | 0.12 | 0.10 | 0.09 | 0.12 | 0.01 | -0.02 | -0.02 | 1.818 | 0.028 | 1.88 | 8.4 |
| 6.8 | 3.22 | 3.24 | 3.64 | -0.03 | -0.03 | 0.13 | 0.13 | 0.14 | 0.14 | 0.01 | -0.01 | -0.03 | 1.835 | 0.037 | 2.52 | 8.7 |
| 6.9 | 3.27 | 3.27 | 3.74 | -0.03 | -0.03 | 0.17 | 0.12 | 0.18 | 0.15 | 0.03 | -0.01 | -0.03 | 1.852 | 0.041 | 2.86 | 8.9 |
| 7.0 | 3.35 | 3.33 | 3.88 | -0.04 | -0.01 | 0.21 | 0.15 | 0.21 | 0.23 | 0.04 | 0.00 | 0.02 | 1.876 | 0.053 | 3.76 | 9.3 |
| 7.1 | 3.42 | 3.40 | 3.94 | -0.05 | 0.02 | 0.22 | 0.18 | 0.23 | 0.33 | 0.03 | 0.03 | 0.06 | 1.895 | 0.065 | 4.67 | 9.6 |
| 7.2 | 3.51 | 3.51 | 4.05 | -0.01 | 0.02 | 0.26 | 0.23 | 0.30 | 0.40 | 0.05 | 0.09 | 0.10 | 1.923 | 0.081 | 5.93 | 10.0 |
| 7.3 | 3.58 | 3.61 | 4.15 | -0.02 | -0.01 | 0.28 | 0.29 | 0.44 | 0.59 | 0.11 | 0.17 | 0.22 | 1.947 | 0.113 | 8.36 | 10.5 |
| 7.4 | 3.65 | 3.55 | 4.09 | -0.10 | -0.10 | 0.18 | 0.37 | 0.67 | 0.81 | 0.18 | 0.21 | 0.37 | 1.947 | 0.159 | 11.90 | 10.6 |
| 7.5 | 3.70 | 3.38 | 3.93 | -0.21 | -0.17 | -0.02 | 0.41 | 0.65 | 0.85 | 0.15 | 0.22 | 0.41 | 1.923 | 0.166 | 12.60 | 10.4 |
| 7.6 | 3.83 | 3.41 | 3.91 | -0.27 | -0.28 | -0.16 | 0.47 | 0.55 | 0.75 | 0.05 | 0.18 | 0.26 | 1.934 | 0.152 | 11.71 | 10.4 |
| 7.7 | 3.96 | 3.53 | 4.05 | -0.23 | -0.29 | -0.11 | 0.61 | 0.52 | 0.72 | -0.03 | 0.10 | 0.14 | 1.968 | 0.156 | 12.20 | 10.9 |
| 7.8 | 4.06 | 3.69 | 4.19 | -0.24 | -0.33 | -0.06 | 0.81 | 0.59 | 0.79 | -0.01 | 0.09 | 0.16 | 2.003 | 0.183 | 14.45 | 11.5 |
| 7.9 | 4.08 | 3.75 | 4.24 | -0.25 | -0.37 | -0.12 | 1.09 | 0.76 | 0.95 | -0.12 | 0.01 | 0.20 | 2.019 | 0.232 | 18.56 | 11.9 |
| 8.0 | 3.92 | 3.76 | 4.18 | -0.16 | -0.34 | -0.19 | 1.34 | 0.83 | 1.00 | -0.12 | -0.06 | 0.16 | 2.005 | 0.263 | 21.36 | 11.9 |
| 8.1 | 3.66 | 3.84 | 4.21 | -0.15 | -0.27 | -0.25 | 1.38 | 0.95 | 0.89 | -0.09 | -0.04 | 0.10 | 1.994 | 0.269 | 22.11 | 11.8 |
| 8.2 | 3.61 | 3.84 | 4.47 | -0.17 | -0.36 | -0.26 | 1.24 | 1.09 | 0.78 | -0.05 | 0.04 | -0.01 | 2.010 | 0.258 | 21.41 | 11.9 |
| 8.3 | 3.74 | 3.87 | 4.85 | -0.28 | -0.48 | -0.22 | 1.19 | 1.20 | 0.86 | -0.10 | -0.04 | -0.11 | 2.055 | 0.264 | 22.17 | 12.5 |
| 8.4 | 3.91 | 3.82 | 5.21 | -0.27 | -0.51 | -0.14 | 1.31 | 1.37 | 1.13 | -0.21 | -0.16 | -0.17 | 2.098 | 0.302 | 25.75 | 13.3 |
| 8.5 | 3.96 | 3.77 | 5.50 | -0.23 | -0.53 | -0.06 | 1.47 | 1.34 | 1.43 | -0.28 | -0.21 | -0.17 | 2.126 | 0.333 | 28.69 | 13.8 |
| 8.6 | 4.13 | 3.98 | 5.95 | -0.19 | -0.68 | 0.02 | 1.67 | 1.37 | 1.89 | -0.34 | -0.33 | -0.16 | 2.197 | 0.374 | 32.63 | 15.0 |
| 8.7 | 4.13 | 4.19 | 6.25 | -0.08 | -0.68 | 0.04 | 2.15 | 1.74 | 2.86 | -0.43 | -0.71 | -0.07 | 2.260 | 0.498 | 43.94 | 16.6 |
| 8.8 | 3.80 | 4.06 | 5.83 | 0.06 | -0.31 | 0.01 | 2.53 | 2.25 | 3.94 | -0.40 | -0.97 | -0.04 | 2.233 | 0.651 | 58.04 | 17.6 |
| 8.9 | 3.41 | 3.68 | 5.15 | 0.11 | 0.01 | -0.07 | 2.63 | 2.53 | 4.53 | -0.31 | -0.85 | 0.00 | 2.155 | 0.750 | 67.65 | 17.7 |
| 9.0 | 3.13 | 3.27 | 4.44 | 0.10 | 0.07 | -0.16 | 2.64 | 2.62 | 4.97 | -0.30 | -0.74 | -0.16 | 2.072 | 0.823 | 75.10 | 17.7 |
| 9.1 | 2.82 | 2.96 | 3.69 | 0.16 | 0.20 | -0.03 | 2.57 | 2.44 | 5.27 | -0.30 | -0.80 | -0.30 | 1.976 | 0.867 | 79.98 | 17.4 |
| 9.2 | 2.65 | 2.93 | 2.62 | 0.23 | 0.43 | 0.12 | 2.34 | 2.31 | 5.38 | -0.26 | -0.67 | -0.31 | 1.878 | 0.890 | 82.97 | 17.2 |
| 9.3 | 2.70 | 2.88 | 1.71 | 0.26 | 0.49 | 0.23 | 2.20 | 2.35 | 4.67 | -0.19 | -0.44 | -0.24 | 1.782 | 0.863 | 81.33 | 16.7 |
| 9.4 | 2.73 | 2.72 | 1.54 | 0.30 | 0.41 | 0.28 | 2.25 | 2.38 | 4.08 | -0.15 | -0.29 | -0.19 | 1.740 | 0.834 | 79.48 | 16.0 |
| 9.5 | 2.61 | 2.55 | 1.30 | 0.35 | 0.36 | 0.36 | 2.29 | 2.25 | 3.62 | -0.04 | -0.28 | -0.09 | 1.677 | 0.811 | 78.06 | 15.2 |
| 9.6 | 2.57 | 2.57 | 1.39 | 0.30 | 0.33 | 0.34 | 2.20 | 2.11 | 3.13 | 0.08 | -0.24 | 0.06 | 1.655 | 0.750 | 72.95 | 13.8 |
| 9.7 | 2.60 | 2.63 | 1.49 | 0.22 | 0.34 | 0.23 | 2.26 | 2.12 | 2.99 | 0.14 | -0.27 | 0.12 | 1.668 | 0.736 | 72.40 | 13.6 |
| 9.8 | 2.43 | 2.59 | 1.41 | 0.13 | 0.41 | 0.15 | 2.37 | 2.16 | 2.77 | 0.17 | -0.22 | 0.06 | 1.641 | 0.741 | 73.56 | 13.5 |
| 9.9 | 2.27 | 2.56 | 1.54 | 0.05 | 0.42 | 0.20 | 2.23 | 2.17 | 2.45 | 0.15 | -0.15 | 0.04 | 1.620 | 0.705 | 70.71 | 12.5 |
| 10.0 | 2.27 | 2.54 | 1.76 | 0.00 | 0.41 | 0.18 | 2.15 | 2.18 | 2.37 | 0.14 | -0.07 | 0.09 | 1.631 | 0.685 | 69.44 | 12.1 |
| 10.1 | 2.27 | 2.49 | 1.86 | -0.08 | 0.35 | 0.13 | 2.11 | 2.23 | 2.34 | 0.08 | -0.05 | 0.05 | 1.634 | 0.681 | 69.70 | 11.9 |
| 10.2 | 2.27 | 2.43 | 1.99 | -0.06 | 0.33 | 0.16 | 2.12 | 2.23 | 2.30 | -0.04 | -0.05 | -0.01 | 1.639 | 0.677 | 69.98 | 11.9 |
| 10.3 | 2.19 | 2.37 | 2.13 | 0.01 | 0.33 | 0.24 | 2.11 | 2.22 | 2.39 | -0.04 | -0.07 | -0.02 | 1.642 | 0.682 | 71.22 | 11.9 |
| 10.4 | 2.20 | 2.38 | 2.10 | 0.01 | 0.39 | 0.27 | 2.02 | 2.18 | 2.50 | -0.04 | -0.07 | 0.03 | 1.640 | 0.681 | 71.82 | 11.9 |
| 10.5 | 2.25 | 2.38 | 2.09 | 0.03 | 0.44 | 0.28 | 2.03 | 2.25 | 2.49 | -0.06 | -0.01 | 0.03 | 1.646 | 0.685 | 72.94 | 12.1 |
| 10.6 | 2.25 | 2.32 | 2.13 | 0.07 | 0.43 | 0.36 | 2.09 | 2.24 | 2.49 | -0.07 | 0.07 | 0.06 | 1.646 | 0.691 | 74.25 | 12.1 |
| 10.7 | 2.20 | 2.36 | 2.19 | 0.09 | 0.40 | 0.36 | 2.11 | 2.26 | 2.49 | -0.07 | 0.10 | 0.10 | 1.651 | 0.692 | 75.05 | 12.2 |
| 10.8 | 2.15 | 2.33 | 2.36 | 0.15 | 0.40 | 0.46 | 2.11 | 2.34 | 2.43 | -0.08 | 0.06 | 0.02 | 1.660 | 0.691 | 75.69 | 12.3 |
| 10.9 | 2.13 | 2.31 | 2.82 | 0.26 | 0.59 | 0.79 | 2.03 | 2.36 | 2.49 | -0.05 | 0.02 | 0.04 | 1.696 | 0.675 | 74.62 | 12.7 |
| 11.0 | 2.33 | 2.50 | 3.72 | 0.44 | 0.97 | 1.32 | 2.03 | 2.48 | 3.28 | 0.12 | 0.33 | 0.54 | 1.832 | 0.709 | 79.02 | 14.2 |
| 11.1 | 2.35 | 2.35 | 3.20 | 0.35 | 0.76 | 1.06 | 2.38 | 3.09 | 5.63 | 0.58 | 1.19 | 1.84 | 1.895 | 0.977 | 109.92 | 17.1 |
| 11.2 | 2.00 | 1.57 | 0.34 | -0.20 | -0.22 | -0.47 | 2.50 | 3.21 | 6.28 | 0.71 | 1.39 | 2.28 | 1.659 | 1.204 | 136.70 | 19.7 |
| 11.3 | 1.82 | 1.10 | -1.53 | -0.56 | -0.83 | -1.61 | 2.30 | 2.69 | 4.19 | 0.31 | 0.73 | 1.21 | 1.333 | 1.147 | 131.37 | 22.2 |
| 11.4 | 1.89 | 1.25 | -0.86 | -0.41 | -0.64 | -1.31 | 2.21 | 2.18 | 2.36 | -0.04 | 0.12 | 0.07 | 1.251 | 0.899 | 103.88 | 21.6 |
| 11.5 | 1.88 | 1.48 | -0.09 | -0.25 | -0.39 | -0.74 | 2.25 | 2.14 | 2.04 | -0.06 | 0.02 | -0.17 | 1.322 | 0.811 | 94.50 | 16.6 |
| 11.6 | 1.84 | 1.51 | 0.29 | -0.21 | -0.29 | -0.46 | 2.26 | 2.15 | 1.98 | -0.06 | -0.02 | -0.11 | 1.354 | 0.787 | 92.54 | 14.1 |
| 12.0 | 1.82 | 1.48 | 0.63 | -0.23 | -0.07 | -0.25 | 2.30 | 2.29 | 1.88 | -0.19 | 0.00 | -0.10 | 1.385 | 0.779 | 94.73 | 12.8 |
| 12.5 | 1.19 | 0.94 | 0.57 | 0.05 | -0.01 | -0.10 | 2.51 | 2.20 | 1.83 | -0.20 | 0.01 | -0.11 | 1.277 | 0.855 | 108.30 | 13.8 |
| 13.0 | 0.86 | 0.71 | 0.53 | 0.13 | -0.09 | -0.12 | 2.16 | 1.86 | 1.56 | -0.16 | 0.04 | 0.03 | 1.159 | 0.801 | 105.55 | 12.7 |
| 13.5 | 0.66 | 0.72 | 0.62 | 0.14 | -0.07 | -0.09 | 1.63 | 1.48 | 1.22 | -0.03 | -0.05 | -0.07 | 1.062 | 0.680 | 92.98 | 10.0 |
| 14.0 | 0.87 | 0.90 | 0.80 | 0.11 | -0.04 | -0.05 | 1.29 | 1.15 | 0.94 | 0.00 | -0.04 | -0.04 | 1.065 | 0.528 | 74.98 | 6.3 |
| 14.5 | 0.96 | 0.99 | 1.04 | 0.07 | -0.03 | -0.03 | 1.16 | 1.07 | 0.81 | -0.02 | 0.02 | -0.03 | 1.099 | 0.461 | 67.72 | 4.9 |
| 15.0 | 1.07 | 1.17 | 1.34 | 0.11 | -0.04 | -0.03 | 1.13 | 0.95 | 0.81 | 0.00 | 0.02 | -0.04 | 1.168 | 0.413 | 62.74 | 4.2 |
| 15.5 | 1.23 | 1.35 | 1.55 | 0.07 | -0.09 | -0.02 | 1.01 | 0.88 | 0.92 | 0.04 | 0.03 | -0.02 | 1.233 | 0.380 | 59.66 | 4.0 |
| 16.0 | 1.51 | 1.70 | 1.79 | 0.02 | -0.09 | -0.02 | 1.05 | 0.98 | 1.07 | 0.03 | -0.05 | -0.03 | 1.346 | 0.384 | 62.32 | 4.8 |
| 16.5 | 2.03 | 2.11 | 2.02 | 0.13 | -0.05 | -0.06 | 1.35 | 1.39 | 1.43 | -0.01 | -0.10 | 0.00 | 1.506 | 0.462 | 77.26 | 7.2 |
| 17.0 | 1.04 | 1.11 | 1.55 | 0.15 | -0.08 | 0.03 | 2.25 | 2.31 | 2.30 | -0.01 | -0.08 | -0.12 | 1.384 | 0.827 | 142.43 | 13.2 |
| 17.5 | 0.74 | 0.87 | 1.15 | -0.03 | -0.05 | 0.01 | 1.72 | 1.85 | 2.11 | 0.21 | -0.21 | -0.09 | 1.229 | 0.769 | 136.47 | 11.6 |
| 18.0 | 0.74 | 0.77 | 0.59 | -0.02 | 0.07 | 0.05 | 1.51 | 1.54 | 1.85 | -0.01 | -0.11 | 0.00 | 1.111 | 0.734 | 133.91 | 11.0 |
| 18.5 | 0.76 | 0.88 | 0.70 | 0.00 | 0.05 | 0.04 | 1.51 | 1.55 | 1.57 | 0.08 | -0.01 | -0.01 | 1.120 | 0.689 | 129.27 | 9.9 |
| 19.0 | 0.73 | 0.74 | 0.73 | -0.07 | 0.01 | 0.01 | 1.40 | 1.53 | 1.48 | 0.15 | -0.02 | -0.01 | 1.091 | 0.673 | 129.65 | 9.6 |
| 19.5 | 0.71 | 0.74 | 0.81 | -0.24 | 0.00 | 0.01 | 1.33 | 1.42 | 1.49 | 0.02 | -0.07 | 0.02 | 1.084 | 0.650 | 128.52 | 9.3 |
| 20.0 | 0.83 | 0.69 | 0.80 | -0.20 | 0.00 | 0.03 | 1.47 | 1.50 | 1.59 | -0.12 | -0.05 | 0.00 | 1.113 | 0.682 | 138.30 | 9.9 |
| 20.5 | 0.51 | 0.55 | 0.59 | -0.02 | 0.01 | -0.03 | 1.64 | 1.55 | 1.73 | -0.25 | -0.03 | 0.05 | 1.067 | 0.768 | 159.63 | 12.2 |
| 21.0 | 0.31 | 0.29 | 0.31 | 0.12 | 0.03 | -0.04 | 1.46 | 1.43 | 1.74 | -0.15 | -0.10 | 0.00 | 0.969 | 0.796 | 169.49 | 14.0 |
| 21.5 | 0.19 | 0.22 | 0.01 | 0.12 | 0.10 | -0.01 | 1.29 | 1.28 | 1.64 | -0.03 | -0.12 | 0.00 | 0.882 | 0.797 | 173.66 | 15.5 |
| 22.0 | 0.08 | 0.15 | -0.16 | 0.06 | 0.12 | -0.01 | 1.24 | 1.25 | 1.35 | -0.02 | -0.03 | -0.01 | 0.807 | 0.792 | 176.65 | 17.2 |
| 22.5 | -0.03 | 0.01 | -0.22 | 0.06 | 0.10 | -0.01 | 0.90 | 0.98 | 1.04 | 0.03 | 0.03 | 0.00 | 0.670 | 0.727 | 165.89 | 19.3 |
| 23.0 | 0.15 | 0.19 | -0.08 | 0.08 | 0.08 | -0.02 | 0.72 | 0.82 | 0.88 | 0.01 | 0.04 | 0.00 | 0.671 | 0.602 | 140.32 | 15.1 |
| 23.5 | 0.21 | 0.18 | 0.04 | 0.02 | 0.06 | -0.02 | 0.69 | 0.74 | 0.68 | 0.06 | 0.02 | 0.00 | 0.656 | 0.536 | 127.69 | 13.7 |
| 24.0 | 0.24 | 0.20 | 0.13 | -0.03 | 0.03 | -0.01 | 0.64 | 0.66 | 0.69 | 0.02 | 0.04 | -0.03 | 0.664 | 0.501 | 121.93 | 12.1 |
| 24.5 | 0.30 | 0.25 | 0.14 | -0.01 | 0.01 | 0.01 | 0.62 | 0.61 | 0.63 | 0.01 | 0.02 | -0.01 | 0.667 | 0.466 | 115.72 | 11.0 |
| 25.0 | 0.31 | 0.26 | 0.16 | -0.01 | 0.03 | -0.01 | 0.58 | 0.59 | 0.63 | -0.01 | 0.02 | -0.01 | 0.667 | 0.452 | 114.41 | 10.6 |

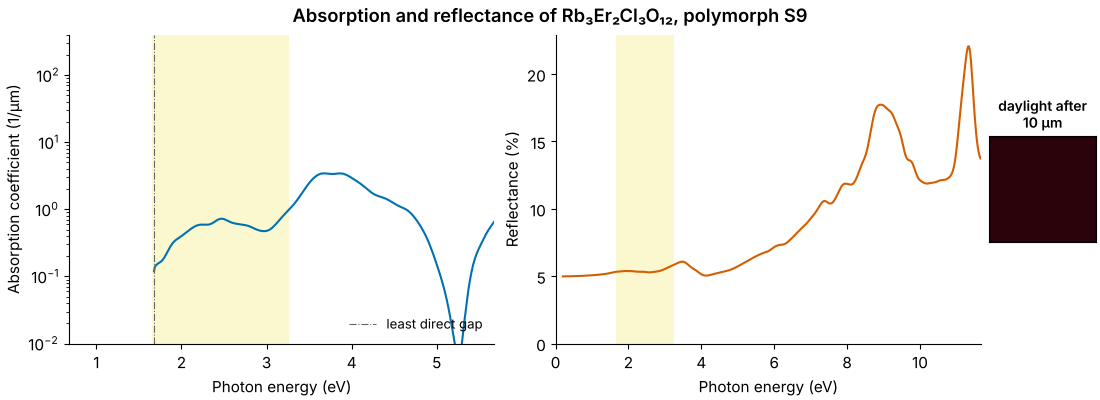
The absorption coefficient of the mean permittivity (left), and the reflectance face on as a mean over polarisations, smoothed by 0.05 eV (middle), moved up by 1.42 eV to HSE06's gap. Yellow marks the visible range. The square is the colour of daylight after 10 µm of the crystal, with no loss to reflection.

Daylight that has passed 10 µm of the crystal has the CIELAB coordinates L* 5, a* 20, b* 4, which is dark purple-red. With no shift it has L* 0, a* 0, b* 0, which is black. Daylight and the eye are the CIE's standards, D65 and the observer of 1931.

These are the most prominent peaks of the mean ε₂ between bands below 12 eV, after smoothing by 0.1 eV. The shares are those of the transitions within 0.25 eV of each, by the shells on which they start and end.

| Energy (eV) | ε₂ | Largest shares |
| --- | --- | --- |
| 3.72 | 0.28 | Cl p → O p 52% and O p → O p 29% |
| 9.08 | 3.37 | O p → O p 49% and O p → Er d 12% |
| 11.18 | 3.54 | O p → O p 26%, O p → Er d 13% and Cl p → Er d 9% |

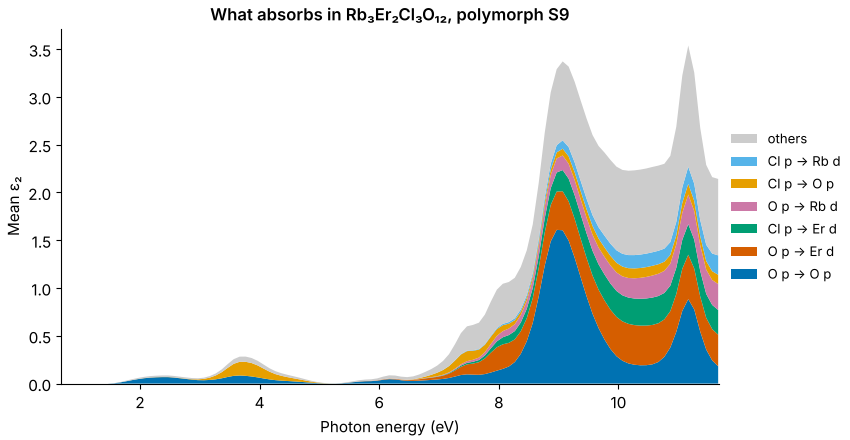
The mean ε₂, moved up by 1.42 eV to HSE06's gap, smoothed by 0.1 eV and split by the shells on which its transitions start and end. The shares are those at the coarser mesh's points, by the states' weights in the atoms' spheres.

#### Energy loss and films

A fast electron loses energy in proportion to −Im(1/ε), which peaks at a plasmon, where ε₁ passes through zero. A peak at which ε₁ stays far from zero comes from transitions between bands, and the main plasmon can lie above the range shown. Local fields, which are left out, move such peaks, and transitions above 30 eV count here only by their static part. The curve is highest near the end of its range, and isn't reliable there, since local fields can damp such a rise strongly and the calculated bands are running out.

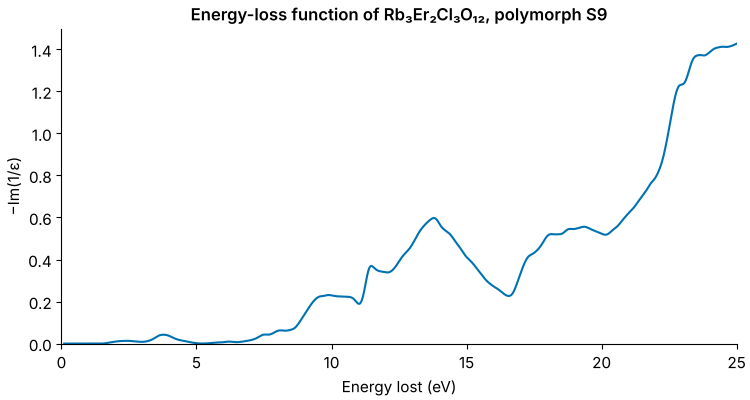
The loss function of the mean permittivity, as fast electrons would see it at small angles, moved up by 1.42 eV to HSE06's gap, smoothed by 0.1 eV.

| Peak (eV) | −Im(1/ε) | ε₁ there | ε₂ there |
| --- | --- | --- | --- |
| 13.80 | 0.60 | 0.71 | 1.24 |

A free-standing film of thickness d passes the share |(1 − r²) e^(iδ) / (1 − r² e^(2iδ))|² of the light, with r = (√ε − 1)/(√ε + 1) and δ = 2π √ε d/λ. The table gives it in %, for the mean permittivity.

| Wavelength (nm) | 50 nm | 200 nm | 1000 nm |
| --- | --- | --- | --- |
| 193 | 92.0 | 64.3 | 28.1 |
| 248 | 82.8 | 79.9 | 81.2 |
| 355 | 70.6 | 57.9 | 8.0 |
| 405 | 79.3 | 74.2 | 56.4 |
| 486 | 82.1 | 75.3 | 43.9 |
| 589 | 85.3 | 87.7 | 50.8 |
| 656 | 87.9 | 93.4 | 70.4 |
| 1064 | 95.6 | 82.8 | 99.9 |
| 1550 | 97.8 | 83.0 | 99.7 |
| 2500 | 99.1 | 89.9 | 89.4 |

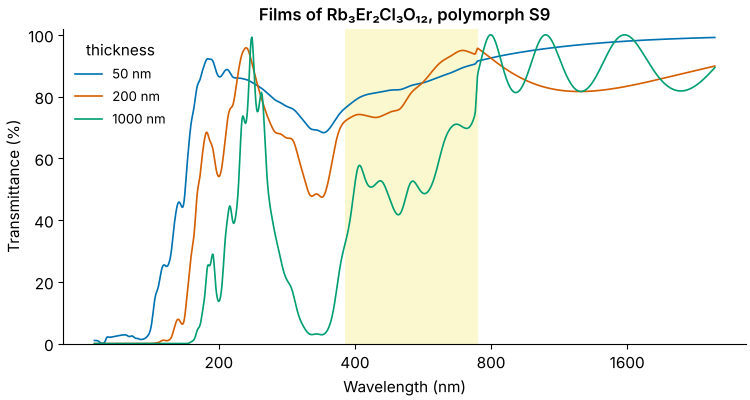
The transmittance of free-standing films of fine grains, with their interference fringes, moved up by 1.42 eV to HSE06's gap. Yellow marks the visible range.

#### Refractive index

Under the gap the principal indices are the roots of the tensor's eigenvalues, and the birefringence is the greatest less the least. The lattice's part, which lowers the index in the infrared, is left out.

| Wavelength (nm) | Least | Middle | Greatest | Mean | Birefringence |
| --- | --- | --- | --- | --- | --- |
| 1064 | 1.542 | 1.554 | 1.654 | 1.583 | 0.113 |
| 1550 | 1.538 | 1.550 | 1.646 | 1.578 | 0.107 |
| 2500 | 1.537 | 1.548 | 1.642 | 1.576 | 0.105 |
| 5000 | 1.536 | 1.547 | 1.640 | 1.575 | 0.104 |

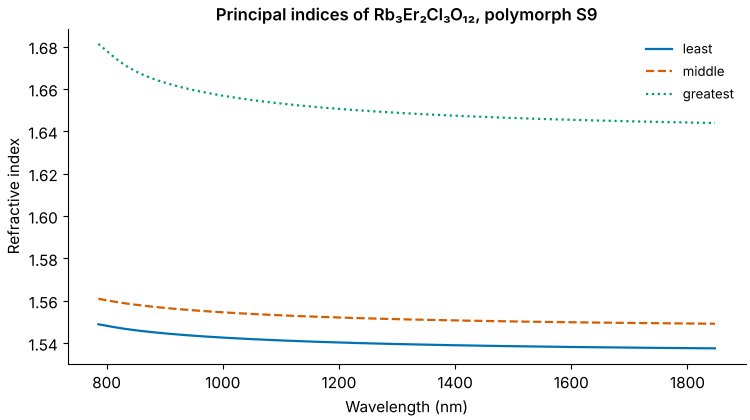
The three principal refractive indices where the crystal doesn't absorb by direct transitions, moved up by 1.42 eV to HSE06's gap. The lattice's part is left out.

Up to 1.26 eV the mean permittivity fits Sellmeier's form n² = 2.3241 + 0.1562 λ²/(λ² − 0.17646), with λ in µm, and misses by 4.1e-05 as a root mean square. From it come the group index, n − λ dn/dλ, and the dispersion of the group velocity, λ³/(2πc²) d²n/dλ². The lattice's part, which turns the dispersion negative in the infrared, is left out.

| Wavelength (nm) | Index | Group index | Dispersion (fs²/mm) |
| --- | --- | --- | --- |
| 1064 | 1.584 | 1.606 | 151 |
| 1550 | 1.579 | 1.587 | 77 |
| 2500 | 1.576 | 1.579 | 41 |

#### As a solar absorber

A film of thickness d with a mirror behind it absorbs the share 1 − exp(−2αd) of each energy in the standard spectrum AM1.5G (ASTM G173, 1000 W/m²), which gives its short-circuit current J. Its dark current is taken as the emission of a perfect absorber with its gap of 1.6753 eV, without spin–orbit coupling, at 300 K: J₀ = 2πq (kT)³ (x² + 2x + 2) exp(−x)/(h³c²) = 8.51e-23 mA/cm², with q the electron's charge and x the gap over kT. So a weak edge lowers the current, and isn't allowed to raise the open-circuit voltage, V = kT ln(J/J₀ + 1)/q. The efficiency is the greatest power on the diode's curve, J × V × the fill factor, over the sunlight's. All the sunlight above the gap would give 23.2 mA/cm² and 29.4%, which is Shockley and Queisser's limit. Defects, reflection and transport are left out.

| Thickness (nm) | J (mA/cm²) | Share of the light above the gap (%) | V (V) | Fill factor | Efficiency (%) |
| --- | --- | --- | --- | --- | --- |
| 50 | 1.16 | 5 | 1.318 | 0.905 | 1.4 |
| 100 | 2.23 | 10 | 1.334 | 0.906 | 2.7 |
| 200 | 4.14 | 18 | 1.350 | 0.907 | 5.1 |
| 500 | 8.59 | 37 | 1.369 | 0.908 | 10.7 |
| 1000 | 13.42 | 58 | 1.381 | 0.908 | 16.8 |
| 2000 | 18.30 | 79 | 1.389 | 0.909 | 23.1 |
| 5000 | 22.06 | 95 | 1.394 | 0.909 | 27.9 |

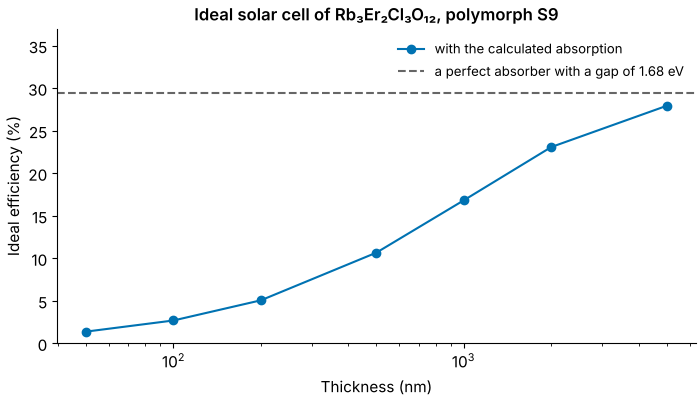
An ideal solar cell's efficiency against the film's thickness, with two passes of the light and a perfect absorber's dark current.

#### Error bars

Each value was found again from the coarser mesh's spectrum, and with the gap raised by its own error bar. Its error bar is the root of the sum of the two changes' squares. That covers the sampling of the Brillouin zone alone, and not along a₃, where both meshes have the same count. The last column has each value with r²SCAN+rVV10's own gap, and so shows how much it hangs on the functional. Neither covers excitons, local fields or the lattice's motion.

|  | Finer mesh | Coarser mesh | Gap raised by its error bar | ± | With no shift |
| --- | --- | --- | --- | --- | --- |
| Mean electronic permittivity after the shift | 2.480 | 2.481 | 2.475 | 0.005 | 2.738 |
| Least principal permittivity | 2.358 | 2.359 | 2.354 | 0.004 | 2.557 |
| Greatest principal permittivity | 2.689 | 2.689 | 2.682 | 0.006 | 3.058 |
| Mean index at 1064 nm | 1.5832 | 1.5835 | 1.5814 | 0.0018 | – |
| Birefringence at 1064 nm without local fields | 0.1126 | 0.1124 | 0.1116 | 0.0010 | – |
| Energy at which absorption first reaches 1 per µm (eV) | 3.267 | 3.258 | 3.299 | 0.033 | 2.000 |
| Absorption 0.5 eV above the least direct gap (1/µm) | 0.57 | 0.52 | 0.58 | 0.05 | 0.19 |
| Absorption 1 eV above the least direct gap (1/µm) | 0.60 | 0.59 | 0.61 | 0.01 | 0.27 |
| Ideal solar efficiency of a 500 nm film (%) | 10.67 | 10.61 | 10.51 | 0.17 | – |
| Ideal solar efficiency of a 2 µm film (%) | 23.08 | 22.90 | 22.67 | 0.45 | – |
| Solar limit of a perfect absorber with the same gap (%) | 29.42 | 29.42 | 28.81 | 0.62 | – |
| Reflectance at 589 nm (%) | 5.38 | 5.35 | 5.37 | 0.03 | 6.60 |

The error bar of HSE06's gaps is the 0.0360 eV between its two meshes, and covers the mesh alone.

#### Limits

The run with spin–orbit coupling gave no result, because the electrons didn't settle.

The shift rests on HSE06. Another hybrid can give another gap, which the error bars don't cover.

Local fields differ between the axes, so they can change the birefringence by far more than its error bar here. A self-consistent response to a field includes them, and this spectrum doesn't.

Gaussians at a few k-points give the absorption just above the edge as separate bumps, and what they spill under the least direct gap is cut from ε₂ but kept in ε₁. So the onset and any thin film's efficiency are rough.

Transitions within an open shell (d–d or f–f), which are weak but can set a crystal's colour, aren't described by independent electrons. Nor are the multiplets and the pull of a hole left in such a shell, so an edge that starts on one is rough.

HSE06's gap may not have fully settled, since a run with more cycles gives a slightly different one. The error bars don't cover that.

Further known sources of error: the limited number of empty bands; the electrons' incomplete convergence.

## Field gradients and hyperfine fields at the nuclei of Rb3Er2Cl3O12, polymorph S9

A nucleus with a spin above 1/2 isn't spherical, so its energy depends on its direction in the gradient of the electric field at its site. That gradient is a traceless tensor, zero at a cubic site, and comes mostly from the atom's own p and d electrons close to the nucleus. It is therefore a sensitive mark of how a site is bonded. Its principal values are ordered so that |Vxx| ≤ |Vyy| ≤ |Vzz|, and it is described by Vzz and the asymmetry η = |Vxx − Vyy|/|Vzz|. The sign of Vzz means little where η is near 1.

VASP finds the tensor from the all-electron density that the PAW method rebuilds inside each atom. The structures are held as they were relaxed in r²SCAN+rVV10, and the dispersion term, which hardly touches the density, is left out here. Each run is made in r²SCAN and again in LAK, a meta-GGA of another design, and the difference is the error bar. Each functional has its own zero of total energy, so the two energies can't be compared. The bar shows how far a value hangs on the functional, and leaves out the error of the structure, vibrations and spin–orbit coupling. Like atoms' values are averaged. A gradient under 0.005×10²¹ V/m² is within the numerical noise, and gets no η or coupling.

The coupling C_Q = eQVzz/h sets the levels of H = h C_Q [3Iz² − I(I + 1) + η(Ix² − Iy²)]/(4I(2I − 1)), whose transitions in no magnetic field are the lines of quadrupole resonance. Nuclear constants, which are inputs: ¹⁷O, spin 5/2, Q = -25.6 mb; ³⁵Cl, spin 3/2, Q = -81.7 mb; ⁸⁷Rb, spin 3/2, Q = 133.5 mb.

In a magnet, the spin density at and around a nucleus gives it a field. The contact part has a share from the valence electrons and one from the core, which their exchange polarises. VASP estimates the core's share afterwards, and in PBE whatever the valence's functional. The field at an ion with a large moment also hangs strongly on how exchange is treated, so it is far less sure than the change between two meta-GGAs says. The core here is only what the PAW file freezes, so a semicore s shell that the file treats as valence counts in the valence share. The two shares have opposite signs at an ion with a large moment. The dipolar part, from the spin density round the nucleus, is a traceless tensor, of which the principal value of largest size is given. The orbital part is left out.

Polymorph S9 has the space group P1 and 40 atoms in its cell. The 4f shell of Er is frozen in the core, without spin.

Spins in S9 are parallel (ferromagnetic), as relaxed, which need not be the lowest order; in O2 are parallel (ferromagnetic), as relaxed, which need not be the lowest order. No phase here has a Hubbard U.

They made up the lowest mixture of competing phases at 0 K in the learned potential of the structure search. DFT may favour another mixture, so a sample that split could hold other phases, with other spectra.

Values at Er are in VASP's tables but aren't used, since they hang on shells that this calculation treats poorly.

### Rb3Er2Cl3O12, polymorph S9

Within 0.02 Å its space group is P1, and its cell of 40 atoms has these vectors in Å, which fix x, y and z: a₁ = (6.3308, -0.0030, -0.0004); a₂ = (-1.0508, 6.5159, 0.0003); a₃ = (-1.9395, -1.1631, 19.5366). Each atom's number in VASP's tables for this cell (a supercell has its own), its site and its fractional coordinates are:

```
  1 O1    0.72101 0.75799 0.07118
  2 O2    0.82412 0.87086 0.13759
  3 O3    0.43579 0.22459 0.16780
  4 O4    0.59135 0.07650 0.59168
  5 O5    0.11832 0.32225 0.58233
  6 O6    0.18272 0.97599 0.05428
  7 O7    0.90938 0.94735 0.41794
  8 O8    0.38917 0.32228 0.41185
  9 O9    0.54872 0.15994 0.64331
 10 O10   0.83963 0.00075 0.46973
 11 O11   0.35236 0.26085 0.46726
 12 O12   0.05849 0.29566 0.63828
 13 O13   0.79305 0.32856 0.08446
 14 O14   0.89500 0.44161 0.15092
 15 O15   0.35280 0.77139 0.15350
 16 O16   0.58060 0.58785 0.58227
 17 O17   0.08136 0.83855 0.59245
 18 O18   0.26308 0.42971 0.06921
 19 O19   0.85160 0.50983 0.46558
 20 O20   0.37014 0.82888 0.41184
 21 O21   0.64310 0.64350 0.64124
 22 O22   0.93115 0.44062 0.41817
 23 O23   0.34264 0.76514 0.46751
 24 O24   0.17362 0.77107 0.64099
 25 Cl1   0.91588 0.99287 0.76690
 26 Cl2   0.61924 0.59883 0.28903
 27 Cl3   0.00002 0.60814 0.93260
 28 Cl4   0.40790 0.46647 0.78738
 29 Cl5   0.55453 0.05523 0.95192
 30 Cl6   0.06360 0.13990 0.26895
 31 Rb1   0.56952 0.09072 0.28783
 32 Rb2   0.05107 0.11797 0.93374
 33 Rb3   0.42195 0.96820 0.78740
 34 Rb4   0.50242 0.54212 0.95201
 35 Rb5   0.11478 0.65238 0.27029
 36 Rb6   0.90555 0.49395 0.76909
 37 Er1   0.10111 0.18373 0.12918
 38 Er2   0.51610 0.01603 0.09310
 39 Er3   0.06681 0.66385 0.07692
 40 Er4   0.54995 0.53748 0.14544
```

| Site | Atoms in the cell | Neighbours (within 1.2 times either atom's nearest, as they are or scaled by covalent radii, with no atom but hydrogen between; a cation among anions lists only those) |
| --- | --- | --- |
| O1 | 1 | 1 O at 1.51 Å; 3 Er at 2.33–2.36 Å; 1 Rb at 2.81 Å; 1 Cl at 3.32 Å |
| O2 | 1 | 1 O at 1.51 Å; 4 Er at 2.41–2.60 Å; 1 Cl at 3.18 Å |
| O3 | 1 | 3 Er at 2.12–2.15 Å; 1 Rb at 2.66 Å; 2 Cl at 3.23–3.34 Å |
| O4 | 1 | 1 O at 1.21 Å |
| O5 | 1 | 1 O at 1.21 Å |
| O6 | 1 | 3 Er at 2.13–2.15 Å; 1 Rb at 2.69 Å; 2 Cl at 3.24–3.32 Å |
| O7 | 1 | 1 O at 1.21 Å |
| O8 | 1 | 1 O at 1.21 Å |
| O9 | 1 | 1 O at 1.21 Å; 2 Rb at 3.27–3.60 Å; 2 Cl at 3.53–3.67 Å |
| O10 | 1 | 1 O at 1.21 Å |
| O11 | 1 | 1 O at 1.21 Å |
| O12 | 1 | 1 O at 1.21 Å; 1 Rb at 3.14 Å; 2 Cl at 3.39–3.52 Å |
| O13 | 1 | 1 O at 1.51 Å; 4 Er at 2.41–2.60 Å; 1 Cl at 3.21 Å |
| O14 | 1 | 1 O at 1.51 Å; 3 Er at 2.33–2.36 Å; 1 Rb at 2.80 Å; 1 Cl at 3.33 Å |
| O15 | 1 | 3 Er at 2.14–2.24 Å; 1 Rb at 2.94 Å; 1 Cl at 3.35 Å |
| O16 | 1 | 1 O at 1.21 Å |
| O17 | 1 | 1 O at 1.21 Å |
| O18 | 1 | 3 Er at 2.14–2.24 Å; 1 Rb at 2.94 Å; 1 Cl at 3.38 Å |
| O19 | 1 | 1 O at 1.21 Å |
| O20 | 1 | 1 O at 1.21 Å; 1 Rb at 3.16 Å |
| O21 | 1 | 1 O at 1.21 Å; 1 Rb at 3.16 Å; 2 Cl at 3.44–3.52 Å |
| O22 | 1 | 1 O at 1.21 Å; 1 Cl at 3.37 Å |
| O23 | 1 | 1 O at 1.21 Å |
| O24 | 1 | 1 O at 1.21 Å; 2 Rb at 3.25–3.58 Å; 1 Cl at 3.49 Å |
| Cl1 | 1 | 4 O at 3.39–3.53 Å |
| Cl2 | 1 | 3 O at 3.34–3.37 Å |
| Cl3 | 1 | 2 O at 3.32–3.38 Å |
| Cl4 | 1 | 3 O at 3.52–3.67 Å |
| Cl5 | 1 | 3 O at 3.21–3.32 Å |
| Cl6 | 1 | 3 O at 3.18–3.33 Å |
| Rb1 | 1 | 1 O at 2.66 Å |
| Rb2 | 1 | 1 O at 2.69 Å |
| Rb3 | 1 | 2 O at 3.25–3.27 Å |
| Rb4 | 1 | 2 O at 2.81–2.94 Å |
| Rb5 | 1 | 3 O at 2.80–3.16 Å |
| Rb6 | 1 | 2 O at 3.14–3.16 Å; 2 O at 3.58–3.60 Å |
| Er1 | 1 | 6 O at 2.13–2.51 Å |
| Er2 | 1 | 6 O at 2.12–2.51 Å |
| Er3 | 1 | 7 O at 2.14–2.60 Å |
| Er4 | 1 | 7 O at 2.14–2.60 Å |

The main run is in r²SCAN, on a 4×4×2 mesh of k-points. Its settings, its last cycles and its gradients are:

```
ENCUT = 600
LASPH = True
EDIFF = 8e-06
ISMEAR = 0
SIGMA = 0.03
ISPIN = 2
METAGGA = R2SCAN
LEFG = True
LHYPERFINE = True
NGYROMAG = 1 1 1 1

       N       E                     dE             d eps       ncg     rms          rms(c)
DAV:  22    -0.475753912892E+03   -0.91781E-04   -0.19660E-03 27705   0.159E-01    0.179E-01
DAV:  23    -0.475753908120E+03    0.47720E-05   -0.20120E-04 29115   0.576E-02    0.192E-01
DAV:  24    -0.475753910860E+03   -0.27398E-05   -0.25334E-05 19815   0.255E-02
   1 F= -.47575391E+03 E0= -.47575391E+03  d E =-.161421E-10  mag=    16.0002

Electric field gradients (V/A^2)
---------------------------------------------------------------------
 ion       V_xx      V_yy      V_zz      V_xy      V_xz      V_yz
---------------------------------------------------------------------
   1    -102.497   -60.902   163.399    49.210   107.546   176.806
   2    -117.013   -64.708   181.721    47.099   105.966   177.920
   3      12.773    -2.169   -10.604    -8.402    -2.762     9.660
   4     -42.046   -35.221    77.266   -29.657   -70.080    72.922
   5     -42.489   -62.477   104.966    13.829   -74.732   -40.790
   6      12.718    -2.266   -10.452    -8.107    -3.559     9.671
   7     -19.238   -60.696    79.933   -26.116   -88.155    42.127
   8     -60.335   -40.049   100.384    17.649   -44.820   -73.790
   9     -41.199   -37.131    78.330   -31.808   -69.152    72.514
  10     -18.823   -61.910    80.733   -27.611   -88.811    42.328
  11     -61.718   -38.482   100.200    14.578   -45.618   -75.003
  12     -40.476   -63.487   103.964    15.082   -74.116   -38.812
  13    -118.884   -63.846   182.730    46.346   104.121   178.602
  14    -104.480   -60.608   165.087    48.623   106.259   177.844
  15       7.763   -13.240     5.477    16.935   -10.843    -7.545
  16     -64.297   -59.496   123.792     5.140    38.290    51.811
  17     -25.812   -33.920    59.732   -38.286    80.350   -71.063
  18       7.049   -13.308     6.259    16.264   -10.140    -7.355
  19      -7.232   -46.351    53.583   -36.150   -93.752    55.799
  20     -66.109   -38.573   104.682    16.443   -34.499   -77.692
  21     -63.873   -59.762   123.635     8.141    38.263    50.347
  22      -6.161   -48.140    54.302   -38.255   -92.005    54.624
  23     -65.451   -38.993   104.444    19.593   -33.886   -77.203
  24     -25.443   -35.459    60.901   -40.489    79.492   -70.479
  25       1.952     1.106    -3.058   -12.013     1.294     3.469
  26      -8.283   -18.194    26.477    -3.889    -4.449     6.094
  27     -12.591   -18.649    31.240     0.988    -4.365     3.123
  28      -4.394     3.301     1.093    -8.750    -1.391    -4.223
  29     -25.425    -7.605    33.030    -2.207    -0.515    -1.786
  30     -23.772    -4.717    28.489    -4.909    -0.534    -4.298
  31     -15.144    -0.220    15.364    33.050   -26.407    23.547
  32      10.871    13.437   -24.308    25.064   -36.962    15.505
  33     -38.263    -6.563    44.825    21.374    -9.104    -1.880
  34     -15.888    23.060    -7.172     3.395    19.717     9.676
  35     -40.404     0.969    39.435     3.846    19.301    15.353
  36     -37.610    -5.140    42.750    26.395    -0.620   -10.257
  37     -99.393    40.951    58.442    33.113    53.646   -53.144
  38    -108.149    38.013    70.136    36.515    47.761   -61.381
  39     -24.098  -157.017   181.115    72.721   -52.114    73.798
  40     -20.336  -154.160   174.496    70.396   -54.579    72.197
```

For an error bar it is repeated in LAK, on a 4×4×2 mesh of k-points. Its settings, its last cycles and its gradients are:

```
ENCUT = 600
LASPH = True
EDIFF = 8e-06
ISMEAR = 0
SIGMA = 0.03
ISPIN = 2
METAGGA = LAK
LEFG = True
LHYPERFINE = True
NGYROMAG = 1 1 1 1

       N       E                     dE             d eps       ncg     rms          rms(c)
DAV:  26     0.145055151305E+03    0.19029E-04   -0.18353E-05 17400   0.315E-02    0.236E-02
DAV:  27     0.145055161037E+03    0.97317E-05   -0.14078E-05 16380   0.269E-02    0.960E-03
DAV:  28     0.145055161963E+03    0.92585E-06   -0.14042E-05 14790   0.268E-02
   1 F= 0.14505516E+03 E0= 0.14505516E+03  d E =-.255701E-12  mag=    16.0001

Electric field gradients (V/A^2)
---------------------------------------------------------------------
 ion       V_xx      V_yy      V_zz      V_xy      V_xz      V_yz
---------------------------------------------------------------------
   1    -103.006   -60.535   163.541    49.492   106.767   175.542
   2    -117.134   -64.559   181.693    46.525   105.290   176.265
   3      13.009    -2.480   -10.529    -8.762    -2.578     9.726
   4     -41.459   -34.782    76.242   -29.351   -69.074    71.924
   5     -41.943   -61.600   103.543    13.647   -73.736   -40.108
   6      13.066    -2.517   -10.549    -8.490    -3.356     9.804
   7     -18.850   -60.124    78.974   -25.984   -86.925    41.450
   8     -59.486   -39.420    98.906    17.009   -44.484   -72.950
   9     -40.658   -36.501    77.159   -31.310   -68.343    71.463
  10     -18.615   -60.971    79.586   -27.141   -87.524    41.716
  11     -61.008   -37.869    98.876    14.603   -44.901   -73.786
  12     -39.917   -62.619   102.536    14.764   -73.206   -38.354
  13    -119.077   -63.957   183.034    45.848   103.608   177.217
  14    -104.816   -60.093   164.910    48.824   105.327   176.266
  15       7.630   -13.362     5.733    16.622   -10.348    -7.150
  16     -63.485   -58.600   122.085     5.226    37.717    51.033
  17     -25.542   -33.492    59.034   -37.886    79.271   -70.096
  18       7.026   -13.185     6.159    16.011    -9.595    -6.974
  19      -7.194   -45.705    52.899   -35.747   -92.415    55.036
  20     -65.166   -37.936   103.102    16.617   -33.804   -76.581
  21     -62.946   -59.054   122.000     7.803    37.818    49.771
  22      -6.086   -47.070    53.155   -37.573   -90.865    53.948
  23     -64.788   -38.319   103.107    19.086   -33.568   -76.280
  24     -25.100   -34.753    59.853   -39.847    78.467   -69.486
  25       0.762     1.114    -1.876   -11.345     1.071     3.219
  26      -8.710   -17.090    25.800    -3.285    -4.594     5.458
  27     -12.076   -16.730    28.806     1.271    -4.433     2.563
  28      -5.304     3.651     1.653    -8.470    -1.183    -3.994
  29     -24.715    -6.126    30.841    -1.983     0.388    -0.751
  30     -23.711    -3.747    27.459    -4.789     0.206    -3.297
  31     -17.519     0.241    17.278    33.618   -27.887    24.827
  32       9.218    14.264   -23.482    26.254   -38.405    17.242
  33     -41.664    -6.231    47.895    22.056    -9.135    -2.121
  34     -17.976    24.459    -6.483     2.909    20.912     9.491
  35     -43.507     1.845    41.663     3.504    20.645    15.608
  36     -41.105    -5.297    46.402    26.664    -0.835   -10.721
  37    -108.469    42.060    66.409    39.807    55.694   -55.379
  38    -117.390    38.399    78.991    43.088    50.049   -64.082
  39     -29.675  -168.729   198.404    77.300   -52.665    83.354
  40     -25.528  -165.914   191.442    75.055   -54.792    81.972
```

In r²SCAN, every nucleus was given a gyromagnetic ratio of 1 MHz/T, so a coupling in MHz, times half of the cell's moment of 16.000 μB, is a field in tesla.

```
Fermi contact (isotropic) hyperfine coupling parameter (MHz)
 -------------------------------------------------------------
  ion      A_pw      A_1PS     A_1AE     A_1c      A_tot
 -------------------------------------------------------------
   1       0.000     0.000     0.000    -0.000     0.000
   2       0.000     0.000     0.003    -0.000     0.003
   3       0.003     0.003    -0.001    -0.004    -0.001
   4       1.662     1.662     3.005    -1.656     3.005
   5       1.644     1.645     3.015    -1.636     3.015
   6       0.001     0.001    -0.000    -0.001    -0.001
   7       1.659     1.659     2.997    -1.654     2.997
   8       1.652     1.652     2.982    -1.646     2.982
   9       1.632     1.632     2.929    -1.627     2.929
  10       1.635     1.635     2.956    -1.630     2.956
  11       1.643     1.643     2.988    -1.636     2.988
  12       1.653     1.653     2.996    -1.647     2.996
  13       0.000     0.000    -0.001    -0.000    -0.001
  14       0.001     0.001     0.003    -0.001     0.003
  15       0.003     0.003     0.006    -0.003     0.006
  16       1.650     1.650     3.019    -1.642     3.018
  17       1.669     1.669     3.033    -1.662     3.033
  18       0.002     0.002     0.006    -0.002     0.006
  19       1.655     1.655     3.017    -1.647     3.017
  20       1.621     1.621     2.928    -1.614     2.928
  21       1.647     1.647     2.980    -1.641     2.979
  22       1.640     1.640     2.948    -1.636     2.948
  23       1.674     1.674     3.056    -1.667     3.055
  24       1.626     1.626     2.916    -1.621     2.916
  25      -0.004    -0.004     0.037    -0.005     0.037
  26      -0.006    -0.005     0.045    -0.008     0.044
  27      -0.001    -0.000     0.020    -0.001     0.020
  28      -0.003    -0.003     0.028    -0.004     0.028
  29      -0.000    -0.000     0.017    -0.001     0.017
  30      -0.004    -0.003     0.033    -0.005     0.033
  31      -0.000    -0.000     0.018    -0.001     0.018
  32      -0.000    -0.000    -0.013    -0.000    -0.013
  33       0.000     0.000     0.053    -0.000     0.053
  34      -0.000    -0.000    -0.022    -0.000    -0.022
  35       0.000     0.000     0.044    -0.001     0.044
  36       0.001     0.001     0.129    -0.000     0.130
  37       0.000     0.000     0.006     0.001     0.006
  38      -0.000    -0.000     0.004     0.000     0.004
  39      -0.000    -0.000     0.003     0.000     0.003
  40       0.000     0.000    -0.003     0.001    -0.003

Dipolar hyperfine coupling parameters (MHz)
 ---------------------------------------------------------------------
  ion      A_xx      A_yy      A_zz      A_xy      A_xz      A_yz
 ---------------------------------------------------------------------
   1      -0.010    -0.010     0.019    -0.000    -0.000     0.000
   2      -0.010    -0.009     0.019     0.000     0.000     0.000
   3      -0.012    -0.012     0.024    -0.000     0.001    -0.002
   4       0.605     0.575    -1.180     0.480     0.968    -1.030
   5       0.583     0.934    -1.517    -0.237     1.062     0.520
   6      -0.010    -0.009     0.019    -0.000     0.000    -0.000
   7       0.278     0.886    -1.164     0.385     1.278    -0.615
   8       0.885     0.579    -1.464    -0.238     0.659     1.061
   9       0.600     0.539    -1.139     0.441     0.980    -1.018
  10       0.283     0.848    -1.131     0.359     1.276    -0.615
  11       0.871     0.601    -1.472    -0.307     0.615     1.048
  12       0.587     0.926    -1.513    -0.204     1.082     0.535
  13      -0.010    -0.010     0.019     0.000    -0.000    -0.000
  14      -0.010    -0.010     0.019     0.000    -0.000    -0.000
  15      -0.010    -0.012     0.022    -0.000     0.001    -0.001
  16       0.938     0.870    -1.809    -0.165    -0.539    -0.693
  17       0.389     0.549    -0.938     0.602    -1.124     0.994
  18      -0.009    -0.009     0.018     0.001     0.002    -0.000
  19       0.098     0.738    -0.836     0.579     1.297    -0.761
  20       0.934     0.547    -1.481    -0.244     0.459     1.082
  21       0.925     0.870    -1.795    -0.107    -0.562    -0.705
  22       0.101     0.693    -0.794     0.533     1.316    -0.773
  23       0.964     0.554    -1.518    -0.187     0.511     1.127
  24       0.372     0.515    -0.887     0.558    -1.118     0.982
  25       0.000    -0.030     0.030    -0.021    -0.001    -0.003
  26      -0.009    -0.026     0.035    -0.025     0.001     0.024
  27      -0.010    -0.011     0.021    -0.000     0.000     0.000
  28      -0.027    -0.038     0.065     0.014     0.004    -0.006
  29      -0.011    -0.009     0.020    -0.000     0.001     0.001
  30      -0.020    -0.037     0.057     0.012     0.015     0.003
  31      -0.014    -0.020     0.034    -0.009    -0.003     0.010
  32      -0.011    -0.013     0.024    -0.001    -0.000     0.001
  33      -0.020    -0.023     0.043     0.004     0.002    -0.002
  34      -0.011    -0.013     0.024    -0.002    -0.001    -0.000
  35      -0.022    -0.022     0.045     0.003     0.007     0.005
  36      -0.020    -0.027     0.047     0.000     0.002    -0.003
  37      -0.012    -0.013     0.025     0.002    -0.004    -0.004
  38      -0.010    -0.009     0.019    -0.000    -0.001    -0.000
  39      -0.009    -0.010     0.019    -0.001    -0.000    -0.001
  40      -0.013    -0.011     0.024    -0.000     0.002     0.001
```

In LAK, every nucleus was given a gyromagnetic ratio of 1 MHz/T, so a coupling in MHz, times half of the cell's moment of 16.000 μB, is a field in tesla.

```
Fermi contact (isotropic) hyperfine coupling parameter (MHz)
 -------------------------------------------------------------
  ion      A_pw      A_1PS     A_1AE     A_1c      A_tot
 -------------------------------------------------------------
   1       0.000     0.000     0.001    -0.000     0.001
   2       0.000     0.000     0.003    -0.000     0.003
   3       0.004     0.004     0.010    -0.004     0.010
   4       1.673     1.671     3.381    -1.649     3.382
   5       1.657     1.655     3.405    -1.629     3.407
   6       0.001     0.001     0.002    -0.001     0.002
   7       1.671     1.669     3.395    -1.646     3.397
   8       1.663     1.661     3.382    -1.637     3.384
   9       1.642     1.640     3.326    -1.617     3.328
  10       1.644     1.642     3.319    -1.621     3.321
  11       1.653     1.651     3.361    -1.628     3.363
  12       1.664     1.662     3.397    -1.638     3.398
  13       0.000     0.000     0.001    -0.000     0.001
  14       0.001     0.001     0.003    -0.001     0.003
  15       0.003     0.003     0.007    -0.003     0.007
  16       1.662     1.660     3.404    -1.636     3.406
  17       1.680     1.679     3.419    -1.655     3.421
  18       0.002     0.002     0.006    -0.002     0.006
  19       1.665     1.663     3.404    -1.638     3.406
  20       1.632     1.630     3.328    -1.605     3.331
  21       1.658     1.656     3.385    -1.632     3.387
  22       1.650     1.648     3.333    -1.626     3.335
  23       1.686     1.684     3.443    -1.659     3.445
  24       1.635     1.633     3.308    -1.611     3.310
  25      -0.004    -0.004     0.065    -0.006     0.065
  26      -0.005    -0.005     0.099    -0.007     0.099
  27      -0.000    -0.000     0.003    -0.000     0.003
  28      -0.003    -0.003     0.063    -0.005     0.063
  29      -0.000    -0.000     0.002    -0.000     0.002
  30      -0.003    -0.003     0.076    -0.005     0.076
  31       0.000     0.000     0.038    -0.000     0.038
  32      -0.000    -0.000     0.001    -0.000     0.001
  33       0.001     0.000     0.070    -0.000     0.070
  34       0.000     0.000     0.010    -0.000     0.010
  35       0.000     0.000     0.071    -0.000     0.071
  36       0.001     0.000     0.106    -0.000     0.106
  37       0.000     0.000     0.002     0.001     0.002
  38      -0.000    -0.000    -0.000     0.000    -0.000
  39      -0.000    -0.000     0.002     0.000     0.002
  40       0.000     0.000    -0.007     0.000    -0.007

Dipolar hyperfine coupling parameters (MHz)
 ---------------------------------------------------------------------
  ion      A_xx      A_yy      A_zz      A_xy      A_xz      A_yz
 ---------------------------------------------------------------------
   1      -0.010    -0.010     0.019    -0.000    -0.000     0.000
   2      -0.009    -0.009     0.019    -0.000     0.000    -0.000
   3      -0.012    -0.012     0.024    -0.000     0.000    -0.002
   4       0.602     0.570    -1.172     0.475     0.964    -1.023
   5       0.581     0.928    -1.508    -0.234     1.057     0.518
   6      -0.010    -0.010     0.020    -0.000     0.000    -0.000
   7       0.276     0.879    -1.156     0.382     1.269    -0.610
   8       0.879     0.575    -1.454    -0.237     0.653     1.053
   9       0.595     0.535    -1.131     0.438     0.972    -1.010
  10       0.281     0.844    -1.125     0.358     1.267    -0.609
  11       0.867     0.595    -1.462    -0.302     0.614     1.041
  12       0.583     0.919    -1.502    -0.204     1.074     0.531
  13      -0.010    -0.010     0.019     0.000    -0.000    -0.000
  14      -0.010    -0.009     0.019     0.000    -0.000    -0.001
  15      -0.010    -0.012     0.022    -0.000     0.001    -0.000
  16       0.932     0.866    -1.798    -0.161    -0.536    -0.690
  17       0.388     0.543    -0.930     0.595    -1.118     0.988
  18      -0.009    -0.009     0.018     0.001     0.001    -0.000
  19       0.098     0.730    -0.829     0.572     1.289    -0.756
  20       0.928     0.543    -1.471    -0.241     0.457     1.074
  21       0.919     0.863    -1.782    -0.107    -0.558    -0.699
  22       0.101     0.687    -0.788     0.530     1.305    -0.767
  23       0.958     0.550    -1.508    -0.190     0.506     1.118
  24       0.369     0.511    -0.880     0.554    -1.109     0.974
  25       0.001    -0.030     0.029    -0.022    -0.001    -0.003
  26      -0.007    -0.023     0.030    -0.025     0.001     0.024
  27      -0.010    -0.010     0.021     0.000     0.000     0.001
  28      -0.027    -0.038     0.065     0.014     0.005    -0.006
  29      -0.010    -0.010     0.021     0.000     0.000     0.000
  30      -0.018    -0.037     0.055     0.012     0.016     0.005
  31      -0.016    -0.025     0.041    -0.010    -0.003     0.014
  32      -0.010    -0.010     0.021    -0.000     0.000     0.000
  33      -0.022    -0.026     0.048     0.003     0.001    -0.004
  34      -0.011    -0.011     0.023     0.000     0.000     0.001
  35      -0.026    -0.027     0.053     0.003     0.009     0.006
  36      -0.024    -0.031     0.055     0.003     0.003    -0.004
  37      -0.013    -0.013     0.026     0.002    -0.004    -0.004
  38      -0.010    -0.009     0.019    -0.000    -0.001     0.000
  39      -0.010    -0.010     0.019    -0.001     0.001    -0.000
  40      -0.013    -0.012     0.025     0.000     0.002     0.001
```

At Rb1, atom 31 of the table, the tensor's principal values are 25.76, 32.72 and -58.48 V/Å². As 1 V/Å² is 10²⁰ V/m², Vzz = -5.848×10²¹ V/m², and η = |2.576 − (3.272)|/5.848 = 0.12. Its coupling is C_Q = eQVzz/h = 0.02418 × (133.5) × (-5.848) = -18.877 MHz.

| Site | Atoms | Vzz (10²¹ V/m²) | η |
| --- | --- | --- | --- |
| O1 | 1 | +29.559 ± 0.114 | 0.09 ± 0.01 |
| O2 | 1 | +30.655 ± 0.170 | 0.06 ± <0.01 |
| O3 | 1 | +1.814 ± 0.034 | 0.89 ± 0.01 |
| O4 | 1 | +14.413 ± 0.195 | 0.06 ± <0.01 |
| O5 | 1 | +14.511 ± 0.201 | 0.04 ± <0.01 |
| O6 | 1 | +1.820 ± 0.043 | 0.86 ± 0.01 |
| O7 | 1 | +14.351 ± 0.186 | 0.02 ± <0.01 |
| O8 | 1 | +14.341 ± 0.187 | 0.02 ± 0.01 |
| O9 | 1 | +14.448 ± 0.200 | 0.02 ± <0.01 |
| O10 | 1 | +14.508 ± 0.212 | 0.04 ± <0.01 |
| O11 | 1 | +14.404 ± 0.206 | 0.07 ± <0.01 |
| O12 | 1 | +14.359 ± 0.189 | 0.02 ± <0.01 |
| O13 | 1 | +30.686 ± 0.121 | 0.05 ± <0.01 |
| O14 | 1 | +29.673 ± 0.165 | 0.09 ± 0.01 |
| O15 | 1 | +2.573 ± 0.078 | 0.77 ± 0.04 |
| O16 | 1 | +14.447 ± 0.202 | 0.07 ± <0.01 |
| O17 | 1 | +14.445 ± 0.186 | 0.05 ± <0.01 |
| O18 | 1 | +2.454 ± 0.079 | 0.83 ± 0.03 |
| O19 | 1 | +14.480 ± 0.198 | 0.06 ± <0.01 |
| O20 | 1 | +14.562 ± 0.214 | 0.02 ± 0.01 |
| O21 | 1 | +14.390 ± 0.186 | 0.02 ± <0.01 |
| O22 | 1 | +14.405 ± 0.209 | 0.02 ± 0.01 |
| O23 | 1 | +14.528 ± 0.179 | 0.06 ± <0.01 |
| O24 | 1 | +14.483 ± 0.208 | 0.02 ± <0.01 |
| Cl1 | 1 | +1.368 ± 0.123 | 0.73 ± 0.10 |
| Cl2 | 1 | +2.797 ± 0.079 | 0.43 ± 0.06 |
| Cl3 | 1 | +3.185 ± 0.244 | 0.20 ± 0.02 |
| Cl4 | 1 | -1.112 ± 0.004 | 0.79 ± 0.04 |
| Cl5 | 1 | +3.311 ± 0.225 | 0.55 ± 0.06 |
| Cl6 | 1 | +2.904 ± 0.122 | 0.72 ± 0.06 |
| Rb1 | 1 | -5.848 ± 0.264 | 0.12 ± 0.05 |
| Rb2 | 1 | -5.777 ± 0.253 | 0.46 ± 0.05 |
| Rb3 | 1 | -4.959 ± 0.318 | 0.86 ± <0.01 |
| Rb4 | 1 | -3.194 ± 0.218 | 0.76 ± 0.05 |
| Rb5 | 1 | +4.906 ± 0.249 | 0.83 ± 0.04 |
| Rb6 | 1 | -5.258 ± 0.293 | 0.73 ± 0.04 |

| Site | Nucleus | C_Q (MHz) | Lines with no applied or hyperfine field (MHz) |
| --- | --- | --- | --- |
| O1 | ¹⁷O | -18.30 ± 0.07 | 2.77, 5.48 |
| O2 | ¹⁷O | -18.98 ± 0.10 | 2.86, 5.69 |
| O3 | ¹⁷O | -1.12 ± 0.02 | 0.28, 0.30 |
| O4 | ¹⁷O | -8.92 ± 0.12 | 1.34, 2.67 |
| O5 | ¹⁷O | -8.98 ± 0.12 | 1.35, 2.69 |
| O6 | ¹⁷O | -1.13 ± 0.03 | 0.27, 0.30 |
| O7 | ¹⁷O | -8.88 ± 0.12 | 1.33, 2.66 |
| O8 | ¹⁷O | -8.88 ± 0.12 | 1.33, 2.66 |
| O9 | ¹⁷O | -8.94 ± 0.12 | 1.34, 2.68 |
| O10 | ¹⁷O | -8.98 ± 0.13 | 1.35, 2.69 |
| O11 | ¹⁷O | -8.92 ± 0.13 | 1.34, 2.67 |
| O12 | ¹⁷O | -8.89 ± 0.12 | 1.33, 2.67 |
| O13 | ¹⁷O | -18.99 ± 0.07 | 2.86, 5.70 |
| O14 | ¹⁷O | -18.37 ± 0.10 | 2.78, 5.50 |
| O15 | ¹⁷O | -1.59 ± 0.05 | 0.36, 0.44 |
| O16 | ¹⁷O | -8.94 ± 0.13 | 1.35, 2.68 |
| O17 | ¹⁷O | -8.94 ± 0.12 | 1.35, 2.68 |
| O18 | ¹⁷O | -1.52 ± 0.05 | 0.36, 0.41 |
| O19 | ¹⁷O | -8.96 ± 0.12 | 1.35, 2.69 |
| O20 | ¹⁷O | -9.01 ± 0.13 | 1.35, 2.70 |
| O21 | ¹⁷O | -8.91 ± 0.12 | 1.34, 2.67 |
| O22 | ¹⁷O | -8.92 ± 0.13 | 1.34, 2.67 |
| O23 | ¹⁷O | -8.99 ± 0.11 | 1.35, 2.70 |
| O24 | ¹⁷O | -8.96 ± 0.13 | 1.35, 2.69 |
| Cl1 | ³⁵Cl | -2.70 ± 0.24 | 1.47 |
| Cl2 | ³⁵Cl | -5.52 ± 0.16 | 2.85 |
| Cl3 | ³⁵Cl | -6.29 ± 0.48 | 3.17 |
| Cl4 | ³⁵Cl | +2.20 ± 0.01 | 1.21 |
| Cl5 | ³⁵Cl | -6.54 ± 0.44 | 3.43 |
| Cl6 | ³⁵Cl | -5.74 ± 0.24 | 3.11 |
| Rb1 | ⁸⁷Rb | -18.88 ± 0.85 | 9.46 |
| Rb2 | ⁸⁷Rb | -18.65 ± 0.82 | 9.65 |
| Rb3 | ⁸⁷Rb | -16.01 ± 1.03 | 8.94 |
| Rb4 | ⁸⁷Rb | -10.31 ± 0.70 | 5.63 |
| Rb5 | ⁸⁷Rb | +15.84 ± 0.80 | 8.78 |
| Rb6 | ⁸⁷Rb | -16.97 ± 0.95 | 9.20 |

A contact field is the valence coupling A_tot and the core's A_1c together. The table's values are r²SCAN's, but for its last column. At O23 the field is (3.055 + (-1.667)) × 8.000 = 11.10 T. A negative field opposes the cell's net magnetic moment. Moments are those inside a sphere round each atom.

| Site | Moment (μB) | Valence part (T) | Core part (T) | Contact field (T) | Largest dipolar part (T) | Contact field in LAK (T) |
| --- | --- | --- | --- | --- | --- | --- |
| O1 | +0.000 | +0.00 | +0.00 | +0.00 ± 0.01 | +0.15 | +0.01 |
| O2 | +0.000 | +0.02 | +0.00 | +0.02 ± <0.01 | +0.15 | +0.02 |
| O3 | +0.001 | -0.01 | -0.03 | -0.04 ± 0.09 | +0.19 | +0.05 |
| O4 | +0.586 | +24.04 | -13.25 | +10.79 ± 3.07 | -16.71 | +13.86 |
| O5 | +0.580 | +24.12 | -13.09 | +11.03 ± 3.19 | -16.55 | +14.22 |
| O6 | +0.000 | -0.01 | -0.01 | -0.02 ± 0.02 | +0.15 | +0.01 |
| O7 | +0.585 | +23.98 | -13.23 | +10.74 ± 3.26 | -16.70 | +14.01 |
| O8 | +0.583 | +23.86 | -13.17 | +10.69 ± 3.29 | -16.64 | +13.98 |
| O9 | +0.575 | +23.43 | -13.02 | +10.42 ± 3.27 | -16.43 | +13.69 |
| O10 | +0.577 | +23.65 | -13.04 | +10.61 ± 2.99 | -16.46 | +13.60 |
| O11 | +0.579 | +23.90 | -13.09 | +10.82 ± 3.06 | -16.56 | +13.88 |
| O12 | +0.583 | +23.97 | -13.18 | +10.79 ± 3.29 | -16.64 | +14.08 |
| O13 | +0.000 | -0.01 | +0.00 | -0.01 ± 0.02 | +0.15 | +0.01 |
| O14 | +0.000 | +0.02 | -0.01 | +0.02 ± <0.01 | +0.15 | +0.02 |
| O15 | +0.001 | +0.05 | -0.02 | +0.02 ± 0.01 | +0.18 | +0.03 |
| O16 | +0.582 | +24.14 | -13.14 | +11.01 ± 3.15 | -16.66 | +14.16 |
| O17 | +0.588 | +24.26 | -13.30 | +10.97 ± 3.16 | -16.73 | +14.13 |
| O18 | +0.001 | +0.05 | -0.02 | +0.03 ± <0.01 | +0.15 | +0.03 |
| O19 | +0.584 | +24.14 | -13.18 | +10.96 ± 3.18 | -16.58 | +14.14 |
| O20 | +0.571 | +23.42 | -12.91 | +10.51 ± 3.30 | -16.32 | +13.81 |
| O21 | +0.581 | +23.83 | -13.13 | +10.70 ± 3.34 | -16.63 | +14.04 |
| O22 | +0.578 | +23.58 | -13.09 | +10.50 ± 3.18 | -16.46 | +13.67 |
| O23 | +0.590 | +24.44 | -13.34 | +11.10 ± 3.18 | -16.87 | +14.29 |
| O24 | +0.573 | +23.33 | -12.97 | +10.36 ± 3.23 | -16.32 | +13.59 |
| Cl1 | +0.016 | +0.30 | -0.04 | +0.26 ± 0.22 | -0.33 | +0.47 |
| Cl2 | +0.019 | +0.35 | -0.06 | +0.29 ± 0.45 | -0.39 | +0.74 |
| Cl3 | +0.001 | +0.16 | -0.01 | +0.15 ± 0.13 | +0.17 | +0.02 |
| Cl4 | +0.012 | +0.22 | -0.03 | +0.19 ± 0.27 | +0.52 | +0.46 |
| Cl5 | +0.001 | +0.14 | -0.01 | +0.13 ± 0.11 | +0.16 | +0.02 |
| Cl6 | +0.012 | +0.26 | -0.04 | +0.22 ± 0.34 | +0.48 | +0.57 |
| Rb1 | +0.001 | +0.14 | -0.01 | +0.14 ± 0.17 | +0.29 | +0.30 |
| Rb2 | +0.000 | -0.10 | +0.00 | -0.10 ± 0.11 | +0.19 | +0.01 |
| Rb3 | +0.001 | +0.42 | +0.00 | +0.42 ± 0.14 | +0.34 | +0.56 |
| Rb4 | +0.000 | -0.18 | +0.00 | -0.18 ± 0.26 | +0.19 | +0.08 |
| Rb5 | +0.002 | +0.35 | -0.01 | +0.34 ± 0.22 | +0.37 | +0.57 |
| Rb6 | +0.002 | +1.04 | +0.00 | +1.04 ± 0.19 | +0.38 | +0.85 |

### O2, a competing phase

Within 0.02 Å its space group is Pna21, and its cell of 8 atoms has these vectors in Å, which fix x, y and z: a₁ = (-3.2694, 0.0000, 0.0031); a₂ = (-0.0024, 0.0000, -3.9400); a₃ = (0.0000, -10.2907, 0.0000). Each atom's number in VASP's tables for this cell (a supercell has its own), its site and its fractional coordinates are:

```
  1 O1    0.50385 0.51022 0.83629
  2 O1    0.50349 0.51182 0.33664
  3 O2    0.99639 0.23983 0.58485
  4 O2    0.99726 0.78320 0.08478
  5 O2    0.49639 0.73983 0.41515
  6 O2    0.49726 0.28320 0.91522
  7 O1    0.00385 0.01022 0.16371
  8 O1    0.00349 0.01182 0.66336
```

| Site | Atoms in the cell | Neighbours (within 1.2 times either atom's nearest, as they are or scaled by covalent radii, with no atom but hydrogen between; a cation among anions lists only those) |
| --- | --- | --- |
| O1 | 4 | 1 O at 1.21 Å |
| O2 | 4 | 1 O at 1.21 Å |

The main run is in r²SCAN, on a 7×6×3 mesh of k-points. Its settings, its last cycles and its gradients are:

```
ENCUT = 600
LASPH = True
EDIFF = 1.6e-06
ISMEAR = 0
SIGMA = 0.03
ISPIN = 2
METAGGA = R2SCAN
LEFG = True
LHYPERFINE = True
NGYROMAG = 1

       N       E                     dE             d eps       ncg     rms          rms(c)
DAV:  15    -0.483064538907E+02   -0.72242E-05   -0.24414E-05  8424   0.452E-02    0.673E-03
DAV:  16    -0.483064558440E+02   -0.19533E-05   -0.22993E-06  6004   0.158E-02    0.418E-03
DAV:  17    -0.483064552975E+02    0.54642E-06   -0.22427E-06  5200   0.153E-02
   1 F= -.48306455E+02 E0= -.48306455E+02  d E =-.803292E-18  mag=     8.0000

Electric field gradients (V/A^2)
---------------------------------------------------------------------
 ion       V_xx      V_yy      V_zz      V_xy      V_xz      V_yz
---------------------------------------------------------------------
   1     -71.687    25.742    45.945    -2.642     2.927  -107.476
   2     -71.687    24.723    46.964    -2.701    -3.022   107.389
   3     -71.238    24.308    46.930     2.681    -3.023  -107.739
   4     -71.233    25.336    45.896     2.623     2.932   107.832
   5     -71.238    24.308    46.930    -2.681    -3.023   107.739
   6     -71.233    25.336    45.896    -2.623     2.932  -107.832
   7     -71.687    25.742    45.945     2.642     2.927   107.476
   8     -71.687    24.723    46.964     2.701    -3.022  -107.389
```

For an error bar it is repeated in LAK, on a 7×6×3 mesh of k-points. Its settings, its last cycles and its gradients are:

```
ENCUT = 600
LASPH = True
EDIFF = 1.6e-06
ISMEAR = 0
SIGMA = 0.03
ISPIN = 2
METAGGA = LAK
LEFG = True
LHYPERFINE = True
NGYROMAG = 1

       N       E                     dE             d eps       ncg     rms          rms(c)
DAV:  18    -0.385716609438E+02   -0.18361E-05   -0.61958E-07  5152   0.122E-02    0.171E-03
DAV:  19    -0.385716633052E+02   -0.23614E-05   -0.48676E-07  4976   0.785E-03    0.559E-04
DAV:  20    -0.385716637985E+02   -0.49325E-06   -0.15650E-07  4252   0.554E-03
   1 F= -.38571664E+02 E0= -.38571664E+02  d E =-.382375E-16  mag=     8.0000

Electric field gradients (V/A^2)
---------------------------------------------------------------------
 ion       V_xx      V_yy      V_zz      V_xy      V_xz      V_yz
---------------------------------------------------------------------
   1     -70.829    25.483    45.346    -2.619     2.899  -106.002
   2     -70.827    24.493    46.335    -2.678    -2.997   105.922
   3     -70.275    24.013    46.262     2.664    -2.998  -106.471
   4     -70.235    25.030    45.204     2.600     2.903   106.566
   5     -70.275    24.013    46.262    -2.664    -2.998   106.471
   6     -70.235    25.030    45.204    -2.600     2.903  -106.566
   7     -70.829    25.483    45.346     2.619     2.899   106.002
   8     -70.827    24.493    46.335     2.678    -2.997  -105.922
```

In r²SCAN, every nucleus was given a gyromagnetic ratio of 1 MHz/T, so a coupling in MHz, times half of the cell's moment of 8.000 μB, is a field in tesla.

```
Fermi contact (isotropic) hyperfine coupling parameter (MHz)
 -------------------------------------------------------------
  ion      A_pw      A_1PS     A_1AE     A_1c      A_tot
 -------------------------------------------------------------
   1       3.305     3.305     6.015    -3.291     6.015
   2       3.305     3.305     6.016    -3.291     6.016
   3       3.310     3.310     6.016    -3.296     6.015
   4       3.310     3.310     6.016    -3.296     6.015
   5       3.310     3.310     6.016    -3.296     6.015
   6       3.310     3.310     6.016    -3.296     6.015
   7       3.305     3.305     6.015    -3.291     6.015
   8       3.305     3.305     6.016    -3.291     6.016

Dipolar hyperfine coupling parameters (MHz)
 ---------------------------------------------------------------------
  ion      A_xx      A_yy      A_zz      A_xy      A_xz      A_yz
 ---------------------------------------------------------------------
   1       2.052    -0.744    -1.308     0.076    -0.084     3.079
   2       2.052    -0.714    -1.337     0.077     0.087    -3.076
   3       2.047    -0.701    -1.346    -0.077     0.087     3.074
   4       2.047    -0.730    -1.317    -0.075    -0.084    -3.077
   5       2.047    -0.701    -1.346     0.077     0.087    -3.074
   6       2.047    -0.730    -1.317     0.075    -0.084     3.077
   7       2.052    -0.744    -1.308    -0.076    -0.084    -3.079
   8       2.052    -0.714    -1.337    -0.077     0.087     3.076
```

In LAK, every nucleus was given a gyromagnetic ratio of 1 MHz/T, so a coupling in MHz, times half of the cell's moment of 8.000 μB, is a field in tesla.

```
Fermi contact (isotropic) hyperfine coupling parameter (MHz)
 -------------------------------------------------------------
  ion      A_pw      A_1PS     A_1AE     A_1c      A_tot
 -------------------------------------------------------------
   1       3.324     3.320     6.760    -3.273     6.764
   2       3.324     3.320     6.762    -3.273     6.766
   3       3.331     3.327     6.773    -3.280     6.777
   4       3.331     3.328     6.773    -3.280     6.777
   5       3.331     3.327     6.773    -3.280     6.777
   6       3.331     3.328     6.773    -3.280     6.777
   7       3.324     3.320     6.760    -3.273     6.764
   8       3.324     3.320     6.762    -3.273     6.766

Dipolar hyperfine coupling parameters (MHz)
 ---------------------------------------------------------------------
  ion      A_xx      A_yy      A_zz      A_xy      A_xz      A_yz
 ---------------------------------------------------------------------
   1       2.036    -0.738    -1.297     0.075    -0.083     3.059
   2       2.036    -0.709    -1.326     0.077     0.086    -3.056
   3       2.032    -0.696    -1.336    -0.076     0.086     3.054
   4       2.032    -0.726    -1.306    -0.075    -0.083    -3.058
   5       2.032    -0.696    -1.336     0.076     0.086    -3.054
   6       2.032    -0.726    -1.306     0.075    -0.083     3.058
   7       2.036    -0.738    -1.297    -0.075    -0.083    -3.059
   8       2.036    -0.709    -1.326    -0.077     0.086     3.056
```

At O2, atom 3 of the table, the tensor's principal values are -71.31, -72.71 and 144.02 V/Å². As 1 V/Å² is 10²⁰ V/m², Vzz = 14.402×10²¹ V/m², and η = |-7.131 − (-7.271)|/14.402 = 0.01. Its coupling is C_Q = eQVzz/h = 0.02418 × (-25.6) × (14.402) = -8.915 MHz.

| Site | Atoms | Vzz (10²¹ V/m²) | η |
| --- | --- | --- | --- |
| O1 | 4 | +14.387 ± 0.191 | 0.00 ± <0.01 |
| O2 | 4 | +14.402 ± 0.177 | 0.01 ± <0.01 |

| Site | Nucleus | C_Q (MHz) | Lines with no applied or hyperfine field (MHz) |
| --- | --- | --- | --- |
| O1 | ¹⁷O | -8.91 ± 0.12 | 1.34, 2.67 |
| O2 | ¹⁷O | -8.91 ± 0.11 | 1.34, 2.67 |

A contact field is the valence coupling A_tot and the core's A_1c together. The table's values are r²SCAN's, but for its last column. At O2 the field is (6.015 + (-3.296)) × 4.000 = 10.88 T. A negative field opposes the cell's net magnetic moment. Moments are those inside a sphere round each atom.

| Site | Moment (μB) | Valence part (T) | Core part (T) | Contact field (T) | Largest dipolar part (T) | Contact field in LAK (T) |
| --- | --- | --- | --- | --- | --- | --- |
| O1 | +0.583 | +24.06 | -13.16 | +10.90 ± 3.07 | -16.48 | +13.97 |
| O2 | +0.584 | +24.06 | -13.18 | +10.88 ± 3.11 | -16.47 | +13.99 |

### RbCl, a competing phase

Within 0.02 Å its space group is Fm-3m, and its cell of 2 atoms has these vectors in Å, which fix x, y and z: a₁ = (0.0000, 3.2767, 3.2767); a₂ = (3.2767, 0.0000, 3.2767); a₃ = (3.2767, 3.2767, 0.0000). Each atom's number in VASP's tables for this cell (a supercell has its own), its site and its fractional coordinates are:

```
  1 Cl1   0.50000 0.50000 0.50000
  2 Rb1   0.00000 0.00000 0.00000
```

| Site | Atoms in the cell | Neighbours (within 1.2 times either atom's nearest, as they are or scaled by covalent radii, with no atom but hydrogen between; a cation among anions lists only those) |
| --- | --- | --- |
| Cl1 | 1 | 6 Rb at 3.28 Å |
| Rb1 | 1 | 6 Cl at 3.28 Å; 12 Rb at 4.63 Å |

The main run is in r²SCAN, on a 6×6×6 mesh of k-points. Its settings, its last cycles and its gradients are:

```
ENCUT = 600
LASPH = True
EDIFF = 4e-07
ISMEAR = 0
SIGMA = 0.03
METAGGA = R2SCAN
LEFG = True

       N       E                     dE             d eps       ncg     rms          rms(c)
DAV:   7    -0.266349334192E+02   -0.13722E-05   -0.11717E-06   720   0.706E-03    0.842E-03
DAV:   8    -0.266349345084E+02   -0.10892E-05   -0.91778E-07   720   0.714E-03    0.201E-02
DAV:   9    -0.266349343615E+02    0.14692E-06   -0.50098E-08   480   0.142E-03
   1 F= -.26634934E+02 E0= -.26634934E+02  d E =-.400202E-19

Electric field gradients (V/A^2)
---------------------------------------------------------------------
 ion       V_xx      V_yy      V_zz      V_xy      V_xz      V_yz
---------------------------------------------------------------------
   1      -0.000    -0.000     0.000     0.001     0.001     0.001
   2       0.000     0.000    -0.000    -0.001    -0.001    -0.001
```

For an error bar it is repeated in LAK, on a 6×6×6 mesh of k-points. Its settings, its last cycles and its gradients are:

```
ENCUT = 600
LASPH = True
EDIFF = 4e-07
ISMEAR = 0
SIGMA = 0.03
METAGGA = LAK
LEFG = True

       N       E                     dE             d eps       ncg     rms          rms(c)
DAV:  11     0.136022220010E+02    0.22430E-05   -0.11577E-05   800   0.195E-02    0.321E-03
DAV:  12     0.136022214893E+02   -0.51175E-06   -0.86890E-08   496   0.203E-03    0.516E-03
DAV:  13     0.136022213028E+02   -0.18647E-06   -0.67908E-08   400   0.186E-03
   1 F= 0.13602221E+02 E0= 0.13602221E+02  d E =-.302978E-13

Electric field gradients (V/A^2)
---------------------------------------------------------------------
 ion       V_xx      V_yy      V_zz      V_xy      V_xz      V_yz
---------------------------------------------------------------------
   1      -0.000    -0.000     0.000     0.001     0.001     0.001
   2       0.000     0.000    -0.000    -0.000    -0.000    -0.000
```

Every gradient is under 0.005×10²¹ V/m², which is the numerical noise.

| Site | Atoms | Vzz (10²¹ V/m²) | η |
| --- | --- | --- | --- |
| Cl1 | 1 | +0.000 ± <0.001 | none |
| Rb1 | 1 | +0.000 ± <0.001 | none |

### Pictures

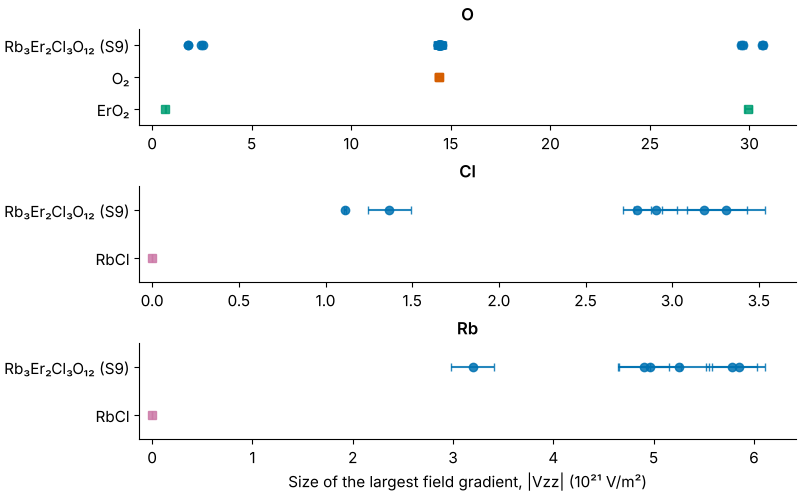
The size of the largest principal field gradient, |Vzz|, at each site of Rb3Er2Cl3O12 (S9), as circles, and of its competing phases, as squares, in VASP's r²SCAN. A bar is the change to LAK. Each element has its own scale.

Each is the whole time from the start to the converged result. Like runs can differ several times over from one machine to another.

```
```

Further known sources of error: the PAW files or their frozen cores.

## Core-level photoemission of Rb3Er2Cl3O12, polymorph S9

A core electron's binding energy is the cost of taking it out, and has two parts. The first is the depth of its level in the ground state, which follows the electrostatic potential at the atom. The second is the energy that the other electrons gain as they screen the hole. The second's change between crystals can outweigh the first's, so both are calculated. What the hole adds to the depth is E(hole) − E(ground) + the level in that supercell + the images' correction, or in a metal less the Fermi level in place of that correction. Softer PAW files move the zero of all levels, so a supercell's level differs from that in the crystal's own cell.

The depths come from the crystal's own cell, in r²SCAN at a cutoff of 500 eV, on the structure that r²SCAN+rVV10 relaxed. They are repeated in LAK, a meta-GGA of another design, for an error bar. A level includes exchange and correlation, and feels the potential over its own shell, so its shifts differ from shell to shell, and from those of the electrostatic potential at the core. The holes are made one at a time in supercells, in the same functional at 450 eV with the atoms held, and with softer PAW files for the atoms that only screen. They are made on sites that are picked to differ in depth and in neighbours, and each other site takes the screening of the one that is most like it in both.

Every energy with a hole holds a constant of that atom's PAW file, so the sums below aren't binding energies, and only their differences between crystals or sites have meaning. Each crystal's energies are counted from its own valence top, or from its Fermi level if it has no gap. A spectrometer counts from the Fermi level, whose place in a gap depends on the sample, so a measurement would shift all of one insulator's lines together, and their spacings are the safer test. Spin–orbit partners, multiplets and satellites aren't calculated.

Polymorph S9 has the space group P1 and 40 atoms in its cell. The 4f shell of Er is frozen in the core, without spin.

Spins in S9 are parallel (ferromagnetic), as relaxed, which need not be the lowest order; in O2 are parallel (ferromagnetic), as relaxed, which need not be the lowest order. No phase here has a Hubbard U.

They made up the lowest mixture of competing phases at 0 K in the learned potential of the structure search. DFT may favour another mixture, so a sample that split could hold other phases, with other spectra.

### Rb3Er2Cl3O12, polymorph S9

Within 0.02 Å its space group is P1, and its cell of 40 atoms has these vectors in Å, which fix x, y and z: a₁ = (6.3308, -0.0030, -0.0004); a₂ = (-1.0508, 6.5159, 0.0003); a₃ = (-1.9395, -1.1631, 19.5366). Each atom's number in VASP's tables for this cell (a supercell has its own), its site and its fractional coordinates are:

(This output is printed above, under “Field gradients and hyperfine fields at the nuclei of Rb3Er2Cl3O12, polymorph S9”.)

(This table is printed above, under “Field gradients and hyperfine fields at the nuclei of Rb3Er2Cl3O12, polymorph S9”.)

The ground state in r²SCAN, on a 4×4×2 mesh, where the highest filled level is at 0.6894 and the lowest empty one at 0.9221 eV. Its core levels, by atom, are:

```
       N       E                     dE             d eps       ncg     rms          rms(c)
DAV:  31    -0.475687723601E+03   -0.27946E-06   -0.22161E-05 13112   0.308E-02
   1 F= -.47568772E+03 E0= -.47568772E+03  d E =-.749104E-09  mag=    15.9999

the core state eigenenergies are
   1-  1s   -518.3705
   2-  1s   -518.4572
   3-  1s   -515.4021
   4-  1s   -522.4493
   5-  1s   -522.2605
   6-  1s   -515.3915
   7-  1s   -522.3473
   8-  1s   -522.3154
   9-  1s   -522.4498
  10-  1s   -522.3175
  11-  1s   -522.2923
  12-  1s   -522.2863
  13-  1s   -518.4602
  14-  1s   -518.3794
  15-  1s   -515.3294
  16-  1s   -522.3303
  17-  1s   -522.5012
  18-  1s   -515.3090
  19-  1s   -522.3244
  20-  1s   -522.6147
  21-  1s   -522.3442
  22-  1s   -522.3430
  23-  1s   -522.6317
  24-  1s   -522.4930
  25-  1s  -2775.5703  2s   -253.6001  2p   -192.4898
  26-  1s  -2775.8441  2s   -253.8917  2p   -192.7797
  27-  1s  -2775.9093  2s   -253.9621  2p   -192.8497
  28-  1s  -2775.6468  2s   -253.6775  2p   -192.5671
  29-  1s  -2775.9827  2s   -254.0385  2p   -192.9259
  30-  1s  -2775.8535  2s   -253.9039  2p   -192.7917
  31-  1s -15107.1148  2s  -2029.1883  2p  -1802.8766  3s   -303.0679  3p   -229.2030
       3d   -106.6238
  32-  1s -15106.8956  2s  -2028.9720  2p  -1802.6599  3s   -302.8559  3p   -228.9912
       3d   -106.4122
  33-  1s -15107.5990  2s  -2029.6714  2p  -1803.3600  3s   -303.5452  3p   -229.6803
       3d   -107.1012
  34-  1s -15107.0806  2s  -2029.1581  2p  -1802.8459  3s   -303.0429  3p   -229.1782
       3d   -106.5992
  35-  1s -15107.4086  2s  -2029.4824  2p  -1803.1707  3s   -303.3603  3p   -229.4954
       3d   -106.9163
  36-  1s -15107.5349  2s  -2029.6076  2p  -1803.2961  3s   -303.4821  3p   -229.6171
       3d   -107.0380
  37-  1s -57527.0169  2s  -9699.7183  2p  -8586.5471  3s  -2189.1337  3p  -1849.2627
       3d  -1424.8755  4s   -440.4340  4p   -327.7365  4d   -176.2571  4f     -9.3407
       5s    -51.7628
  38-  1s -57527.0345  2s  -9699.7358  2p  -8586.5646  3s  -2189.1515  3p  -1849.2806
       3d  -1424.8933  4s   -440.4524  4p   -327.7549  4d   -176.2756  4f     -9.3597
       5s    -51.7828
  39-  1s -57526.8106  2s  -9699.5129  2p  -8586.3417  3s  -2188.9281  3p  -1849.0572
       3d  -1424.6700  4s   -440.2277  4p   -327.5302  4d   -176.0507  4f     -9.1339
       5s    -51.5556
  40-  1s -57526.7978  2s  -9699.5003  2p  -8586.3291  3s  -2188.9157  3p  -1849.0447
       3d  -1424.6576  4s   -440.2155  4p   -327.5180  4d   -176.0386  4f     -9.1218
       5s    -51.5438
```

The ground state in LAK, on a 4×4×2 mesh, where the highest filled level is at 0.7247 and the lowest empty one at 1.0134 eV. Its core levels, by atom, are:

```
       N       E                     dE             d eps       ncg     rms          rms(c)
DAV:  27     0.144990287146E+03    0.33917E-05   -0.18182E-05 13080   0.322E-02
   1 F= 0.14499029E+03 E0= 0.14499029E+03  d E =-.126040E-10  mag=    16.0000

the core state eigenenergies are
   1-  1s   -519.0094
   2-  1s   -519.1036
   3-  1s   -516.0067
   4-  1s   -523.2129
   5-  1s   -523.0258
   6-  1s   -515.9995
   7-  1s   -523.1077
   8-  1s   -523.0790
   9-  1s   -523.2102
  10-  1s   -523.0808
  11-  1s   -523.0603
  12-  1s   -523.0488
  13-  1s   -519.1107
  14-  1s   -519.0204
  15-  1s   -515.9212
  16-  1s   -523.0950
  17-  1s   -523.2621
  18-  1s   -515.8981
  19-  1s   -523.0835
  20-  1s   -523.3830
  21-  1s   -523.1057
  22-  1s   -523.0998
  23-  1s   -523.3971
  24-  1s   -523.2564
  25-  1s  -2780.5070  2s   -256.3615  2p   -195.1029
  26-  1s  -2780.7543  2s   -256.6310  2p   -195.3708
  27-  1s  -2780.8272  2s   -256.7099  2p   -195.4492
  28-  1s  -2780.5910  2s   -256.4466  2p   -195.1880
  29-  1s  -2780.9078  2s   -256.7932  2p   -195.5322
  30-  1s  -2780.7742  2s   -256.6538  2p   -195.3933
  31-  1s -15122.9890  2s  -2037.4429  2p  -1812.0156  3s   -306.9112  3p   -232.8072
       3d   -109.6686
  32-  1s -15122.7716  2s  -2037.2286  2p  -1811.8009  3s   -306.7019  3p   -232.5980
       3d   -109.4596
  33-  1s -15123.4899  2s  -2037.9396  2p  -1812.5130  3s   -307.3971  3p   -233.2929
       3d   -110.1543
  34-  1s -15122.9805  2s  -2037.4380  2p  -1812.0103  3s   -306.9113  3p   -232.8075
       3d   -109.6692
  35-  1s -15123.3102  2s  -2037.7635  2p  -1812.3364  3s   -307.2289  3p   -233.1248
       3d   -109.9863
  36-  1s -15123.4251  2s  -2037.8751  2p  -1812.4484  3s   -307.3332  3p   -233.2290
       3d   -110.0904
  37-  1s -57558.1557  2s  -9718.1345  2p  -8606.6016  3s  -2196.8281  3p  -1857.3675
       3d  -1434.2373  4s   -444.2930  4p   -331.5643  4d   -179.9153  4f    -11.7257
       5s    -52.5113
  38-  1s -57558.1732  2s  -9718.1518  2p  -8606.6189  3s  -2196.8456  3p  -1857.3850
       3d  -1434.2548  4s   -444.3109  4p   -331.5822  4d   -179.9332  4f    -11.7441
       5s    -52.5306
  39-  1s -57557.9438  2s  -9717.9243  2p  -8606.3912  3s  -2196.6188  3p  -1857.1581
       3d  -1434.0280  4s   -444.0848  4p   -331.3562  4d   -179.7074  4f    -11.5184
       5s    -52.3062
  40-  1s -57557.9287  2s  -9717.9095  2p  -8606.3764  3s  -2196.6043  3p  -1857.1436
       3d  -1434.0135  4s   -444.0708  4p   -331.3422  4d   -179.6935  4f    -11.5047
       5s    -52.2931
```

A level's depth is the highest filled level less its own energy:

| Site | Shell | Depth in r²SCAN (eV) | Depth in LAK (eV) |
| --- | --- | --- | --- |
| O1 | 1s | 519.060 | 519.734 |
| O2 | 1s | 519.147 | 519.828 |
| O3 | 1s | 516.091 | 516.731 |
| O4 | 1s | 523.139 | 523.938 |
| O5 | 1s | 522.950 | 523.750 |
| O6 | 1s | 516.081 | 516.724 |
| O7 | 1s | 523.037 | 523.832 |
| O8 | 1s | 523.005 | 523.804 |
| O9 | 1s | 523.139 | 523.935 |
| O10 | 1s | 523.007 | 523.805 |
| O11 | 1s | 522.982 | 523.785 |
| O12 | 1s | 522.976 | 523.774 |
| O13 | 1s | 519.150 | 519.835 |
| O14 | 1s | 519.069 | 519.745 |
| O15 | 1s | 516.019 | 516.646 |
| O16 | 1s | 523.020 | 523.820 |
| O17 | 1s | 523.191 | 523.987 |
| O18 | 1s | 515.998 | 516.623 |
| O19 | 1s | 523.014 | 523.808 |
| O20 | 1s | 523.304 | 524.108 |
| O21 | 1s | 523.034 | 523.830 |
| O22 | 1s | 523.032 | 523.824 |
| O23 | 1s | 523.321 | 524.122 |
| O24 | 1s | 523.182 | 523.981 |
| Cl1 | 2p | 193.179 | 195.828 |
| Cl2 | 2p | 193.469 | 196.096 |
| Cl3 | 2p | 193.539 | 196.174 |
| Cl4 | 2p | 193.257 | 195.913 |
| Cl5 | 2p | 193.615 | 196.257 |
| Cl6 | 2p | 193.481 | 196.118 |
| Rb1 | 3d | 107.313 | 110.393 |
| Rb2 | 3d | 107.102 | 110.184 |
| Rb3 | 3d | 107.791 | 110.879 |
| Rb4 | 3d | 107.289 | 110.394 |
| Rb5 | 3d | 107.606 | 110.711 |
| Rb6 | 3d | 107.727 | 110.815 |
| Er1 | 3d | 1425.565 | 1434.962 |
| Er2 | 3d | 1425.583 | 1434.979 |
| Er3 | 3d | 1425.359 | 1434.753 |
| Er4 | 3d | 1425.347 | 1434.738 |

Its holes are made in a supercell of 120 atoms, in which a hole's images lie at least 9.8 Å away. The electron leaves the cell, whose charge a uniform background cancels.

The charge's images are screened by the electrons' permittivity, which r²SCAN gives, for independent particles and at zero frequency, as:

```
  frequency dependent      REAL DIELECTRIC FUNCTION (independent particle, no local field effects) density-density
     E(ev)        X           Y           Z
  ------------------------------------------------
    0.000000    2.674453    2.660074    3.192092
```

Only the diagonal is shown and used.

With it, Ewald's sum for a point charge in this supercell gives 0.484 eV, which the images have taken off the hole's energy and is added back.

A hole in O1's 1s shell, on a 3×2×1 mesh, with a net moment of 48 μB before it. The net moment is held, since making a hole flips no spin. The hole pulls an empty level down to the valence top or below it, and the gap, which is negative if an empty level of one spin lies under a filled one of the other, goes from 0.20 to 0.09 eV. Electrons flow into that level, and the charge may spread. The settings with the hole are below, and then the last cycles without it and with it.

```
ENCUT = 450
LREAL = Auto
NBANDS = 438
ISMEAR = 0
SIGMA = 0.03
ISPIN = 2
METAGGA = R2SCAN
ICORELEVEL = 2
CLNT = 1
CLN = 1
CLL = 0
CLZ = 1
NELECT = 792.0
NUPDOWN = 48

       N       E                     dE             d eps       ncg     rms          rms(c)
DAV:  23    -0.138081205812E+04    0.62312E-03   -0.31028E-03  8880   0.161E-01    0.660E-02
DAV:  24    -0.138081202779E+04    0.30330E-04   -0.68944E-04  6795   0.947E-02
   1 F= -.13808120E+04 E0= -.13808120E+04  d E =-.964635E-07  mag=    48.0000
the core state eigenenergies are
   1-  1s   -519.9046

       N       E                     dE             d eps       ncg     rms          rms(c)
DAV:  22    -0.150589462176E+04   -0.18185E-03   -0.82408E-04  7875   0.826E-02    0.213E-01
DAV:  23    -0.150589465664E+04   -0.34879E-04   -0.36654E-04  5700   0.855E-02
   1 F= -.15058947E+04 E0= -.15058939E+04  d E =-.148397E-02  mag=    48.0000
```

VASP's list of core levels for the supercell without the hole has it at -519.9046 eV. So the hole adds (-1505.894) − (-1380.812) + (-519.905) + 0.484 = -644.502 eV to the level's depth.

A hole in O6's 1s shell, on a 3×2×1 mesh, with a net moment of 48 μB before it. The net moment is held, since making a hole flips no spin. The settings with the hole are below, and then the last cycles without it and with it.

```
ENCUT = 450
LREAL = Auto
NBANDS = 438
ISMEAR = 0
SIGMA = 0.03
ISPIN = 2
METAGGA = R2SCAN
ICORELEVEL = 2
CLNT = 1
CLN = 1
CLL = 0
CLZ = 1
NELECT = 792.0
NUPDOWN = 48

       N       E                     dE             d eps       ncg     rms          rms(c)
DAV:  23    -0.138080573048E+04    0.26117E-03   -0.83842E-04  7515   0.125E-01    0.586E-02
DAV:  24    -0.138080567717E+04    0.53302E-04   -0.39292E-04  5565   0.909E-02
   1 F= -.13808057E+04 E0= -.13808057E+04  d E =-.112803E-06  mag=    48.0000
the core state eigenenergies are
   1-  1s   -516.9321

       N       E                     dE             d eps       ncg     rms          rms(c)
DAV:  18    -0.150897782095E+04    0.17447E-03   -0.89286E-04  7320   0.911E-02    0.423E-02
DAV:  19    -0.150897773006E+04    0.90892E-04   -0.19949E-04  4560   0.816E-02
   1 F= -.15089777E+04 E0= -.15089777E+04  d E =-.632184E-24  mag=    48.0000
```

VASP's list of core levels for the supercell without the hole has it at -516.9321 eV. So the hole adds (-1508.978) − (-1380.806) + (-516.932) + 0.484 = -644.620 eV to the level's depth.

A hole in O10's 1s shell, on a 3×2×1 mesh, with a net moment of 48 μB before it. The atom's own moment goes from 0.58 to 0.15 μB. The net moment is held, since making a hole flips no spin. The hole pulls an empty level down to the valence top or below it, and the gap, which is negative if an empty level of one spin lies under a filled one of the other, goes from 0.27 to 0.03 eV. Electrons flow into that level, and the charge may spread. The settings with the hole are below, and then the last cycles without it and with it.

```
ENCUT = 450
LREAL = Auto
NBANDS = 438
ISMEAR = 0
SIGMA = 0.1
ISPIN = 2
METAGGA = R2SCAN
ICORELEVEL = 2
CLNT = 1
CLN = 1
CLL = 0
CLZ = 1
NELECT = 792.0
NUPDOWN = 48

       N       E                     dE             d eps       ncg     rms          rms(c)
DAV:  24    -0.138089276163E+04    0.15392E-03   -0.37426E-04  5355   0.105E-01    0.705E-02
DAV:  25    -0.138089270987E+04    0.51758E-04   -0.45138E-04  4920   0.990E-02
   1 F= -.13808927E+04 E0= -.13808863E+04  d E =-.128772E-01  mag=    47.9642
the core state eigenenergies are
   1-  1s   -523.8527

       N       E                     dE             d eps       ncg     rms          rms(c)
DAV:   4    -0.150472230272E+04   -0.32697E-05   -0.37529E-05  4950   0.432E-02    0.353E-02
DAV:   5    -0.150472230329E+04   -0.56799E-06   -0.33542E-05  4815   0.319E-02
   1 F= -.15047223E+04 E0= -.15046906E+04  d E =-.634590E-01  mag=    48.0000
```

VASP's list of core levels for the supercell without the hole has it at -523.8527 eV. So the hole adds (-1504.691) − (-1380.886) + (-523.853) + 0.484 = -647.173 eV to the level's depth.

A hole in Cl1's 2p shell, on a 3×2×1 mesh, with a net moment of 48 μB before it. The net moment is held, since making a hole flips no spin. The hole pulls an empty level down to the valence top or below it, and the gap, which is negative if an empty level of one spin lies under a filled one of the other, goes from 0.20 to 0.02 eV. Electrons flow into that level, and the charge may spread. The settings with the hole are below, and then the last cycles without it and with it.

```
ENCUT = 450
LREAL = Auto
NBANDS = 438
ISMEAR = 0
SIGMA = 0.03
ISPIN = 2
METAGGA = R2SCAN
ICORELEVEL = 2
CLNT = 2
CLN = 2
CLL = 1
CLZ = 1
NELECT = 792.0
NUPDOWN = 48

       N       E                     dE             d eps       ncg     rms          rms(c)
DAV:  23    -0.138081511940E+04    0.57590E-03   -0.18223E-03  8320   0.144E-01    0.757E-02
DAV:  24    -0.138081506911E+04    0.50291E-04   -0.11794E-03  6936   0.112E-01
   1 F= -.13808151E+04 E0= -.13808151E+04  d E =-.124989E-06  mag=    47.9998
the core state eigenenergies are
  73-  1s  -2776.9552  2s   -254.9876  2p   -193.8771

       N       E                     dE             d eps       ncg     rms          rms(c)
DAV:   4    -0.146702372155E+04   -0.15558E-05   -0.18466E-04  4696   0.631E-02    0.586E-02
DAV:   5    -0.146702373822E+04   -0.16678E-04   -0.16035E-04  4624   0.607E-02
   1 F= -.14670237E+04 E0= -.14670185E+04  d E =-.104873E-01  mag=    48.0000
```

VASP's list of core levels for the supercell without the hole has it at -193.8771 eV. So the hole adds (-1467.018) − (-1380.815) + (-193.877) + 0.484 = -279.596 eV to the level's depth.

A hole in Cl2's 2p shell, on a 3×2×1 mesh, with a net moment of 48 μB before it. The net moment is held, since making a hole flips no spin. The hole pulls an empty level down to the valence top or below it, and the gap, which is negative if an empty level of one spin lies under a filled one of the other, goes from 0.20 to 0.08 eV. Electrons flow into that level, and the charge may spread. The settings with the hole are below, and then the last cycles without it and with it.

```
ENCUT = 450
LREAL = Auto
NBANDS = 438
ISMEAR = 0
SIGMA = 0.03
ISPIN = 2
METAGGA = R2SCAN
ICORELEVEL = 2
CLNT = 2
CLN = 2
CLL = 1
CLZ = 1
NELECT = 792.0
NUPDOWN = 48

       N       E                     dE             d eps       ncg     rms          rms(c)
DAV:  23    -0.138081416659E+04    0.58001E-03   -0.19867E-03  8504   0.150E-01    0.739E-02
DAV:  24    -0.138081416452E+04    0.20723E-05   -0.11964E-03  6896   0.104E-01
   1 F= -.13808142E+04 E0= -.13808142E+04  d E =-.128294E-06  mag=    47.9999
the core state eigenenergies are
  73-  1s  -2777.2435  2s   -255.2931  2p   -194.1810

       N       E                     dE             d eps       ncg     rms          rms(c)
DAV:  17    -0.146675873243E+04    0.92823E-03   -0.30920E-03 10320   0.152E-01    0.919E-02
DAV:  18    -0.146675863474E+04    0.97686E-04   -0.10675E-03  7712   0.868E-02
   1 F= -.14667586E+04 E0= -.14667572E+04  d E =-.283539E-02  mag=    48.0000
```

VASP's list of core levels for the supercell without the hole has it at -194.1810 eV. So the hole adds (-1466.757) − (-1380.814) + (-194.181) + 0.484 = -279.640 eV to the level's depth.

A hole in Rb1's 3d shell, on a 3×2×1 mesh, with a net moment of 48 μB before it. The net moment is held, since making a hole flips no spin. The hole pulls an empty level down to the valence top or below it, and the gap, which is negative if an empty level of one spin lies under a filled one of the other, goes from 0.19 to 0.08 eV. Electrons flow into that level, and the charge may spread. The settings with the hole are below, and then the last cycles without it and with it.

```
ENCUT = 450
LREAL = Auto
NBANDS = 439
ISMEAR = 0
SIGMA = 0.03
ISPIN = 2
NELECT = 794.0
METAGGA = R2SCAN
ICORELEVEL = 2
CLNT = 3
CLN = 3
CLL = 2
CLZ = 1
NUPDOWN = 48

       N       E                     dE             d eps       ncg     rms          rms(c)
DAV:  26    -0.138313280983E+04    0.18950E-03   -0.10153E-03  6448   0.124E-01    0.849E-01
DAV:  27    -0.138313271432E+04    0.95508E-04   -0.51046E-04  5448   0.990E-02
   1 F= -.13831327E+04 E0= -.13831327E+04  d E =-.226690E-06  mag=    47.9998
the core state eigenenergies are
  91-  1s -15108.4399  2s  -2030.5150  2p  -1804.2031  3s   -304.3969  3p   -230.5321
       3d   -107.9529

       N       E                     dE             d eps       ncg     rms          rms(c)
DAV:  21    -0.148529938759E+04    0.34555E-03   -0.36335E-04  4784   0.958E-02    0.352E-01
DAV:  22    -0.148529940072E+04   -0.13128E-04   -0.58819E-04  6160   0.871E-02
   1 F= -.14852994E+04 E0= -.14852981E+04  d E =-.252818E-02  mag=    48.0000
```

VASP's list of core levels for the supercell without the hole has it at -107.9529 eV. So the hole adds (-1485.298) − (-1383.133) + (-107.953) + 0.484 = -209.634 eV to the level's depth.

A hole in Rb5's 3d shell, on a 3×2×1 mesh, with a net moment of 48 μB before it. The net moment is held, since making a hole flips no spin. The hole pulls an empty level down to the valence top or below it, and the gap, which is negative if an empty level of one spin lies under a filled one of the other, goes from 0.20 to 0.08 eV. Electrons flow into that level, and the charge may spread. The settings with the hole are below, and then the last cycles without it and with it.

```
ENCUT = 450
LREAL = Auto
NBANDS = 439
ISMEAR = 0
SIGMA = 0.03
ISPIN = 2
NELECT = 794.0
METAGGA = R2SCAN
ICORELEVEL = 2
CLNT = 3
CLN = 3
CLL = 2
CLZ = 1
NUPDOWN = 48

       N       E                     dE             d eps       ncg     rms          rms(c)
DAV:  26    -0.138312297417E+04    0.27205E-03   -0.12376E-03  6896   0.121E-01    0.153E-01
DAV:  27    -0.138312296506E+04    0.91094E-05   -0.40150E-04  5032   0.954E-02
   1 F= -.13831230E+04 E0= -.13831230E+04  d E =-.101333E-06  mag=    47.9993
the core state eigenenergies are
  91-  1s -15108.7551  2s  -2030.8279  2p  -1804.5164  3s   -304.7041  3p   -230.8392
       3d   -108.2600

       N       E                     dE             d eps       ncg     rms          rms(c)
DAV:  32    -0.148502281179E+04    0.34787E-03   -0.47461E-04  5336   0.865E-02    0.446E-01
DAV:  33    -0.148502271526E+04    0.96532E-04   -0.50840E-04  5448   0.867E-02
   1 F= -.14850227E+04 E0= -.14850217E+04  d E =-.202440E-02  mag=    48.0000
```

VASP's list of core levels for the supercell without the hole has it at -108.2600 eV. So the hole adds (-1485.022) − (-1383.123) + (-108.260) + 0.484 = -209.674 eV to the level's depth.

A hole in Er1's 3d shell, on a 3×2×1 mesh, with a net moment of 48 μB before it. The net moment is held, since making a hole flips no spin. The settings with the hole are below, and then the last cycles without it and with it.

```
ENCUT = 450
LREAL = Auto
NBANDS = 438
ISMEAR = 0
SIGMA = 0.03
ISPIN = 2
METAGGA = R2SCAN
ICORELEVEL = 2
CLNT = 4
CLN = 3
CLL = 2
CLZ = 1
NELECT = 792.0
NUPDOWN = 48

       N       E                     dE             d eps       ncg     rms          rms(c)
DAV:  24    -0.138081349735E+04    0.57139E-04   -0.12563E-03  7000   0.112E-01    0.569E-02
DAV:  25    -0.138081351603E+04   -0.18679E-04   -0.21472E-04  4584   0.757E-02
   1 F= -.13808135E+04 E0= -.13808135E+04  d E =-.123778E-06  mag=    47.9997
the core state eigenenergies are
 109-  1s -57528.4268  2s  -9701.1283  2p  -8587.9571  3s  -2190.5439  3p  -1850.6730
       3d  -1426.2857  4s   -441.8445  4p   -329.1471  4d   -177.6677  4f    -10.7515
       5s    -53.1741

       N       E                     dE             d eps       ncg     rms          rms(c)
DAV:  16    -0.136780857877E+04    0.16725E-03   -0.33773E-04  4656   0.945E-02    0.412E-02
DAV:  17    -0.136780847467E+04    0.10410E-03   -0.23932E-04  4256   0.855E-02
   1 F= -.13678085E+04 E0= -.13678085E+04  d E =-.168122E-32  mag=    48.0000
```

VASP's list of core levels for the supercell without the hole has it at -1426.2857 eV. So the hole adds (-1367.808) − (-1380.814) + (-1426.286) + 0.484 = -1412.796 eV to the level's depth.

A hole in Er3's 3d shell, on a 3×2×1 mesh, with a net moment of 48 μB before it. The net moment is held, since making a hole flips no spin. The settings with the hole are below, and then the last cycles without it and with it.

```
ENCUT = 450
LREAL = Auto
NBANDS = 438
ISMEAR = 0
SIGMA = 0.03
ISPIN = 2
METAGGA = R2SCAN
ICORELEVEL = 2
CLNT = 4
CLN = 3
CLL = 2
CLZ = 1
NELECT = 792.0
NUPDOWN = 48

       N       E                     dE             d eps       ncg     rms          rms(c)
DAV:  24    -0.138081349735E+04    0.57139E-04   -0.12563E-03  7000   0.112E-01    0.569E-02
DAV:  25    -0.138081351603E+04   -0.18680E-04   -0.21472E-04  4584   0.757E-02
   1 F= -.13808135E+04 E0= -.13808135E+04  d E =-.123778E-06  mag=    47.9997
the core state eigenenergies are
 109-  1s -57528.2225  2s  -9700.9249  2p  -8587.7537  3s  -2190.3404  3p  -1850.4694
       3d  -1426.0823  4s   -441.6404  4p   -328.9429  4d   -177.4635  4f    -10.5470
       5s    -52.9693

       N       E                     dE             d eps       ncg     rms          rms(c)
DAV:  25    -0.136800565037E+04    0.18510E-03   -0.68894E-04  6424   0.108E-01    0.368E-02
DAV:  26    -0.136800564902E+04    0.13438E-05   -0.47020E-04  5488   0.849E-02
   1 F= -.13680056E+04 E0= -.13680056E+04  d E =-.109250E-17  mag=    48.0000
```

VASP's list of core levels for the supercell without the hole has it at -1426.0823 eV. So the hole adds (-1368.006) − (-1380.814) + (-1426.082) + 0.484 = -1412.790 eV to the level's depth.

| Site | Depth (eV) | Hole taken from | What it adds (eV) | Sum (eV) |
| --- | --- | --- | --- | --- |
| O1 | 519.060 | O1 | -644.502 | -125.442 |
| O2 | 519.147 | O1 | -644.502 | -125.356 |
| O3 | 516.091 | O6 | -644.620 | -128.528 |
| O4 | 523.139 | O10 | -647.173 | -124.034 |
| O5 | 522.950 | O10 | -647.173 | -124.223 |
| O6 | 516.081 | O6 | -644.620 | -128.539 |
| O7 | 523.037 | O10 | -647.173 | -124.136 |
| O8 | 523.005 | O10 | -647.173 | -124.168 |
| O9 | 523.139 | O10 | -647.173 | -124.034 |
| O10 | 523.007 | O10 | -647.173 | -124.166 |
| O11 | 522.982 | O10 | -647.173 | -124.191 |
| O12 | 522.976 | O10 | -647.173 | -124.197 |
| O13 | 519.150 | O1 | -644.502 | -125.353 |
| O14 | 519.069 | O1 | -644.502 | -125.433 |
| O15 | 516.019 | O6 | -644.620 | -128.601 |
| O16 | 523.020 | O10 | -647.173 | -124.153 |
| O17 | 523.191 | O10 | -647.173 | -123.982 |
| O18 | 515.998 | O6 | -644.620 | -128.622 |
| O19 | 523.014 | O10 | -647.173 | -124.159 |
| O20 | 523.304 | O10 | -647.173 | -123.869 |
| O21 | 523.034 | O10 | -647.173 | -124.139 |
| O22 | 523.032 | O10 | -647.173 | -124.140 |
| O23 | 523.321 | O10 | -647.173 | -123.852 |
| O24 | 523.182 | O10 | -647.173 | -123.990 |
| Cl1 | 193.179 | Cl1 | -279.596 | -86.417 |
| Cl2 | 193.469 | Cl2 | -279.640 | -86.171 |
| Cl3 | 193.539 | Cl2 | -279.640 | -86.101 |
| Cl4 | 193.257 | Cl1 | -279.596 | -86.340 |
| Cl5 | 193.615 | Cl2 | -279.640 | -86.025 |
| Cl6 | 193.481 | Cl2 | -279.640 | -86.159 |
| Rb1 | 107.313 | Rb1 | -209.634 | -102.321 |
| Rb2 | 107.102 | Rb1 | -209.634 | -102.532 |
| Rb3 | 107.791 | Rb5 | -209.674 | -101.884 |
| Rb4 | 107.289 | Rb1 | -209.634 | -102.345 |
| Rb5 | 107.606 | Rb5 | -209.674 | -102.069 |
| Rb6 | 107.727 | Rb5 | -209.674 | -101.947 |
| Er1 | 1425.565 | Er1 | -1412.796 | 12.768 |
| Er2 | 1425.583 | Er1 | -1412.796 | 12.786 |
| Er3 | 1425.359 | Er3 | -1412.790 | 12.569 |
| Er4 | 1425.347 | Er3 | -1412.790 | 12.557 |

### O2, a competing phase

Within 0.02 Å its space group is Pna21, and its cell of 8 atoms has these vectors in Å, which fix x, y and z: a₁ = (-3.2694, 0.0000, 0.0031); a₂ = (-0.0024, 0.0000, -3.9400); a₃ = (0.0000, -10.2907, 0.0000). Each atom's number in VASP's tables for this cell (a supercell has its own), its site and its fractional coordinates are:

```
  1 O1    0.50385 0.51022 0.83629
  2 O1    0.50349 0.51182 0.33664
  3 O2    0.99639 0.23983 0.58485
  4 O2    0.99726 0.78320 0.08478
  5 O2    0.49639 0.73983 0.41515
  6 O2    0.49726 0.28320 0.91522
  7 O1    0.00385 0.01022 0.16371
  8 O1    0.00349 0.01182 0.66336
```

| Site | Atoms in the cell | Neighbours (within 1.2 times either atom's nearest, as they are or scaled by covalent radii, with no atom but hydrogen between; a cation among anions lists only those) |
| --- | --- | --- |
| O1 | 4 | 1 O at 1.21 Å |
| O2 | 4 | 1 O at 1.21 Å |

The ground state in r²SCAN, on a 7×6×3 mesh, where the highest filled level is at -2.1304 and the lowest empty one at 0.0232 eV. Its core levels, by atom, are:

```
       N       E                     dE             d eps       ncg     rms          rms(c)
DAV:  18    -0.482702776279E+02   -0.91598E-06   -0.21224E-07  5564   0.645E-03
   1 F= -.48270278E+02 E0= -.48270278E+02  d E =-.372479E-17  mag=     8.0000

the core state eigenenergies are
   1-  1s   -522.8505
   2-  1s   -522.8503
   3-  1s   -522.8398
   4-  1s   -522.8401
   5-  1s   -522.8398
   6-  1s   -522.8401
   7-  1s   -522.8505
   8-  1s   -522.8503
```

The ground state in LAK, on a 7×6×3 mesh, where the highest filled level is at -2.2058 and the lowest empty one at 0.0197 eV. Its core levels, by atom, are:

```
       N       E                     dE             d eps       ncg     rms          rms(c)
DAV:  21    -0.385562140189E+02   -0.14689E-05   -0.49271E-08  4196   0.287E-03
   1 F= -.38556214E+02 E0= -.38556214E+02  d E =-.664670E-12  mag=     8.0000

the core state eigenenergies are
   1-  1s   -523.6684
   2-  1s   -523.6685
   3-  1s   -523.6563
   4-  1s   -523.6560
   5-  1s   -523.6563
   6-  1s   -523.6560
   7-  1s   -523.6684
   8-  1s   -523.6685
```

A level's depth is the highest filled level less its own energy:

| Site | Shell | Depth in r²SCAN (eV) | Depth in LAK (eV) |
| --- | --- | --- | --- |
| O1 | 1s | 520.720 | 521.463 |
| O2 | 1s | 520.710 | 521.450 |

Its holes are made in a supercell of 48 atoms, in which a hole's images lie at least 8.5 Å away. The electron leaves the cell, whose charge a uniform background cancels.

The charge's images are screened by the electrons' permittivity, which r²SCAN gives, for independent particles and at zero frequency, as:

```
  frequency dependent      REAL DIELECTRIC FUNCTION (independent particle, no local field effects) density-density
     E(ev)        X           Y           Z
  ------------------------------------------------
    0.000000    1.571969    2.101828    2.213835
```

Only the diagonal is shown and used.

With it, Ewald's sum for a point charge in this supercell gives 1.128 eV, which the images have taken off the hole's energy and is added back.

A hole in O2's 1s shell, on a 3×2×2 mesh, with a net moment of 48 μB before it. The atom's own moment goes from 0.58 to 0.32 μB. The net moment is held, since making a hole flips no spin. The hole pulls an empty level down to the valence top or below it, and the gap, which is negative if an empty level of one spin lies under a filled one of the other, goes from 2.15 to -3.96 eV. Electrons flow into that level, and the charge may spread. The settings with the hole are below, and then the last cycles without it and with it.

```
ENCUT = 450
LREAL = Auto
NBANDS = 176
ISMEAR = 0
SIGMA = 0.1
ISPIN = 2
METAGGA = R2SCAN
ICORELEVEL = 2
CLNT = 1
CLN = 1
CLL = 0
CLZ = 1
NELECT = 288.0
NUPDOWN = 48

       N       E                     dE             d eps       ncg     rms          rms(c)
DAV:  14    -0.285314033478E+03    0.51341E-04   -0.55501E-04  6459   0.742E-02    0.495E-02
DAV:  15    -0.285313988326E+03    0.45153E-04   -0.16666E-04  4641   0.366E-02
   1 F= -.28531399E+03 E0= -.28531399E+03  d E =-.597774E-12  mag=    48.0000
the core state eigenenergies are
   1-  1s   -523.6764

       N       E                     dE             d eps       ncg     rms          rms(c)
DAV:  32    -0.405033131036E+03   -0.93267E-04   -0.59286E-05  3759   0.242E-02    0.860E-02
DAV:  33    -0.405033155812E+03   -0.24776E-04   -0.30552E-05  3750   0.194E-02
   1 F= -.40503316E+03 E0= -.40501553E+03  d E =-.352587E-01  mag=    48.0000
```

VASP's list of core levels for the supercell without the hole has it at -523.6764 eV. So the hole adds (-405.016) − (-285.314) + (-523.676) + 1.128 = -642.250 eV to the level's depth.

| Site | Depth (eV) | Hole taken from | What it adds (eV) | Sum (eV) |
| --- | --- | --- | --- | --- |
| O1 | 520.720 | O2 | -642.250 | -121.530 |
| O2 | 520.710 | O2 | -642.250 | -121.540 |

### RbCl, a competing phase

Within 0.02 Å its space group is Fm-3m, and its cell of 2 atoms has these vectors in Å, which fix x, y and z: a₁ = (0.0000, 3.2767, 3.2767); a₂ = (3.2767, 0.0000, 3.2767); a₃ = (3.2767, 3.2767, 0.0000). Each atom's number in VASP's tables for this cell (a supercell has its own), its site and its fractional coordinates are:

```
  1 Cl1   0.50000 0.50000 0.50000
  2 Rb1   0.00000 0.00000 0.00000
```

| Site | Atoms in the cell | Neighbours (within 1.2 times either atom's nearest, as they are or scaled by covalent radii, with no atom but hydrogen between; a cation among anions lists only those) |
| --- | --- | --- |
| Cl1 | 1 | 6 Rb at 3.28 Å |
| Rb1 | 1 | 6 Cl at 3.28 Å; 12 Rb at 4.63 Å |

The ground state in r²SCAN, on a 6×6×6 mesh, where the highest filled level is at -1.6449 and the lowest empty one at 4.0073 eV. Its core levels, by atom, are:

```
       N       E                     dE             d eps       ncg     rms          rms(c)
DAV:   9    -0.266302964457E+02   -0.14035E-06   -0.44812E-08   464   0.152E-03
   1 F= -.26630296E+02 E0= -.26630296E+02  d E =-.303828E-12

the core state eigenenergies are
   1-  1s  -2776.5664  2s   -254.5991  2p   -193.4885
   2-  1s -15108.0538  2s  -2030.1287  2p  -1803.8170  3s   -304.0065  3p   -230.1416
       3d   -107.5627
```

The ground state in LAK, on a 6×6×6 mesh, where the highest filled level is at -1.7505 and the lowest empty one at 3.7061 eV. Its core levels, by atom, are:

```
       N       E                     dE             d eps       ncg     rms          rms(c)
DAV:  18     0.135982234327E+02   -0.17477E-06   -0.18467E-08   288   0.126E-03
   1 F= 0.13598223E+02 E0= 0.13598223E+02  d E =-.724116E-11

the core state eigenenergies are
   1-  1s  -2781.5605  2s   -257.4176  2p   -196.1589
   2-  1s -15123.9805  2s  -2038.4326  2p  -1813.0057  3s   -307.8940  3p   -233.7899
       3d   -110.6514
```

A level's depth is the highest filled level less its own energy:

| Site | Shell | Depth in r²SCAN (eV) | Depth in LAK (eV) |
| --- | --- | --- | --- |
| Cl1 | 2p | 191.844 | 194.408 |
| Rb1 | 3d | 105.918 | 108.901 |

Its holes are made in a supercell of 26 atoms, in which a hole's images lie at least 10.4 Å away. The electron leaves the cell, whose charge a uniform background cancels.

The charge's images are screened by the electrons' permittivity, which r²SCAN gives, for independent particles and at zero frequency, as:

```
  frequency dependent      REAL DIELECTRIC FUNCTION (independent particle, no local field effects) density-density
     E(ev)        X           Y           Z          XY          YZ          ZX
  --------------------------------------------------------------------------------------------------------------
    0.000000    2.516472    2.516472    2.516472   -0.000000    0.000000    0.000000
```

With it, Ewald's sum for a point charge in this supercell gives 0.850 eV, which the images have taken off the hole's energy and is added back.

A hole in Cl1's 2p shell, on a 2×2×2 mesh. The settings with the hole are below, and then the last cycles without it and with it.

```
ENCUT = 450
LREAL = Auto
NBANDS = 99
ISMEAR = 0
SIGMA = 0.03
METAGGA = R2SCAN
ICORELEVEL = 2
CLNT = 1
CLN = 2
CLL = 1
CLZ = 1
NELECT = 182.0

       N       E                     dE             d eps       ncg     rms          rms(c)
DAV:   6    -0.316320039275E+03   -0.49562E-04   -0.22309E-05   500   0.177E-02    0.410E-03
DAV:   7    -0.316320043018E+03   -0.37424E-05   -0.57452E-06   472   0.796E-03
   1 F= -.31632004E+03 E0= -.31632004E+03  d E =-.397368E-12
the core state eigenenergies are
   1-  1s  -2778.5868  2s   -256.6234  2p   -195.5125

       N       E                     dE             d eps       ncg     rms          rms(c)
DAV:  11    -0.401117762220E+03   -0.26368E-03   -0.15621E-03   848   0.104E-01    0.693E-02
DAV:  12    -0.401117752479E+03    0.97409E-05   -0.17082E-04   768   0.369E-02
   1 F= -.40111775E+03 E0= -.40111775E+03  d E =-.138479E-16
```

VASP's list of core levels for the supercell without the hole has it at -195.5125 eV. So the hole adds (-401.118) − (-316.320) + (-195.512) + 0.850 = -279.460 eV to the level's depth.

A hole in Rb1's 3d shell, on a 2×2×2 mesh. The settings with the hole are below, and then the last cycles without it and with it.

```
ENCUT = 450
LREAL = Auto
NBANDS = 100
ISMEAR = 0
SIGMA = 0.03
NELECT = 184.0
METAGGA = R2SCAN
ICORELEVEL = 2
CLNT = 2
CLN = 3
CLL = 2
CLZ = 1

       N       E                     dE             d eps       ncg     rms          rms(c)
DAV:   7    -0.318611132831E+03   -0.68540E-04   -0.20323E-04   744   0.534E-02    0.484E-02
DAV:   8    -0.318611129046E+03    0.37850E-05   -0.44220E-05   704   0.232E-02
   1 F= -.31861113E+03 E0= -.31861113E+03  d E =-.134793E-21
the core state eigenenergies are
  14-  1s -15109.9257  2s  -2031.9991  2p  -1805.6875  3s   -305.8744  3p   -232.0094
       3d   -109.4303

       N       E                     dE             d eps       ncg     rms          rms(c)
DAV:  16    -0.419555952228E+03    0.63421E-04   -0.75977E-05   648   0.247E-02    0.985E-02
DAV:  17    -0.419555942484E+03    0.97449E-05   -0.88290E-06   496   0.109E-02
   1 F= -.41955594E+03 E0= -.41955594E+03  d E =-.235894E-15
```

VASP's list of core levels for the supercell without the hole has it at -109.4303 eV. So the hole adds (-419.556) − (-318.611) + (-109.430) + 0.850 = -209.525 eV to the level's depth.

| Site | Depth (eV) | Hole taken from | What it adds (eV) | Sum (eV) |
| --- | --- | --- | --- | --- |
| Cl1 | 191.844 | Cl1 | -279.460 | -87.616 |
| Rb1 | 105.918 | Rb1 | -209.525 | -103.607 |

### Shifts

The mean of O's sums in O2, weighted by atoms, is -121.535 eV. So O1's line lies at -125.442 − (-121.535) = -3.91 eV from it. The column without the hole is the same difference of the depths alone, and the error bar is how much that changes in LAK.

| Element | Reference | Mean of its sums (eV) |
| --- | --- | --- |
| O | O2 | -121.535 |
| Cl | RbCl | -87.616 |
| Rb | RbCl | -103.607 |

| Line | Phase | Site | Atoms | Reference | Shift (eV) | That shell's level, without the hole (eV) | Own hole |
| --- | --- | --- | --- | --- | --- | --- | --- |
| O 1s | S9 | O1 | 1 | O2 | -3.91 ± 0.71 | -1.65 | yes |
| O 1s | S9 | O2 | 1 | O2 | -3.82 ± 0.70 | -1.57 | no |
| O 1s | S9 | O3 | 1 | O2 | -6.99 ± 0.75 | -4.62 | no |
| O 1s | S9 | O4 | 1 | O2 | -2.50 ± 0.70 | +2.42 | no |
| O 1s | S9 | O5 | 1 | O2 | -2.69 ± 0.70 | +2.24 | no |
| O 1s | S9 | O6 | 1 | O2 | -7.00 ± 0.74 | -4.63 | yes |
| O 1s | S9 | O7 | 1 | O2 | -2.60 ± 0.70 | +2.32 | no |
| O 1s | S9 | O8 | 1 | O2 | -2.63 ± 0.70 | +2.29 | no |
| O 1s | S9 | O9 | 1 | O2 | -2.50 ± 0.70 | +2.42 | no |
| O 1s | S9 | O10 | 1 | O2 | -2.63 ± 0.70 | +2.29 | yes |
| O 1s | S9 | O11 | 1 | O2 | -2.66 ± 0.71 | +2.27 | no |
| O 1s | S9 | O12 | 1 | O2 | -2.66 ± 0.70 | +2.26 | no |
| O 1s | S9 | O13 | 1 | O2 | -3.82 ± 0.70 | -1.57 | no |
| O 1s | S9 | O14 | 1 | O2 | -3.90 ± 0.71 | -1.65 | no |
| O 1s | S9 | O15 | 1 | O2 | -7.07 ± 0.76 | -4.70 | no |
| O 1s | S9 | O16 | 1 | O2 | -2.62 ± 0.70 | +2.30 | no |
| O 1s | S9 | O17 | 1 | O2 | -2.45 ± 0.70 | +2.48 | no |
| O 1s | S9 | O18 | 1 | O2 | -7.09 ± 0.76 | -4.72 | no |
| O 1s | S9 | O19 | 1 | O2 | -2.62 ± 0.70 | +2.30 | no |
| O 1s | S9 | O20 | 1 | O2 | -2.33 ± 0.71 | +2.59 | no |
| O 1s | S9 | O21 | 1 | O2 | -2.60 ± 0.70 | +2.32 | no |
| O 1s | S9 | O22 | 1 | O2 | -2.61 ± 0.69 | +2.32 | no |
| O 1s | S9 | O23 | 1 | O2 | -2.32 ± 0.70 | +2.61 | no |
| O 1s | S9 | O24 | 1 | O2 | -2.46 ± 0.70 | +2.47 | no |
| O 1s | O2 | O1 | 4 | O2 | +0.01 ± <0.01 | +0.01 | no |
| O 1s | O2 | O2 | 4 | O2 | -0.01 ± <0.01 | -0.01 | yes |
| Cl 2p | S9 | Cl1 | 1 | RbCl | +1.20 ± 0.57 | +1.34 | yes |
| Cl 2p | S9 | Cl2 | 1 | RbCl | +1.45 ± 0.55 | +1.63 | yes |
| Cl 2p | S9 | Cl3 | 1 | RbCl | +1.52 ± 0.55 | +1.70 | no |
| Cl 2p | S9 | Cl4 | 1 | RbCl | +1.28 ± 0.58 | +1.41 | no |
| Cl 2p | S9 | Cl5 | 1 | RbCl | +1.59 ± 0.56 | +1.77 | no |
| Cl 2p | S9 | Cl6 | 1 | RbCl | +1.46 ± 0.56 | +1.64 | no |
| Rb 3d | S9 | Rb1 | 1 | RbCl | +1.29 ± 0.58 | +1.40 | yes |
| Rb 3d | S9 | Rb2 | 1 | RbCl | +1.07 ± 0.58 | +1.18 | no |
| Rb 3d | S9 | Rb3 | 1 | RbCl | +1.72 ± 0.59 | +1.87 | no |
| Rb 3d | S9 | Rb4 | 1 | RbCl | +1.26 ± 0.61 | +1.37 | no |
| Rb 3d | S9 | Rb5 | 1 | RbCl | +1.54 ± 0.61 | +1.69 | yes |
| Rb 3d | S9 | Rb6 | 1 | RbCl | +1.66 ± 0.59 | +1.81 | no |

Where a hole closes the gap in one of two crystals that are compared, that crystal's correction for images is added to the ± of that line's shifts and spacings, and where it does in both, the difference between their corrections is.

The spacing of two elements' lines needs no valence top, and no correction for images while both holes stay compact, so its change from a competing phase is the surer mark. Its error bar is how much the same change, taken from the depths alone, differs in LAK.

| Lines | Phase | Competing phase | Difference of the mean sums (eV) | The same in the competing phase (eV) | Change (eV) |
| --- | --- | --- | --- | --- | --- |
| Rb 3d − Cl 2p | S9 | RbCl | -15.981 | -15.991 | +0.01 ± 0.52 |

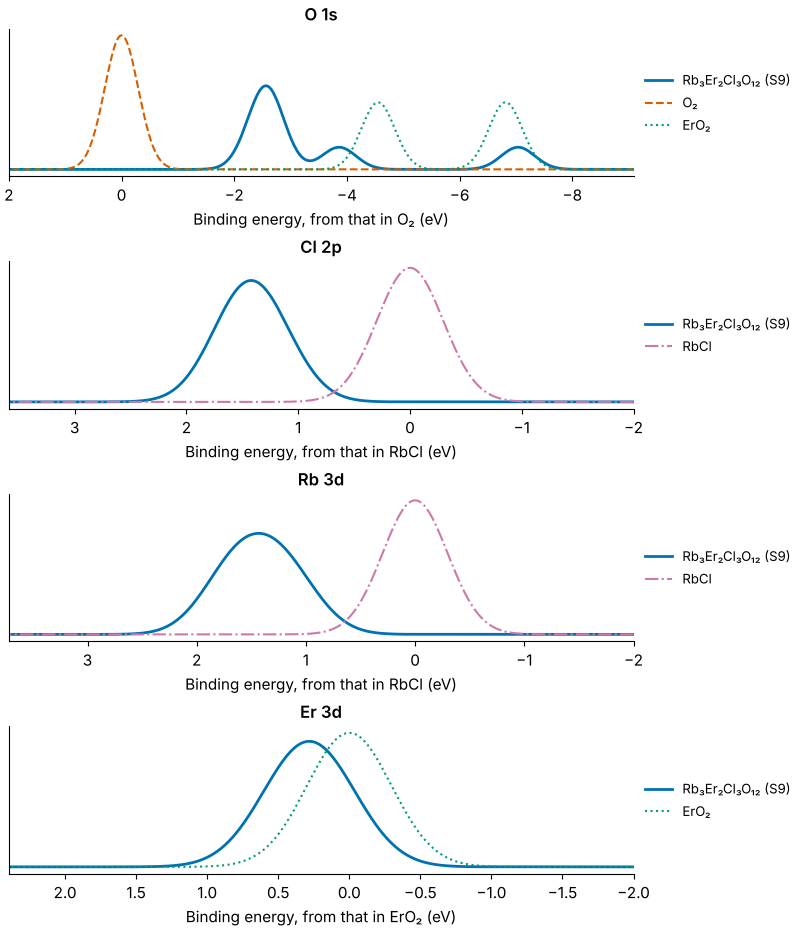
The core-level photoemission lines of Rb3Er2Cl3O12 (S9) and of its competing phases, with a core hole, in r²SCAN. Each crystal's energies are counted from its own valence top, or Fermi level if it has no gap, so unless both are metals, an offset between two crystals' lines includes the difference between those zeros. Each panel's zero is the mean line of the phase that its axis names. Lines are drawn 0.7 eV wide, without spin–orbit partners or satellites.

Each is the whole time from the start to the converged result. Like runs can differ several times over from one machine to another.

```
```

## Valence photoemission of Rb3Er2Cl3O12, polymorph S9

An X-ray ejects a valence electron from close to a nucleus, where its orbital is much as in the free atom. So the spectrum is the density of filled states, with each element's s, p, d and f parts weighted by that atomic shell's cross-section: I(E) = Σ (σ/s) × D(E), with s the share that is explained below. The weights fall at different rates as the photons harden, so two photon energies tell the orbitals apart.

The states are from r²SCAN, at a cutoff of 500 eV, on the structure that r²SCAN+rVV10 relaxed, and are repeated in LAK, a meta-GGA of another design, for an error bar. Their energies are Kohn–Sham levels, which put localised bands at too small a binding energy. Spin–orbit splitting, satellites, lifetimes and the angle of emission are left out. Spectra are broadened to 0.6 eV at half height.

A cross-section is for a whole electron, while D(E) counts only the part of each state that lies inside the atoms' spheres. So each cross-section is divided by the share of the free atom's orbital that lies inside the same sphere. That is rough where the share is small, as for a cation's empty outer shells.

Nothing bound by more than 34 eV is shown. The line of Er 4f is missing too, since that shell is frozen, though it would lie among these bands and could be the tallest.

Polymorph S9 has the space group P1 and 40 atoms in its cell. The 4f shell of Er is frozen in the core, without spin.

Spins in S9 are parallel (ferromagnetic), as relaxed, which need not be the lowest order; in O2 are parallel (ferromagnetic), as relaxed, which need not be the lowest order. No phase here has a Hubbard U.

They made up the lowest mixture of competing phases at 0 K in the learned potential of the structure search. DFT may favour another mixture, so a sample that split could hold other phases, with other spectra.

The cross-sections are calculated for free atoms in their ground configurations, in the Hartree–Fock–Slater model, without relativity. For each electron of a shell l they are σ = (4π²αω/3)[l R(l − 1)² + (l + 1) R(l + 1)²]/(2l + 1), with R the radial dipole integral to the continuum. Each orbital is given the cross-section of the element's outermost shell of that kind. Where the filled s or p shell beneath is in the valence too, states within 6 eV of that deep band's peak are given the deep shell's cross-section instead. A d or f part with no such shell in the valence is mostly the neighbours' tails, and gets no weight.

| Shell | Level in the free atom (eV) | Barns per electron at 1.5 keV | Barns per electron at 6 keV | Radius set for the sphere (Å) | Share inside it |
| --- | --- | --- | --- | --- | --- |
| O 2s | -29.2 | 934 | 18.3 | 0.85 | 0.85 |
| O 2p | -14.2 | 63.5 | 0.31 | 0.85 | 0.778 |
| Cl 3s | -24.7 | 1230 | 44.4 | 1.1 | 0.851 |
| Cl 3p | -12.3 | 378 | 3.89 | 1.1 | 0.719 |
| Rb 5s | -4.0 | 94.8 | 5.84 | 1.45 | 0.0643 |
| Rb 4s | -35.6 | 1690 | 105 | 1.45 | 0.981 |
| Rb 5p | -2.5 | 39.7 | 1.16 | 1.45 | 0.0171 |
| Rb 4p | -20.1 | 1380 | 40.5 | 1.45 | 0.94 |
| Rb 4d | -1.8 | 39.5 | 0.28 | 1.45 | 0.128 |
| Er 6s | -5.1 | 170 | 12.6 | 1.45 | 0.146 |
| Er 6p | -2.9 | 71.7 | 4.4 | 1.45 | 0.0349 |
| Er 5p | -29.9 | 1940 | 119 | 1.45 | 0.973 |
| Er 5d | -4.1 | 707 | 18.3 | 1.45 | 0.619 |

### Rb3Er2Cl3O12, polymorph S9

In r²SCAN, on a 5×4×2 mesh, the highest filled level is at 0.8332 eV. The settings and the last cycles are below, and then, as a sample of VASP's projections, those of the highest filled band of spin up at the first k-point. The atoms are 24 O, 6 Cl, 6 Rb, 4 Er, in that order.

```
ENCUT = 500
ISMEAR = 0
SIGMA = 0.03
ISPIN = 2
METAGGA = R2SCAN
LORBIT = 1
RWIGS = 0.85 1.1 1.45 1.45

       N       E                     dE             d eps       ncg     rms          rms(c)
DAV:  25    -0.475705706990E+03    0.83963E-04   -0.87415E-04 24864   0.121E-01    0.165E-01
DAV:  26    -0.475705708661E+03   -0.16713E-05   -0.23844E-04 18712   0.753E-02
   1 F= -.47570571E+03 E0= -.47570571E+03  d E =-.832200E-10  mag=    16.0003

band   146 # energy    0.82897077 # occ.  1.00000000
ion      s     py     pz     px    dxy    dyz    dz2    dxz  x2-y2  fy3x2   fxyz   fyz2    fz3   fxz2   fzx2    fx3    tot
    1  0.000  0.000  0.000  0.001  0.000  0.000  0.000  0.000  0.000  0.000  0.000  0.000  0.000  0.000  0.000  0.000  0.001
    2  0.000  0.004  0.001  0.000  0.000  0.000  0.000  0.000  0.000  0.000  0.000  0.000  0.000  0.000  0.000  0.000  0.006
    3  0.000  0.042  0.053  0.006  0.000  0.000  0.000  0.000  0.000  0.000  0.000  0.000  0.000  0.000  0.000  0.000  0.102
    4  0.000  0.000  0.000  0.000  0.000  0.000  0.000  0.000  0.000  0.000  0.000  0.000  0.000  0.000  0.000  0.000  0.000
    5  0.000  0.000  0.000  0.000  0.000  0.000  0.000  0.000  0.000  0.000  0.000  0.000  0.000  0.000  0.000  0.000  0.000
    6  0.000  0.042  0.053  0.006  0.000  0.000  0.000  0.000  0.000  0.000  0.000  0.000  0.000  0.000  0.000  0.000  0.101
    7  0.000  0.000  0.000  0.000  0.000  0.000  0.000  0.000  0.000  0.000  0.000  0.000  0.000  0.000  0.000  0.000  0.000
    8  0.000  0.000  0.000  0.000  0.000  0.000  0.000  0.000  0.000  0.000  0.000  0.000  0.000  0.000  0.000  0.000  0.000
    9  0.000  0.000  0.000  0.000  0.000  0.000  0.000  0.000  0.000  0.000  0.000  0.000  0.000  0.000  0.000  0.000  0.000
   10  0.000  0.000  0.000  0.000  0.000  0.000  0.000  0.000  0.000  0.000  0.000  0.000  0.000  0.000  0.000  0.000  0.000
   11  0.000  0.000  0.000  0.000  0.000  0.000  0.000  0.000  0.000  0.000  0.000  0.000  0.000  0.000  0.000  0.000  0.000
   12  0.000  0.000  0.000  0.000  0.000  0.000  0.000  0.000  0.000  0.000  0.000  0.000  0.000  0.000  0.000  0.000  0.000
   13  0.000  0.004  0.001  0.000  0.000  0.000  0.000  0.000  0.000  0.000  0.000  0.000  0.000  0.000  0.000  0.000  0.005
   14  0.000  0.000  0.000  0.001  0.000  0.000  0.000  0.000  0.000  0.000  0.000  0.000  0.000  0.000  0.000  0.000  0.002
   15  0.000  0.171  0.019  0.032  0.000  0.000  0.000  0.000  0.000  0.000  0.000  0.000  0.000  0.000  0.000  0.000  0.223
   16  0.000  0.000  0.000  0.000  0.000  0.000  0.000  0.000  0.000  0.000  0.000  0.000  0.000  0.000  0.000  0.000  0.000
   17  0.000  0.000  0.000  0.000  0.000  0.000  0.000  0.000  0.000  0.000  0.000  0.000  0.000  0.000  0.000  0.000  0.000
   18  0.000  0.169  0.021  0.032  0.000  0.000  0.000  0.000  0.000  0.000  0.000  0.000  0.000  0.000  0.000  0.000  0.223
   19  0.000  0.000  0.000  0.000  0.000  0.000  0.000  0.000  0.000  0.000  0.000  0.000  0.000  0.000  0.000  0.000  0.000
   20  0.000  0.000  0.000  0.000  0.000  0.000  0.000  0.000  0.000  0.000  0.000  0.000  0.000  0.000  0.000  0.000  0.000
   21  0.000  0.000  0.000  0.000  0.000  0.000  0.000  0.000  0.000  0.000  0.000  0.000  0.000  0.000  0.000  0.000  0.000
   22  0.000  0.000  0.000  0.000  0.000  0.000  0.000  0.000  0.000  0.000  0.000  0.000  0.000  0.000  0.000  0.000  0.000
   23  0.000  0.000  0.000  0.000  0.000  0.000  0.000  0.000  0.000  0.000  0.000  0.000  0.000  0.000  0.000  0.000  0.000
   24  0.000  0.000  0.000  0.000  0.000  0.000  0.000  0.000  0.000  0.000  0.000  0.000  0.000  0.000  0.000  0.000  0.000
   25  0.000  0.000  0.000  0.000  0.000  0.000  0.000  0.000  0.000  0.000  0.000  0.000  0.000  0.000  0.000  0.000  0.000
   26  0.000  0.000  0.000  0.000  0.000  0.000  0.000  0.000  0.000  0.000  0.000  0.000  0.000  0.000  0.000  0.000  0.001
   27  0.000  0.000  0.000  0.000  0.000  0.000  0.000  0.000  0.000  0.000  0.000  0.000  0.000  0.000  0.000  0.000  0.001
   28  0.000  0.000  0.000  0.000  0.000  0.000  0.000  0.000  0.000  0.000  0.000  0.000  0.000  0.000  0.000  0.000  0.000
   29  0.000  0.000  0.001  0.002  0.000  0.000  0.000  0.000  0.000  0.000  0.000  0.000  0.000  0.000  0.000  0.000  0.003
   30  0.000  0.001  0.001  0.002  0.000  0.000  0.000  0.000  0.000  0.000  0.000  0.000  0.000  0.000  0.000  0.000  0.004
   31  0.000  0.000  0.000  0.000  0.000  0.001  0.000  0.000  0.000  0.000  0.000  0.000  0.000  0.000  0.000  0.000  0.002
   32  0.000  0.000  0.000  0.000  0.000  0.001  0.000  0.000  0.000  0.000  0.000  0.000  0.000  0.000  0.000  0.000  0.002
   33  0.000  0.000  0.000  0.000  0.000  0.000  0.000  0.000  0.000  0.000  0.000  0.000  0.000  0.000  0.000  0.000  0.000
   34  0.000  0.000  0.000  0.000  0.000  0.000  0.000  0.000  0.000  0.000  0.000  0.000  0.000  0.000  0.000  0.000  0.001
   35  0.000  0.000  0.000  0.000  0.000  0.000  0.000  0.000  0.000  0.000  0.000  0.000  0.000  0.000  0.000  0.000  0.001
   36  0.000  0.000  0.000  0.000  0.000  0.000  0.000  0.000  0.000  0.000  0.000  0.000  0.000  0.000  0.000  0.000  0.000
   37  0.001  0.000  0.000  0.000  0.000  0.000  0.000  0.000  0.000  0.000  0.000  0.000  0.000  0.000  0.000  0.000  0.004
   38  0.001  0.000  0.000  0.000  0.000  0.000  0.000  0.000  0.000  0.000  0.000  0.000  0.000  0.000  0.000  0.000  0.004
   39  0.000  0.006  0.000  0.001  0.019  0.002  0.000  0.001  0.003  0.000  0.000  0.002  0.000  0.000  0.000  0.000  0.036
   40  0.000  0.006  0.000  0.001  0.018  0.002  0.000  0.001  0.003  0.000  0.000  0.002  0.000  0.000  0.000  0.000  0.036
tot    0.005  0.447  0.153  0.085  0.038  0.005  0.002  0.003  0.006  0.001  0.001  0.005  0.000  0.001  0.001  0.001  0.755
```

In LAK, on a 5×4×2 mesh, the highest filled level is at 0.8714 eV. The settings and the last cycles are below, and then, as a sample of VASP's projections, those of the highest filled band of spin up at the first k-point. The atoms are 24 O, 6 Cl, 6 Rb, 4 Er, in that order.

```
ENCUT = 500
ISMEAR = 0
SIGMA = 0.03
ISPIN = 2
METAGGA = LAK
LORBIT = 1
RWIGS = 0.85 1.1 1.45 1.45

       N       E                     dE             d eps       ncg     rms          rms(c)
DAV:  23     0.145031031225E+03    0.94593E-04   -0.71501E-05 14680   0.805E-02    0.409E-02
DAV:  24     0.145031053022E+03    0.21797E-04   -0.10907E-04 14784   0.784E-02
   1 F= 0.14503105E+03 E0= 0.14503105E+03  d E =-.103272E-11  mag=    15.9998

band   146 # energy    0.86772161 # occ.  1.00000000
ion      s     py     pz     px    dxy    dyz    dz2    dxz  x2-y2  fy3x2   fxyz   fyz2    fz3   fxz2   fzx2    fx3    tot
    1  0.000  0.000  0.000  0.001  0.000  0.000  0.000  0.000  0.000  0.000  0.000  0.000  0.000  0.000  0.000  0.000  0.001
    2  0.000  0.004  0.001  0.000  0.000  0.000  0.000  0.000  0.000  0.000  0.000  0.000  0.000  0.000  0.000  0.000  0.005
    3  0.000  0.042  0.053  0.006  0.000  0.000  0.000  0.000  0.000  0.000  0.000  0.000  0.000  0.000  0.000  0.000  0.101
    4  0.000  0.000  0.000  0.000  0.000  0.000  0.000  0.000  0.000  0.000  0.000  0.000  0.000  0.000  0.000  0.000  0.000
    5  0.000  0.000  0.000  0.000  0.000  0.000  0.000  0.000  0.000  0.000  0.000  0.000  0.000  0.000  0.000  0.000  0.000
    6  0.000  0.042  0.052  0.006  0.000  0.000  0.000  0.000  0.000  0.000  0.000  0.000  0.000  0.000  0.000  0.000  0.100
    7  0.000  0.000  0.000  0.000  0.000  0.000  0.000  0.000  0.000  0.000  0.000  0.000  0.000  0.000  0.000  0.000  0.000
    8  0.000  0.000  0.000  0.000  0.000  0.000  0.000  0.000  0.000  0.000  0.000  0.000  0.000  0.000  0.000  0.000  0.000
    9  0.000  0.000  0.000  0.000  0.000  0.000  0.000  0.000  0.000  0.000  0.000  0.000  0.000  0.000  0.000  0.000  0.000
   10  0.000  0.000  0.000  0.000  0.000  0.000  0.000  0.000  0.000  0.000  0.000  0.000  0.000  0.000  0.000  0.000  0.000
   11  0.000  0.000  0.000  0.000  0.000  0.000  0.000  0.000  0.000  0.000  0.000  0.000  0.000  0.000  0.000  0.000  0.000
   12  0.000  0.000  0.000  0.000  0.000  0.000  0.000  0.000  0.000  0.000  0.000  0.000  0.000  0.000  0.000  0.000  0.000
   13  0.000  0.004  0.001  0.000  0.000  0.000  0.000  0.000  0.000  0.000  0.000  0.000  0.000  0.000  0.000  0.000  0.005
   14  0.000  0.000  0.000  0.001  0.000  0.000  0.000  0.000  0.000  0.000  0.000  0.000  0.000  0.000  0.000  0.000  0.001
   15  0.000  0.171  0.020  0.031  0.000  0.000  0.000  0.000  0.000  0.000  0.000  0.000  0.000  0.000  0.000  0.000  0.223
   16  0.000  0.000  0.000  0.000  0.000  0.000  0.000  0.000  0.000  0.000  0.000  0.000  0.000  0.000  0.000  0.000  0.000
   17  0.000  0.000  0.000  0.000  0.000  0.000  0.000  0.000  0.000  0.000  0.000  0.000  0.000  0.000  0.000  0.000  0.000
   18  0.000  0.170  0.022  0.031  0.000  0.000  0.000  0.000  0.000  0.000  0.000  0.000  0.000  0.000  0.000  0.000  0.224
   19  0.000  0.000  0.000  0.000  0.000  0.000  0.000  0.000  0.000  0.000  0.000  0.000  0.000  0.000  0.000  0.000  0.000
   20  0.000  0.000  0.000  0.000  0.000  0.000  0.000  0.000  0.000  0.000  0.000  0.000  0.000  0.000  0.000  0.000  0.000
   21  0.000  0.000  0.000  0.000  0.000  0.000  0.000  0.000  0.000  0.000  0.000  0.000  0.000  0.000  0.000  0.000  0.000
   22  0.000  0.000  0.000  0.000  0.000  0.000  0.000  0.000  0.000  0.000  0.000  0.000  0.000  0.000  0.000  0.000  0.000
   23  0.000  0.000  0.000  0.000  0.000  0.000  0.000  0.000  0.000  0.000  0.000  0.000  0.000  0.000  0.000  0.000  0.000
   24  0.000  0.000  0.000  0.000  0.000  0.000  0.000  0.000  0.000  0.000  0.000  0.000  0.000  0.000  0.000  0.000  0.000
   25  0.000  0.000  0.000  0.000  0.000  0.000  0.000  0.000  0.000  0.000  0.000  0.000  0.000  0.000  0.000  0.000  0.000
   26  0.000  0.000  0.000  0.000  0.000  0.000  0.000  0.000  0.000  0.000  0.000  0.000  0.000  0.000  0.000  0.000  0.001
   27  0.000  0.000  0.000  0.000  0.000  0.000  0.000  0.000  0.000  0.000  0.000  0.000  0.000  0.000  0.000  0.000  0.000
   28  0.000  0.000  0.000  0.000  0.000  0.000  0.000  0.000  0.000  0.000  0.000  0.000  0.000  0.000  0.000  0.000  0.000
   29  0.000  0.000  0.001  0.001  0.000  0.000  0.000  0.000  0.000  0.000  0.000  0.000  0.000  0.000  0.000  0.000  0.003
   30  0.000  0.000  0.001  0.002  0.000  0.000  0.000  0.000  0.000  0.000  0.000  0.000  0.000  0.000  0.000  0.000  0.003
   31  0.000  0.000  0.000  0.000  0.000  0.001  0.000  0.000  0.000  0.000  0.000  0.000  0.000  0.000  0.000  0.000  0.002
   32  0.000  0.000  0.000  0.000  0.000  0.001  0.000  0.000  0.000  0.000  0.000  0.000  0.000  0.000  0.000  0.000  0.002
   33  0.000  0.000  0.000  0.000  0.000  0.000  0.000  0.000  0.000  0.000  0.000  0.000  0.000  0.000  0.000  0.000  0.000
   34  0.000  0.000  0.000  0.000  0.000  0.000  0.000  0.000  0.000  0.000  0.000  0.000  0.000  0.000  0.000  0.000  0.001
   35  0.000  0.000  0.000  0.000  0.000  0.000  0.000  0.000  0.000  0.000  0.000  0.000  0.000  0.000  0.000  0.000  0.001
   36  0.000  0.000  0.000  0.000  0.000  0.000  0.000  0.000  0.000  0.000  0.000  0.000  0.000  0.000  0.000  0.000  0.000
   37  0.001  0.000  0.000  0.000  0.000  0.000  0.000  0.000  0.000  0.000  0.000  0.000  0.000  0.000  0.000  0.000  0.004
   38  0.001  0.000  0.000  0.000  0.000  0.000  0.000  0.000  0.000  0.000  0.000  0.000  0.000  0.000  0.000  0.000  0.004
   39  0.000  0.006  0.000  0.001  0.019  0.002  0.000  0.001  0.003  0.000  0.000  0.002  0.000  0.000  0.000  0.000  0.036
   40  0.000  0.006  0.000  0.001  0.018  0.002  0.000  0.001  0.003  0.000  0.000  0.002  0.000  0.000  0.000  0.000  0.035
tot    0.005  0.448  0.153  0.084  0.038  0.005  0.002  0.003  0.005  0.001  0.001  0.005  0.000  0.001  0.001  0.001  0.753
```

The filled states of r²SCAN, per eV and atom, summed from VASP's projections with a Gaussian of standard deviation 0.15 eV, and the two spectra in barns per eV and atom, are below. Rows with next to no filled states are left out.

| Binding energy (eV) | O s | O p | O d | Cl s | Cl p | Rb s | Rb p | Rb d | Er s | Er p | Er d | Er f | At 1.5 keV | At 6 keV |
| --- | --- | --- | --- | --- | --- | --- | --- | --- | --- | --- | --- | --- | --- | --- |
| -0.4 | 0.000 | 0.001 | 0.000 | 0.000 | 0.000 | 0.000 | 0.000 | 0.000 | 0.000 | 0.000 | 0.000 | 0.000 | 2.5 | 0.0628 |
| -0.2 | 0.000 | 0.019 | 0.000 | 0.000 | 0.000 | 0.000 | 0.000 | 0.000 | 0.000 | 0.000 | 0.001 | 0.000 | 8.7 | 0.217 |
| 0.0 | 0.000 | 0.091 | 0.000 | 0.000 | 0.002 | 0.000 | 0.000 | 0.000 | 0.001 | 0.002 | 0.006 | 0.002 | 19 | 0.469 |
| 0.2 | 0.000 | 0.140 | 0.000 | 0.000 | 0.006 | 0.000 | 0.001 | 0.001 | 0.001 | 0.002 | 0.007 | 0.003 | 29.3 | 0.723 |
| 0.4 | 0.000 | 0.154 | 0.000 | 0.000 | 0.008 | 0.000 | 0.001 | 0.001 | 0.001 | 0.003 | 0.008 | 0.003 | 38.3 | 0.955 |
| 0.6 | 0.000 | 0.201 | 0.000 | 0.000 | 0.010 | 0.000 | 0.001 | 0.001 | 0.001 | 0.004 | 0.011 | 0.004 | 47.9 | 1.22 |
| 0.8 | 0.001 | 0.228 | 0.000 | 0.000 | 0.013 | 0.000 | 0.001 | 0.001 | 0.002 | 0.006 | 0.013 | 0.004 | 60 | 1.5 |
| 1.0 | 0.001 | 0.199 | 0.000 | 0.000 | 0.027 | 0.000 | 0.001 | 0.001 | 0.002 | 0.006 | 0.014 | 0.004 | 84.3 | 1.9 |
| 1.2 | 0.001 | 0.196 | 0.000 | 0.000 | 0.101 | 0.000 | 0.003 | 0.001 | 0.002 | 0.006 | 0.020 | 0.004 | 138 | 2.65 |
| 1.4 | 0.001 | 0.211 | 0.000 | 0.000 | 0.271 | 0.000 | 0.007 | 0.002 | 0.003 | 0.006 | 0.027 | 0.004 | 215 | 3.73 |
| 1.6 | 0.001 | 0.185 | 0.000 | 0.000 | 0.425 | 0.001 | 0.011 | 0.004 | 0.003 | 0.006 | 0.026 | 0.003 | 282 | 4.67 |
| 1.8 | 0.001 | 0.172 | 0.000 | 0.000 | 0.446 | 0.001 | 0.012 | 0.004 | 0.003 | 0.007 | 0.029 | 0.002 | 304 | 5.06 |
| 2.0 | 0.001 | 0.157 | 0.000 | 0.000 | 0.364 | 0.002 | 0.010 | 0.004 | 0.002 | 0.007 | 0.031 | 0.002 | 288 | 4.97 |
| 2.2 | 0.001 | 0.179 | 0.000 | 0.000 | 0.304 | 0.001 | 0.009 | 0.003 | 0.003 | 0.008 | 0.034 | 0.002 | 262 | 4.73 |
| 2.4 | 0.001 | 0.316 | 0.002 | 0.000 | 0.259 | 0.002 | 0.007 | 0.002 | 0.005 | 0.009 | 0.033 | 0.001 | 234 | 4.34 |
| 2.6 | 0.001 | 0.565 | 0.006 | 0.000 | 0.186 | 0.001 | 0.005 | 0.001 | 0.006 | 0.007 | 0.025 | 0.001 | 189 | 3.44 |
| 2.8 | 0.000 | 0.550 | 0.006 | 0.000 | 0.088 | 0.001 | 0.002 | 0.001 | 0.004 | 0.003 | 0.011 | 0.000 | 124 | 2.12 |
| 3.0 | 0.000 | 0.272 | 0.003 | 0.000 | 0.020 | 0.000 | 0.001 | 0.000 | 0.001 | 0.001 | 0.002 | 0.000 | 60.2 | 0.933 |
| 3.2 | 0.000 | 0.066 | 0.001 | 0.000 | 0.002 | 0.000 | 0.000 | 0.000 | 0.000 | 0.000 | 0.000 | 0.000 | 20.8 | 0.282 |
| 3.4 | 0.000 | 0.005 | 0.000 | 0.000 | 0.000 | 0.000 | 0.000 | 0.000 | 0.000 | 0.000 | 0.000 | 0.000 | 4.96 | 0.0577 |
| 4.0 | 0.000 | 0.009 | 0.000 | 0.000 | 0.000 | 0.000 | 0.000 | 0.000 | 0.000 | 0.000 | 0.001 | 0.000 | 4.6 | 0.121 |
| 4.2 | 0.000 | 0.049 | 0.000 | 0.000 | 0.000 | 0.000 | 0.000 | 0.000 | 0.001 | 0.001 | 0.004 | 0.000 | 10.2 | 0.278 |
| 4.4 | 0.000 | 0.072 | 0.000 | 0.000 | 0.001 | 0.000 | 0.000 | 0.000 | 0.001 | 0.001 | 0.006 | 0.001 | 15.9 | 0.46 |
| 4.6 | 0.000 | 0.066 | 0.000 | 0.000 | 0.000 | 0.000 | 0.000 | 0.000 | 0.001 | 0.002 | 0.005 | 0.000 | 21.7 | 0.686 |
| 4.8 | 0.001 | 0.120 | 0.001 | 0.000 | 0.000 | 0.000 | 0.000 | 0.000 | 0.003 | 0.004 | 0.009 | 0.001 | 27.6 | 0.929 |
| 5.0 | 0.001 | 0.110 | 0.001 | 0.000 | 0.000 | 0.000 | 0.000 | 0.000 | 0.005 | 0.003 | 0.007 | 0.001 | 29.8 | 1.03 |
| 5.2 | 0.001 | 0.089 | 0.001 | 0.000 | 0.000 | 0.000 | 0.001 | 0.000 | 0.004 | 0.003 | 0.006 | 0.000 | 30 | 0.988 |
| 5.4 | 0.004 | 0.121 | 0.001 | 0.000 | 0.001 | 0.000 | 0.002 | 0.000 | 0.003 | 0.002 | 0.005 | 0.000 | 31.8 | 0.909 |
| 5.6 | 0.009 | 0.182 | 0.001 | 0.000 | 0.001 | 0.000 | 0.005 | 0.000 | 0.002 | 0.001 | 0.003 | 0.001 | 30 | 0.739 |
| 5.8 | 0.004 | 0.078 | 0.001 | 0.000 | 0.001 | 0.000 | 0.002 | 0.000 | 0.001 | 0.000 | 0.001 | 0.000 | 19.4 | 0.437 |
| 6.0 | 0.000 | 0.006 | 0.000 | 0.000 | 0.000 | 0.000 | 0.000 | 0.000 | 0.000 | 0.000 | 0.000 | 0.000 | 7.87 | 0.163 |
| 6.2 | 0.000 | 0.003 | 0.000 | 0.000 | 0.000 | 0.000 | 0.000 | 0.000 | 0.000 | 0.000 | 0.000 | 0.000 | 3.86 | 0.0464 |
| 6.4 | 0.000 | 0.047 | 0.001 | 0.000 | 0.000 | 0.000 | 0.000 | 0.000 | 0.000 | 0.000 | 0.000 | 0.000 | 7.75 | 0.046 |
| 6.6 | 0.000 | 0.209 | 0.005 | 0.000 | 0.000 | 0.000 | 0.000 | 0.000 | 0.000 | 0.000 | 0.000 | 0.000 | 15.7 | 0.0898 |
| 6.8 | 0.001 | 0.309 | 0.007 | 0.000 | 0.000 | 0.000 | 0.000 | 0.000 | 0.000 | 0.000 | 0.000 | 0.000 | 21.6 | 0.129 |
| 7.0 | 0.001 | 0.257 | 0.006 | 0.000 | 0.000 | 0.000 | 0.000 | 0.000 | 0.000 | 0.000 | 0.000 | 0.000 | 22.5 | 0.143 |
| 7.2 | 0.001 | 0.221 | 0.005 | 0.000 | 0.000 | 0.000 | 0.001 | 0.000 | 0.000 | 0.000 | 0.000 | 0.000 | 20.5 | 0.141 |
| 7.4 | 0.002 | 0.200 | 0.004 | 0.000 | 0.000 | 0.000 | 0.001 | 0.000 | 0.000 | 0.000 | 0.000 | 0.000 | 17.4 | 0.133 |
| 7.6 | 0.001 | 0.122 | 0.003 | 0.000 | 0.000 | 0.000 | 0.001 | 0.000 | 0.000 | 0.000 | 0.000 | 0.000 | 14.5 | 0.138 |
| 7.8 | 0.003 | 0.048 | 0.001 | 0.000 | 0.000 | 0.000 | 0.001 | 0.000 | 0.000 | 0.000 | 0.000 | 0.000 | 17.1 | 0.227 |
| 8.0 | 0.014 | 0.123 | 0.002 | 0.000 | 0.000 | 0.000 | 0.002 | 0.000 | 0.000 | 0.000 | 0.000 | 0.000 | 27.8 | 0.422 |
| 8.2 | 0.023 | 0.195 | 0.003 | 0.000 | 0.000 | 0.000 | 0.003 | 0.000 | 0.000 | 0.000 | 0.000 | 0.000 | 38.2 | 0.598 |
| 8.4 | 0.021 | 0.185 | 0.003 | 0.000 | 0.000 | 0.000 | 0.004 | 0.000 | 0.000 | 0.000 | 0.000 | 0.000 | 39.9 | 0.646 |
| 8.6 | 0.014 | 0.127 | 0.002 | 0.000 | 0.000 | 0.000 | 0.005 | 0.000 | 0.000 | 0.000 | 0.000 | 0.000 | 39.8 | 0.72 |
| 8.8 | 0.008 | 0.085 | 0.001 | 0.000 | 0.000 | 0.000 | 0.005 | 0.000 | 0.000 | 0.000 | 0.000 | 0.000 | 72.9 | 1.66 |
| 9.0 | 0.015 | 0.255 | 0.004 | 0.000 | 0.000 | 0.000 | 0.037 | 0.000 | 0.000 | 0.000 | 0.000 | 0.000 | 210 | 5.46 |
| 9.2 | 0.023 | 0.525 | 0.009 | 0.001 | 0.000 | 0.000 | 0.250 | 0.000 | 0.000 | 0.000 | 0.000 | 0.000 | 495 | 13.6 |
| 9.4 | 0.017 | 0.483 | 0.008 | 0.003 | 0.001 | 0.000 | 0.594 | 0.000 | 0.000 | 0.000 | 0.000 | 0.000 | 838 | 23.6 |
| 9.6 | 0.009 | 0.345 | 0.006 | 0.005 | 0.002 | 0.000 | 0.772 | 0.000 | 0.000 | 0.000 | 0.000 | 0.000 | 1090 | 31.1 |
| 9.8 | 0.006 | 0.287 | 0.005 | 0.006 | 0.002 | 0.000 | 0.834 | 0.000 | 0.000 | 0.000 | 0.000 | 0.000 | 1160 | 33.5 |
| 10.0 | 0.005 | 0.195 | 0.003 | 0.005 | 0.002 | 0.000 | 0.796 | 0.000 | 0.000 | 0.000 | 0.000 | 0.000 | 1010 | 29.4 |
| 10.2 | 0.003 | 0.099 | 0.001 | 0.002 | 0.001 | 0.000 | 0.450 | 0.000 | 0.000 | 0.000 | 0.000 | 0.000 | 669 | 19.4 |
| 10.4 | 0.001 | 0.028 | 0.000 | 0.000 | 0.000 | 0.000 | 0.104 | 0.000 | 0.000 | 0.000 | 0.000 | 0.000 | 303 | 8.81 |
| 10.6 | 0.000 | 0.002 | 0.000 | 0.000 | 0.000 | 0.000 | 0.006 | 0.000 | 0.000 | 0.000 | 0.000 | 0.000 | 88 | 2.56 |
| 13.4 | 0.000 | 0.000 | 0.000 | 0.001 | 0.000 | 0.000 | 0.000 | 0.000 | 0.000 | 0.000 | 0.000 | 0.000 | 26.2 | 0.94 |
| 13.6 | 0.000 | 0.000 | 0.000 | 0.029 | 0.000 | 0.000 | 0.000 | 0.000 | 0.000 | 0.000 | 0.000 | 0.000 | 94.2 | 3.38 |
| 13.8 | 0.001 | 0.000 | 0.000 | 0.151 | 0.000 | 0.000 | 0.002 | 0.000 | 0.000 | 0.000 | 0.000 | 0.000 | 213 | 7.66 |
| 14.0 | 0.002 | 0.000 | 0.000 | 0.237 | 0.000 | 0.000 | 0.003 | 0.000 | 0.000 | 0.000 | 0.000 | 0.000 | 339 | 12.1 |
| 14.2 | 0.004 | 0.000 | 0.000 | 0.335 | 0.000 | 0.000 | 0.004 | 0.000 | 0.000 | 0.002 | 0.000 | 0.000 | 409 | 14.5 |
| 14.4 | 0.022 | 0.003 | 0.000 | 0.270 | 0.000 | 0.000 | 0.003 | 0.000 | 0.000 | 0.001 | 0.000 | 0.000 | 384 | 12.8 |
| 14.6 | 0.136 | 0.020 | 0.001 | 0.065 | 0.000 | 0.000 | 0.001 | 0.000 | 0.000 | 0.000 | 0.000 | 0.000 | 312 | 8.84 |
| 14.8 | 0.255 | 0.038 | 0.002 | 0.005 | 0.000 | 0.000 | 0.000 | 0.000 | 0.000 | 0.000 | 0.000 | 0.000 | 255 | 5.82 |
| 15.0 | 0.182 | 0.027 | 0.001 | 0.001 | 0.000 | 0.000 | 0.000 | 0.000 | 0.000 | 0.000 | 0.000 | 0.000 | 191 | 3.91 |
| 15.2 | 0.069 | 0.010 | 0.000 | 0.000 | 0.000 | 0.000 | 0.000 | 0.000 | 0.000 | 0.000 | 0.000 | 0.000 | 133 | 2.76 |
| 15.4 | 0.062 | 0.003 | 0.000 | 0.000 | 0.000 | 0.000 | 0.000 | 0.000 | 0.000 | 0.003 | 0.000 | 0.000 | 142 | 3.3 |
| 15.6 | 0.192 | 0.005 | 0.000 | 0.000 | 0.000 | 0.000 | 0.001 | 0.000 | 0.000 | 0.013 | 0.002 | 0.001 | 216 | 5.37 |
| 15.8 | 0.248 | 0.004 | 0.000 | 0.001 | 0.000 | 0.000 | 0.001 | 0.000 | 0.001 | 0.022 | 0.006 | 0.001 | 278 | 7.18 |
| 16.0 | 0.212 | 0.002 | 0.000 | 0.001 | 0.000 | 0.000 | 0.001 | 0.000 | 0.002 | 0.023 | 0.006 | 0.002 | 283 | 7.55 |
| 16.2 | 0.191 | 0.001 | 0.000 | 0.001 | 0.000 | 0.000 | 0.001 | 0.000 | 0.003 | 0.023 | 0.006 | 0.002 | 239 | 6.54 |
| 16.4 | 0.119 | 0.001 | 0.000 | 0.000 | 0.000 | 0.000 | 0.000 | 0.000 | 0.002 | 0.014 | 0.004 | 0.001 | 159 | 4.36 |
| 16.6 | 0.018 | 0.000 | 0.000 | 0.000 | 0.000 | 0.000 | 0.000 | 0.000 | 0.000 | 0.002 | 0.001 | 0.000 | 85.5 | 2.22 |
| 16.8 | 0.021 | 0.003 | 0.000 | 0.000 | 0.000 | 0.000 | 0.000 | 0.000 | 0.000 | 0.000 | 0.000 | 0.000 | 86.3 | 1.82 |
| 17.0 | 0.149 | 0.018 | 0.002 | 0.000 | 0.000 | 0.000 | 0.000 | 0.000 | 0.000 | 0.000 | 0.000 | 0.000 | 160 | 3.12 |
| 17.2 | 0.279 | 0.035 | 0.003 | 0.000 | 0.000 | 0.000 | 0.000 | 0.000 | 0.000 | 0.000 | 0.000 | 0.000 | 215 | 4.17 |
| 17.4 | 0.184 | 0.023 | 0.002 | 0.000 | 0.000 | 0.000 | 0.000 | 0.000 | 0.000 | 0.000 | 0.000 | 0.000 | 180 | 3.5 |
| 17.6 | 0.060 | 0.007 | 0.001 | 0.000 | 0.000 | 0.000 | 0.000 | 0.000 | 0.000 | 0.000 | 0.000 | 0.000 | 96.1 | 1.87 |
| 17.8 | 0.007 | 0.001 | 0.000 | 0.000 | 0.000 | 0.000 | 0.000 | 0.000 | 0.000 | 0.000 | 0.000 | 0.000 | 33 | 0.64 |
| 20.6 | 0.002 | 0.000 | 0.000 | 0.000 | 0.000 | 0.000 | 0.000 | 0.000 | 0.000 | 0.001 | 0.000 | 0.000 | 31.9 | 1.39 |
| 20.8 | 0.024 | 0.002 | 0.000 | 0.000 | 0.000 | 0.000 | 0.000 | 0.000 | 0.000 | 0.019 | 0.000 | 0.000 | 94.5 | 4.1 |
| 21.0 | 0.088 | 0.007 | 0.001 | 0.000 | 0.000 | 0.000 | 0.000 | 0.000 | 0.001 | 0.064 | 0.001 | 0.000 | 162 | 6.95 |
| 21.2 | 0.094 | 0.007 | 0.001 | 0.000 | 0.000 | 0.000 | 0.000 | 0.000 | 0.000 | 0.060 | 0.001 | 0.000 | 163 | 6.91 |
| 21.4 | 0.032 | 0.003 | 0.000 | 0.000 | 0.000 | 0.000 | 0.000 | 0.000 | 0.000 | 0.018 | 0.000 | 0.000 | 97.5 | 4.06 |
| 21.6 | 0.003 | 0.000 | 0.000 | 0.000 | 0.000 | 0.000 | 0.000 | 0.000 | 0.000 | 0.001 | 0.000 | 0.000 | 34.5 | 1.42 |
| 22.2 | 0.000 | 0.000 | 0.000 | 0.000 | 0.000 | 0.000 | 0.000 | 0.000 | 0.000 | 0.006 | 0.000 | 0.000 | 115 | 7.03 |
| 22.4 | 0.001 | 0.001 | 0.000 | 0.000 | 0.000 | 0.000 | 0.000 | 0.000 | 0.000 | 0.104 | 0.000 | 0.000 | 379 | 23.3 |
| 22.6 | 0.003 | 0.002 | 0.000 | 0.000 | 0.000 | 0.000 | 0.000 | 0.000 | 0.000 | 0.450 | 0.000 | 0.000 | 758 | 46.4 |
| 22.8 | 0.006 | 0.003 | 0.000 | 0.000 | 0.000 | 0.000 | 0.000 | 0.000 | 0.000 | 0.626 | 0.000 | 0.000 | 966 | 59.1 |
| 23.0 | 0.010 | 0.002 | 0.000 | 0.000 | 0.000 | 0.000 | 0.000 | 0.000 | 0.000 | 0.441 | 0.000 | 0.000 | 869 | 52.9 |
| 23.2 | 0.015 | 0.002 | 0.000 | 0.000 | 0.000 | 0.000 | 0.000 | 0.000 | 0.000 | 0.277 | 0.000 | 0.000 | 651 | 39.3 |
| 23.4 | 0.019 | 0.002 | 0.000 | 0.000 | 0.000 | 0.000 | 0.000 | 0.000 | 0.000 | 0.231 | 0.000 | 0.000 | 482 | 28.7 |
| 23.6 | 0.020 | 0.002 | 0.000 | 0.000 | 0.000 | 0.000 | 0.000 | 0.000 | 0.000 | 0.156 | 0.000 | 0.000 | 370 | 21.6 |
| 23.8 | 0.035 | 0.003 | 0.000 | 0.000 | 0.000 | 0.000 | 0.000 | 0.000 | 0.000 | 0.122 | 0.000 | 0.000 | 301 | 17.1 |
| 24.0 | 0.040 | 0.003 | 0.000 | 0.000 | 0.000 | 0.000 | 0.000 | 0.000 | 0.000 | 0.126 | 0.000 | 0.000 | 243 | 13.5 |
| 24.2 | 0.020 | 0.002 | 0.000 | 0.000 | 0.000 | 0.000 | 0.000 | 0.000 | 0.000 | 0.064 | 0.000 | 0.000 | 154 | 8.52 |
| 24.4 | 0.003 | 0.000 | 0.000 | 0.000 | 0.000 | 0.000 | 0.000 | 0.000 | 0.000 | 0.010 | 0.000 | 0.000 | 64.7 | 3.58 |
| 25.4 | 0.000 | 0.000 | 0.000 | 0.000 | 0.000 | 0.002 | 0.000 | 0.000 | 0.000 | 0.000 | 0.000 | 0.000 | 39.4 | 2.45 |
| 25.6 | 0.000 | 0.000 | 0.000 | 0.000 | 0.000 | 0.038 | 0.000 | 0.000 | 0.000 | 0.000 | 0.000 | 0.000 | 142 | 8.79 |
| 25.8 | 0.000 | 0.000 | 0.000 | 0.000 | 0.000 | 0.191 | 0.000 | 0.000 | 0.000 | 0.000 | 0.000 | 0.000 | 313 | 19.4 |
| 26.0 | 0.000 | 0.000 | 0.000 | 0.000 | 0.000 | 0.326 | 0.000 | 0.000 | 0.000 | 0.000 | 0.000 | 0.000 | 463 | 28.7 |
| 26.2 | 0.000 | 0.000 | 0.000 | 0.000 | 0.000 | 0.299 | 0.000 | 0.000 | 0.000 | 0.000 | 0.000 | 0.000 | 519 | 32.2 |
| 26.4 | 0.000 | 0.000 | 0.000 | 0.000 | 0.000 | 0.353 | 0.000 | 0.000 | 0.000 | 0.000 | 0.000 | 0.000 | 465 | 28.9 |
| 26.6 | 0.000 | 0.000 | 0.000 | 0.000 | 0.000 | 0.165 | 0.000 | 0.000 | 0.000 | 0.000 | 0.000 | 0.000 | 298 | 18.5 |
| 26.8 | 0.000 | 0.000 | 0.000 | 0.000 | 0.000 | 0.017 | 0.000 | 0.000 | 0.000 | 0.000 | 0.000 | 0.000 | 119 | 7.37 |
| 27.8 | 0.005 | 0.001 | 0.000 | 0.000 | 0.000 | 0.000 | 0.000 | 0.000 | 0.000 | 0.000 | 0.000 | 0.000 | 44.2 | 0.851 |
| 28.0 | 0.081 | 0.023 | 0.003 | 0.000 | 0.000 | 0.000 | 0.000 | 0.000 | 0.000 | 0.000 | 0.000 | 0.000 | 131 | 2.51 |
| 28.2 | 0.282 | 0.079 | 0.011 | 0.000 | 0.000 | 0.000 | 0.000 | 0.000 | 0.000 | 0.000 | 0.000 | 0.000 | 222 | 4.27 |
| 28.4 | 0.257 | 0.072 | 0.010 | 0.000 | 0.000 | 0.000 | 0.000 | 0.000 | 0.000 | 0.000 | 0.000 | 0.000 | 223 | 4.3 |
| 28.6 | 0.104 | 0.029 | 0.004 | 0.000 | 0.000 | 0.000 | 0.000 | 0.000 | 0.000 | 0.000 | 0.000 | 0.000 | 139 | 2.68 |
| 28.8 | 0.018 | 0.005 | 0.001 | 0.000 | 0.000 | 0.000 | 0.000 | 0.000 | 0.000 | 0.000 | 0.000 | 0.000 | 56 | 1.08 |
| 29.0 | 0.001 | 0.000 | 0.000 | 0.000 | 0.000 | 0.000 | 0.000 | 0.000 | 0.000 | 0.000 | 0.000 | 0.000 | 22.6 | 0.435 |
| 29.2 | 0.005 | 0.001 | 0.000 | 0.000 | 0.000 | 0.000 | 0.000 | 0.000 | 0.000 | 0.000 | 0.000 | 0.000 | 48.1 | 0.927 |
| 29.4 | 0.084 | 0.020 | 0.003 | 0.000 | 0.000 | 0.000 | 0.000 | 0.000 | 0.000 | 0.000 | 0.000 | 0.000 | 136 | 2.62 |
| 29.6 | 0.294 | 0.069 | 0.009 | 0.000 | 0.000 | 0.000 | 0.000 | 0.000 | 0.000 | 0.000 | 0.000 | 0.000 | 230 | 4.43 |
| 29.8 | 0.267 | 0.063 | 0.008 | 0.000 | 0.000 | 0.000 | 0.000 | 0.000 | 0.000 | 0.000 | 0.000 | 0.000 | 231 | 4.45 |
| 30.0 | 0.106 | 0.025 | 0.003 | 0.000 | 0.000 | 0.000 | 0.000 | 0.000 | 0.000 | 0.000 | 0.000 | 0.000 | 143 | 2.76 |
| 30.2 | 0.018 | 0.004 | 0.001 | 0.000 | 0.000 | 0.000 | 0.000 | 0.000 | 0.000 | 0.000 | 0.000 | 0.000 | 56.4 | 1.09 |
| 30.4 | 0.001 | 0.000 | 0.000 | 0.000 | 0.000 | 0.000 | 0.000 | 0.000 | 0.000 | 0.000 | 0.000 | 0.000 | 14.1 | 0.271 |

The peaks at 1.5 keV are below. A peak's place in LAK is the energy that has the same share of the electrons above it.

| Phase | Binding energy (eV) | In LAK (eV) | Height (b/eV per atom) | Made of |
| --- | --- | --- | --- | --- |
| S9 | 1.8 ± 0.1 | 1.9 | 304 | Cl p 69%, Er d 11% |
| S9 | 5.5 ± <0.1 | 5.5 | 31.9 | O p 33%, O s 18%, Er d 13%, Rb p 13%, Er p 12% |
| S9 | 9.8 ± 0.1 | 9.9 | 1160 | Rb p 97% |
| S9 | 14.2 ± 0.3 | 14.5 | 409 | Cl s 94% |
| S9 | 15.9 ± 0.5 | 16.4 | 288 | O s 82%, Er p 15% |
| S9 | 17.2 ± 0.5 | 17.7 | 215 | O s 99% |
| S9 | 21.1 ± 0.3 | 21.4 | 174 | Er p 55%, O s 44% |
| S9 | 22.8 ± 0.1 | 22.7 | 966 | Er p 99% |
| S9 | 26.2 ± 0.1 | 26.3 | 519 | Rb s 100% |
| S9 | 28.3 ± 0.4 | 28.7 | 237 | O s 98% |
| S9 | 29.7 ± 0.5 | 30.2 | 245 | O s 98% |

### O2, a competing phase

In r²SCAN, on a 8×7×3 mesh, the highest filled level is at -2.1304 eV. The settings and the last cycles are below, and then, as a sample of VASP's projections, those of the highest filled band of spin up at the first k-point. The atoms are 8 O, in that order.

```
ENCUT = 500
ISMEAR = 0
SIGMA = 0.03
ISPIN = 2
METAGGA = R2SCAN
LORBIT = 1
RWIGS = 0.85

       N       E                     dE             d eps       ncg     rms          rms(c)
DAV:  18    -0.482714605809E+02    0.90596E-05   -0.53140E-07  5632   0.965E-03    0.284E-03
DAV:  19    -0.482714602096E+02    0.37132E-06   -0.13976E-07  5548   0.465E-03
   1 F= -.48271460E+02 E0= -.48271460E+02  d E =-.260623E-20  mag=     8.0000

band    28 # energy   -2.13035812 # occ.  1.00000000
ion      s     py     pz     px    dxy    dyz    dz2    dxz  x2-y2    tot
    1  0.000  0.000  0.000  0.100  0.001  0.000  0.000  0.001  0.000  0.102
    2  0.000  0.000  0.000  0.098  0.001  0.000  0.000  0.001  0.000  0.099
    3  0.000  0.000  0.000  0.098  0.001  0.000  0.000  0.001  0.000  0.100
    4  0.000  0.000  0.000  0.101  0.001  0.000  0.000  0.001  0.000  0.103
    5  0.000  0.000  0.000  0.098  0.001  0.000  0.000  0.001  0.000  0.100
    6  0.000  0.000  0.000  0.101  0.001  0.000  0.000  0.001  0.000  0.103
    7  0.000  0.000  0.000  0.100  0.001  0.000  0.000  0.001  0.000  0.102
    8  0.000  0.000  0.000  0.098  0.001  0.000  0.000  0.001  0.000  0.099
tot    0.000  0.001  0.000  0.795  0.004  0.000  0.000  0.006  0.000  0.806
```

In LAK, on a 8×7×3 mesh, the highest filled level is at -2.2055 eV. The settings and the last cycles are below, and then, as a sample of VASP's projections, those of the highest filled band of spin up at the first k-point. The atoms are 8 O, in that order.

```
ENCUT = 500
ISMEAR = 0
SIGMA = 0.03
ISPIN = 2
METAGGA = LAK
LORBIT = 1
RWIGS = 0.85

       N       E                     dE             d eps       ncg     rms          rms(c)
DAV:  17    -0.385572684961E+02   -0.40351E-04   -0.29037E-06  6456   0.233E-02    0.376E-03
DAV:  18    -0.385572664244E+02    0.20716E-05   -0.16550E-06  5940   0.133E-02
   1 F= -.38557266E+02 E0= -.38557266E+02  d E =-.121067E-18  mag=     8.0000

band    28 # energy   -2.20546869 # occ.  1.00000000
ion      s     py     pz     px    dxy    dyz    dz2    dxz  x2-y2    tot
    1  0.000  0.000  0.000  0.100  0.001  0.000  0.000  0.001  0.000  0.102
    2  0.000  0.000  0.000  0.098  0.001  0.000  0.000  0.001  0.000  0.099
    3  0.000  0.000  0.000  0.098  0.001  0.000  0.000  0.001  0.000  0.100
    4  0.000  0.000  0.000  0.101  0.001  0.000  0.000  0.001  0.000  0.102
    5  0.000  0.000  0.000  0.098  0.001  0.000  0.000  0.001  0.000  0.100
    6  0.000  0.000  0.000  0.101  0.001  0.000  0.000  0.001  0.000  0.102
    7  0.000  0.000  0.000  0.100  0.001  0.000  0.000  0.001  0.000  0.102
    8  0.000  0.000  0.000  0.098  0.001  0.000  0.000  0.001  0.000  0.099
tot    0.000  0.001  0.000  0.795  0.004  0.000  0.000  0.006  0.000  0.805
```

The filled states of r²SCAN, per eV and atom, summed from VASP's projections with a Gaussian of standard deviation 0.15 eV, and the two spectra in barns per eV and atom, are below. Rows with next to no filled states are left out.

| Binding energy (eV) | O s | O p | O d | At 1.5 keV | At 6 keV |
| --- | --- | --- | --- | --- | --- |
| -0.4 | 0.000 | 0.002 | 0.000 | 4.23 | 0.0207 |
| -0.2 | 0.000 | 0.062 | 0.001 | 17.8 | 0.0873 |
| 0.0 | 0.000 | 0.502 | 0.006 | 44.5 | 0.219 |
| 0.2 | 0.000 | 1.110 | 0.014 | 69.9 | 0.346 |
| 0.4 | 0.001 | 1.047 | 0.014 | 73.7 | 0.366 |
| 0.6 | 0.001 | 0.729 | 0.010 | 55.8 | 0.279 |
| 0.8 | 0.000 | 0.299 | 0.004 | 30.7 | 0.154 |
| 1.0 | 0.000 | 0.048 | 0.001 | 11.6 | 0.0586 |
| 1.2 | 0.000 | 0.003 | 0.000 | 2.86 | 0.0145 |
| 3.8 | 0.000 | 0.004 | 0.000 | 4.28 | 0.0225 |
| 4.0 | 0.000 | 0.078 | 0.002 | 16.1 | 0.0856 |
| 4.2 | 0.001 | 0.441 | 0.010 | 36.9 | 0.201 |
| 4.4 | 0.003 | 0.832 | 0.020 | 54.5 | 0.306 |
| 4.6 | 0.004 | 0.695 | 0.016 | 57.3 | 0.342 |
| 4.8 | 0.005 | 0.495 | 0.011 | 51.5 | 0.336 |
| 5.0 | 0.008 | 0.533 | 0.012 | 44.2 | 0.311 |
| 5.2 | 0.005 | 0.347 | 0.008 | 34 | 0.266 |
| 5.4 | 0.003 | 0.096 | 0.002 | 30.9 | 0.331 |
| 5.6 | 0.020 | 0.168 | 0.003 | 49.9 | 0.664 |
| 5.8 | 0.057 | 0.486 | 0.007 | 78.5 | 1.08 |
| 6.0 | 0.057 | 0.506 | 0.008 | 86.3 | 1.18 |
| 6.2 | 0.035 | 0.334 | 0.005 | 72.9 | 0.976 |
| 6.4 | 0.022 | 0.233 | 0.004 | 69.3 | 0.865 |
| 6.6 | 0.033 | 0.503 | 0.009 | 97.4 | 1.11 |
| 6.8 | 0.066 | 1.281 | 0.023 | 134 | 1.41 |
| 7.0 | 0.046 | 1.323 | 0.024 | 134 | 1.31 |
| 7.2 | 0.017 | 0.815 | 0.015 | 101 | 0.894 |
| 7.4 | 0.010 | 0.613 | 0.011 | 73.2 | 0.585 |
| 7.6 | 0.011 | 0.683 | 0.012 | 56.3 | 0.432 |
| 7.8 | 0.007 | 0.363 | 0.007 | 36.1 | 0.277 |
| 8.0 | 0.001 | 0.049 | 0.001 | 15.3 | 0.118 |
| 8.2 | 0.000 | 0.001 | 0.000 | 3.83 | 0.0297 |
| 12.0 | 0.019 | 0.003 | 0.000 | 124 | 2.4 |
| 12.2 | 0.245 | 0.037 | 0.002 | 339 | 6.56 |
| 12.4 | 0.710 | 0.106 | 0.006 | 531 | 10.3 |
| 12.6 | 0.551 | 0.083 | 0.004 | 485 | 9.4 |
| 12.8 | 0.147 | 0.022 | 0.001 | 263 | 5.09 |
| 13.0 | 0.013 | 0.002 | 0.000 | 85.5 | 1.66 |
| 14.4 | 0.013 | 0.002 | 0.000 | 118 | 2.29 |
| 14.6 | 0.219 | 0.027 | 0.003 | 342 | 6.65 |
| 14.8 | 0.758 | 0.094 | 0.009 | 560 | 10.9 |
| 15.0 | 0.617 | 0.077 | 0.007 | 521 | 10.1 |
| 15.2 | 0.137 | 0.017 | 0.002 | 278 | 5.39 |
| 15.4 | 0.008 | 0.001 | 0.000 | 85.4 | 1.66 |
| 25.4 | 0.001 | 0.000 | 0.000 | 51.3 | 0.988 |
| 25.6 | 0.046 | 0.013 | 0.002 | 219 | 4.22 |
| 25.8 | 0.493 | 0.139 | 0.019 | 511 | 9.83 |
| 26.0 | 0.959 | 0.271 | 0.037 | 649 | 12.5 |
| 26.2 | 0.346 | 0.098 | 0.013 | 450 | 8.67 |
| 26.4 | 0.024 | 0.007 | 0.001 | 171 | 3.3 |
| 26.8 | 0.001 | 0.000 | 0.000 | 55.1 | 1.06 |
| 27.0 | 0.044 | 0.010 | 0.001 | 222 | 4.28 |
| 27.2 | 0.496 | 0.117 | 0.015 | 523 | 10.1 |
| 27.4 | 1.002 | 0.237 | 0.031 | 673 | 13 |
| 27.6 | 0.370 | 0.087 | 0.011 | 471 | 9.09 |
| 27.8 | 0.025 | 0.006 | 0.001 | 180 | 3.48 |

The peaks at 1.5 keV are below. A peak's place in LAK is the energy that has the same share of the electrons above it.

| Phase | Binding energy (eV) | In LAK (eV) | Height (b/eV per atom) | Made of |
| --- | --- | --- | --- | --- |
| O2 | 0.3 ± <0.1 | 0.3 | 75.1 | O p 99% |
| O2 | 4.5 ± <0.1 | 4.5 | 57.7 | O p 94% |
| O2 | 6.0 ± 0.1 | 5.9 | 86.3 | O s 60%, O p 40% |
| O2 | 6.9 ± 0.1 | 7.0 | 140 | O p 64%, O s 36% |
| O2 | 12.5 ± 0.3 | 12.8 | 542 | O s 99% |
| O2 | 14.9 ± 0.5 | 15.4 | 579 | O s 99% |
| O2 | 26.0 ± 0.3 | 26.3 | 649 | O s 98% |
| O2 | 27.4 ± 0.5 | 27.9 | 673 | O s 98% |

### RbCl, a competing phase

In r²SCAN, on a 7×7×7 mesh, the highest filled level is at -1.3487 eV. The settings and the last cycles are below, and then, as a sample of VASP's projections, those of the highest filled band at the first k-point. The atoms are 1 Cl, 1 Rb, in that order.

```
ENCUT = 500
ISMEAR = 0
SIGMA = 0.03
METAGGA = R2SCAN
LORBIT = 1
RWIGS = 1.1 1.45

       N       E                     dE             d eps       ncg     rms          rms(c)
DAV:   7    -0.266328167818E+02   -0.23506E-05   -0.15819E-06   896   0.734E-03    0.215E-02
DAV:   8    -0.266328182402E+02   -0.14585E-05   -0.77826E-07   880   0.620E-03
   1 F= -.26632818E+02 E0= -.26632818E+02  d E =-.390892E-20

band     8 # energy   -1.34869641 # occ.  2.00000000
ion      s     py     pz     px    dxy    dyz    dz2    dxz  x2-y2  fy3x2   fxyz   fyz2    fz3   fxz2   fzx2    fx3    tot
    1  0.000  0.203  0.203  0.202  0.000  0.000  0.000  0.000  0.000  0.000  0.000  0.000  0.000  0.000  0.000  0.000  0.609
    2 -0.000  0.004  0.004  0.004  0.000  0.000  0.000  0.000  0.000  0.000  0.000  0.000  0.001  0.000  0.000  0.000  0.014
tot   -0.000  0.207  0.207  0.206  0.000  0.000  0.000  0.000  0.000  0.000  0.000  0.000  0.001  0.000  0.000  0.000  0.623
```

In LAK, on a 7×7×7 mesh, the highest filled level is at -1.4435 eV. The settings and the last cycles are below, and then, as a sample of VASP's projections, those of the highest filled band at the first k-point. The atoms are 1 Cl, 1 Rb, in that order.

```
ENCUT = 500
ISMEAR = 0
SIGMA = 0.03
METAGGA = LAK
LORBIT = 1
RWIGS = 1.1 1.45

       N       E                     dE             d eps       ncg     rms          rms(c)
DAV:  11     0.136045474997E+02    0.25116E-05   -0.47993E-06   928   0.163E-02    0.237E-02
DAV:  12     0.136045481363E+02    0.63662E-06   -0.83658E-06  1008   0.154E-02
   1 F= 0.13604548E+02 E0= 0.13604548E+02  d E =-.310729E-14

band     8 # energy   -1.44352465 # occ.  2.00000000
ion      s     py     pz     px    dxy    dyz    dz2    dxz  x2-y2  fy3x2   fxyz   fyz2    fz3   fxz2   fzx2    fx3    tot
    1  0.000  0.407  0.103  0.100  0.000  0.000  0.000  0.000  0.000  0.000  0.000  0.000  0.000  0.000  0.000  0.000  0.610
    2  0.000  0.008  0.002  0.002  0.000  0.000  0.000  0.000  0.000  0.001  0.000  0.001  0.000  0.000  0.000  0.000  0.014
tot    0.000  0.414  0.105  0.102  0.000  0.000  0.000  0.000  0.000  0.001  0.000  0.001  0.000  0.000  0.000  0.000  0.624
```

The filled states of r²SCAN, per eV and atom, summed from VASP's projections with a Gaussian of standard deviation 0.15 eV, and the two spectra in barns per eV and atom, are below. Rows with next to no filled states are left out.

| Binding energy (eV) | Cl s | Cl p | Rb s | Rb p | Rb d | At 1.5 keV | At 6 keV |
| --- | --- | --- | --- | --- | --- | --- | --- |
| -0.4 | 0.000 | 0.004 | 0.000 | 0.000 | 0.000 | 75.1 | 0.949 |
| -0.2 | 0.000 | 0.144 | 0.000 | 0.004 | 0.001 | 323 | 4.1 |
| 0.0 | 0.000 | 1.221 | 0.000 | 0.039 | 0.008 | 819 | 10.4 |
| 0.2 | 0.000 | 2.917 | 0.002 | 0.093 | 0.028 | 1250 | 16 |
| 0.4 | 0.001 | 2.350 | 0.008 | 0.067 | 0.026 | 1210 | 15.6 |
| 0.6 | 0.001 | 1.240 | 0.014 | 0.026 | 0.012 | 807 | 10.5 |
| 0.8 | 0.000 | 0.499 | 0.008 | 0.007 | 0.004 | 395 | 5.24 |
| 1.0 | 0.000 | 0.077 | 0.002 | 0.001 | 0.001 | 140 | 1.88 |
| 1.2 | 0.000 | 0.003 | 0.000 | 0.000 | 0.000 | 33.2 | 0.448 |
| 7.6 | 0.000 | 0.000 | 0.000 | 0.006 | 0.000 | 455 | 13.4 |
| 7.8 | 0.004 | 0.001 | 0.000 | 0.332 | 0.000 | 1910 | 56.3 |
| 8.0 | 0.029 | 0.007 | 0.000 | 3.220 | 0.000 | 4460 | 131 |
| 8.2 | 0.042 | 0.019 | 0.000 | 6.299 | 0.000 | 5790 | 170 |
| 8.4 | 0.012 | 0.012 | 0.000 | 2.769 | 0.000 | 4220 | 124 |
| 8.6 | 0.001 | 0.002 | 0.000 | 0.305 | 0.000 | 1740 | 51.1 |
| 8.8 | 0.000 | 0.000 | 0.000 | 0.008 | 0.000 | 405 | 11.9 |
| 12.0 | 0.002 | 0.000 | 0.000 | 0.000 | 0.000 | 141 | 5.07 |
| 12.2 | 0.100 | 0.000 | 0.000 | 0.001 | 0.000 | 591 | 21.2 |
| 12.4 | 1.033 | 0.000 | 0.001 | 0.015 | 0.001 | 1340 | 48.4 |
| 12.6 | 1.880 | 0.000 | 0.002 | 0.029 | 0.001 | 1660 | 59.7 |
| 12.8 | 0.603 | 0.000 | 0.001 | 0.010 | 0.000 | 1110 | 40 |
| 13.0 | 0.034 | 0.000 | 0.000 | 0.001 | 0.000 | 405 | 14.6 |
| 24.2 | 0.000 | 0.000 | 0.034 | 0.000 | 0.000 | 568 | 35.3 |
| 24.4 | 0.000 | 0.000 | 0.696 | 0.000 | 0.000 | 1610 | 100 |
| 24.6 | 0.000 | 0.000 | 2.387 | 0.000 | 0.000 | 2470 | 154 |
| 24.8 | 0.000 | 0.000 | 1.385 | 0.000 | 0.000 | 2050 | 127 |
| 25.0 | 0.000 | 0.000 | 0.136 | 0.000 | 0.000 | 916 | 56.9 |
| 25.2 | 0.000 | 0.000 | 0.002 | 0.000 | 0.000 | 221 | 13.7 |

The peaks at 1.5 keV are below. A peak's place in LAK is the energy that has the same share of the electrons above it.

| Phase | Binding energy (eV) | In LAK (eV) | Height (b/eV per atom) | Made of |
| --- | --- | --- | --- | --- |
| RbCl | 0.3 ± <0.1 | 0.3 | 1300 | Cl p 87%, Rb p 11% |
| RbCl | 8.2 ± <0.1 | 8.2 | 5790 | Rb p 99% |
| RbCl | 12.6 ± 0.2 | 12.8 | 1660 | Cl s 98% |
| RbCl | 24.6 ± <0.1 | 24.6 | 2470 | Rb s 100% |

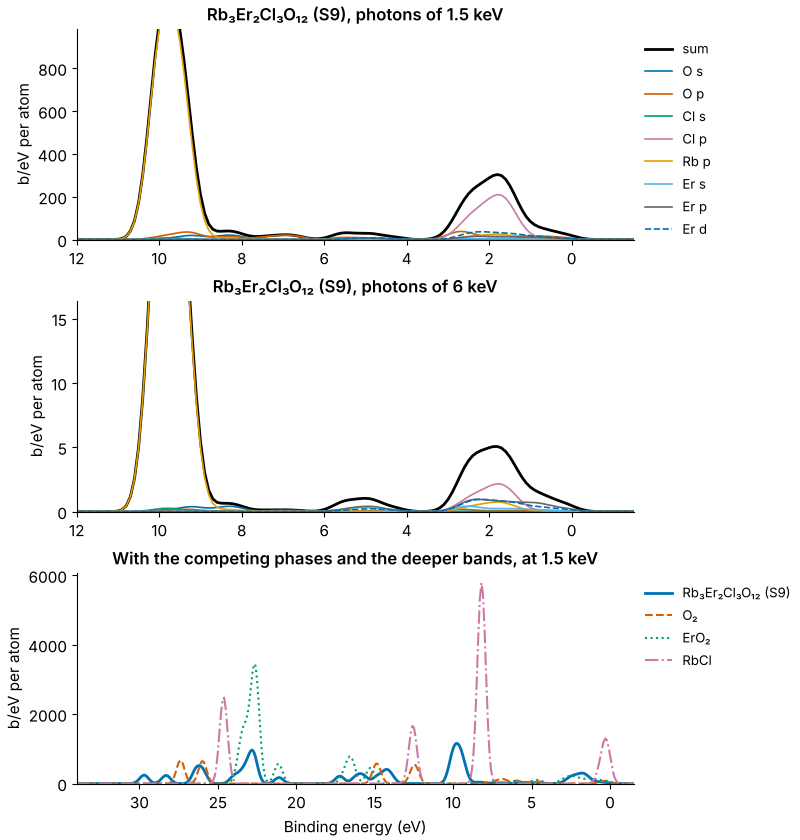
The valence photoemission of Rb3Er2Cl3O12 (S9) in r²SCAN without spin–orbit coupling, by orbital at two photon energies, and beside its competing phases. Each crystal's energies are counted from its own valence top, or Fermi level if it has no gap, and lines are drawn 0.6 eV wide. The first two panels are scaled to the upper band, so a deeper peak may run off them.

Each is the whole time from the start to the converged result. Like runs can differ several times over from one machine to another.

```
```

